# Simulated properties of Cs16ScGaFeCoH28, polymorph F3

The nominal charges in Cs16ScGaFeCoH28 are Cs +1, Sc +3, Ga +3, Fe +3, Co +3 and H -1. A structure search gave the polymorphs and their orderings their names. “The learned potential” is the interatomic potential of that search. Our DFT code, like VASP, is a plane-wave DFT code. These logs supplement a report on the compound, whose other calculations supply the inputs that aren't derived here.

F3-1, one ordering of polymorph F3, as relaxed in r²SCAN+rVV10 with no U, in fractional coordinates:
P1; a 10.343, b 10.400, c 11.738, α 64.0, β 81.0, γ 70.9
Cs 0.156 0.746 0.885
Cs 0.827 0.519 0.855
Cs 0.338 0.591 0.644
Cs 0.148 0.250 0.656
Cs 0.521 0.332 0.445
Cs 0.971 0.815 0.352
Cs 0.198 0.445 0.233
Cs 0.240 0.233 0.984
Cs 0.658 0.226 0.873
Cs 0.455 0.908 0.860
Cs 0.886 0.068 0.622
Cs 0.604 0.832 0.583
Cs 0.339 0.791 0.207
Cs 0.558 0.104 0.223
Cs 0.890 0.252 0.203
Cs 0.795 0.766 0.068
Sc 0.244 0.019 0.449
Ga 0.764 0.527 0.484
Fe 0.510 0.504 0.029
Co 0.010 0.017 0.010
H 0.822 0.410 0.423
H 0.875 0.524 0.565
H 0.973 0.191 0.936
H 0.050 0.841 0.088
H 0.868 0.031 0.083
H 0.712 0.692 0.378
H 0.604 0.597 0.037
H 0.414 0.260 0.722
H 0.116 0.893 0.501
H 0.946 0.007 0.902
H 0.490 0.424 0.179
H 0.755 0.844 0.783
H 0.019 0.501 0.025
H 0.229 0.542 0.443
H 0.240 0.116 0.261
H 0.277 0.930 0.637
H 0.644 0.369 0.033
H 0.382 0.635 0.041
H 0.522 0.586 0.872
H 0.087 0.193 0.442
H 0.072 0.027 0.117
H 0.398 0.854 0.428
H 0.371 0.129 0.450
H 0.416 0.409 0.020
H 0.153 0.003 0.941
H 0.640 0.487 0.578
H 0.518 0.990 0.048
H 0.745 0.056 0.426
Cs has 6 to 9 H at 2.80–3.51 Å (uncounted ones from 3.51); Sc has 6 H at 1.98–2.03 Å; Ga has 4 H at 1.58–1.60 Å; Fe has 6 H at 1.59–1.67 Å; Co has 6 H at 1.55–1.58 Å.
By those neighbours, the Cs polyhedra share corners, edges and faces with one another and form a three-dimensional network; no two Sc share an anion; no two Ga share an anion; no two Fe share an anion; no two Co share an anion. All the bonds between cations and anions together form a three-dimensional network.

F3-2, an ordering of polymorph F3, as relaxed in r²SCAN+rVV10 with no U, in fractional coordinates:
P1; a 10.263, b 10.322, c 11.682, α 64.1, β 81.0, γ 70.6
Cs 0.157 0.741 0.883
Cs 0.824 0.519 0.856
Cs 0.338 0.591 0.642
Cs 0.149 0.253 0.652
Cs 0.523 0.332 0.446
Cs 0.970 0.814 0.354
Cs 0.199 0.447 0.231
Cs 0.239 0.237 0.983
Cs 0.653 0.228 0.874
Cs 0.454 0.906 0.861
Cs 0.886 0.067 0.625
Cs 0.603 0.832 0.583
Cs 0.341 0.789 0.207
Cs 0.559 0.104 0.223
Cs 0.882 0.258 0.205
Cs 0.793 0.760 0.072
Sc 0.243 0.021 0.447
Ga 0.763 0.528 0.483
Fe 0.006 0.018 0.009
Co 0.510 0.503 0.031
H 0.824 0.409 0.423
H 0.875 0.529 0.563
H 0.978 0.198 0.931
H 0.048 0.834 0.090
H 0.863 0.027 0.092
H 0.707 0.693 0.375
H 0.605 0.587 0.043
H 0.415 0.259 0.721
H 0.115 0.894 0.501
H 0.943 0.000 0.899
H 0.501 0.423 0.177
H 0.754 0.844 0.784
H 0.017 0.500 0.026
H 0.231 0.542 0.442
H 0.242 0.118 0.259
H 0.277 0.930 0.636
H 0.641 0.370 0.034
H 0.382 0.632 0.039
H 0.516 0.586 0.877
H 0.084 0.197 0.440
H 0.069 0.033 0.119
H 0.398 0.853 0.427
H 0.370 0.131 0.450
H 0.413 0.417 0.020
H 0.153 0.005 0.933
H 0.640 0.485 0.579
H 0.517 0.990 0.048
H 0.743 0.055 0.428
Cs has 6 to 9 H at 2.77–3.50 Å (uncounted ones from 3.38); Sc has 6 H at 1.97–2.03 Å; Ga has 4 H at 1.58–1.60 Å; Fe has 6 H at 1.60–1.64 Å; Co has 6 H at 1.55–1.61 Å.
By those neighbours, the Cs polyhedra share corners, edges and faces with one another and form a three-dimensional network; no two Sc share an anion; no two Ga share an anion; no two Fe share an anion; no two Co share an anion. All the bonds between cations and anions together form a three-dimensional network.

A calculation below may use another cell or other axes, or relax the structure again.

## Magnetism of Cs16ScGaFeCoH28, polymorph F3

These runs look for the magnetic ground state. They fix a Hubbard U, try several fillings of the open shells, and go on to compare spin orders where there are any to compare.

Starting structure, polymorph F3 (state F3-1), as r²SCAN+rVV10 relaxed it
atoms  volume (Å³ an atom)
48     22.346

Our DFT code, linear response in r²SCAN+U, polymorph F3, in a first state, with U in = Co 4.0 eV, Fe 4.0 eV, cell repeated 1×1×1
Crystal: 48 atoms, lattice volume = 1072.628 Å³
Fe (atom 29 and its equivalents): n₀ = 6.0627, χ₀ = -0.1489 eV⁻¹, χ = -0.0902 eV⁻¹, U = 4.371 eV
Co (atom 30 and its equivalents): n₀ = 7.8961, χ₀ = -0.3336 eV⁻¹, χ = -0.1063 eV⁻¹, U = 6.409 eV

Our DFT code, linear response in r²SCAN+U, polymorph F3, in the lowest state of an earlier search, with U in = Co 6.41 eV, Fe 4.37 eV, cell repeated 1×1×1
Crystal: 48 atoms, lattice volume = 1072.628 Å³
Fe (atom 29 and its equivalents): n₀ = 6.7849, χ₀ = -0.3136 eV⁻¹, χ = -0.1098 eV⁻¹, U = 5.919 eV
Co (atom 30 and its equivalents): n₀ = 7.8735, χ₀ = -0.3113 eV⁻¹, χ = -0.1047 eV⁻¹, U = 6.336 eV

Our DFT code, linear response in r²SCAN+U, polymorph F3, in the lowest state of the search below, with U in = Co 6.34 eV, Fe 5.92 eV, cell repeated 1×1×1
Crystal: 48 atoms, lattice volume = 1072.628 Å³
Fe (atom 29 and its equivalents): n₀ = 6.7668, χ₀ = -0.2782 eV⁻¹, χ = -0.1045 eV⁻¹, U = 5.973 eV
Co (atom 30 and its equivalents): n₀ = 7.8750, χ₀ = -0.3157 eV⁻¹, χ = -0.1054 eV⁻¹, U = 6.318 eV

U by element, polymorph F3. The U used comes from the state before the last search, as the mean over that element's sites, and the last column is how far it moves when recalculated in that search's lowest state
element  U used (eV)  from             change (eV)
Co       6.34         linear response  -0.02
Fe       5.92         linear response  0.05

Occupation-matrix control in r²SCAN+U, polymorph F3, Fe with 5 electrons: 5 of 5 starts converged (the shell has 1 high-spin filling), and the lowest 5 are listed
start                        above lowest (eV an ion)  gap (eV)  moments (μB)
↑ xz yz xy, ↓ xz xy          0.0000                    2.77      Fe +1.20 Co +0.22
↑ xz yz xy, ↓ yz xy          0.0000                    2.77      Fe +1.20 Co +0.22
↑ xz yz x2-y2 xy, ↓ xz       0.2938                    0.35      Fe +2.30 Co +0.23
↑ xz yz x2-y2 xy, ↓ xy       0.3520                    0.27      Fe +2.31 Co +0.23
↑ z2 xz yz x2-y2 xy, ↓ none  0.7012                    1.06      Fe +3.03 Co +0.22

Occupation-matrix control in r²SCAN+U, polymorph F3, Co with 6 electrons: 9 of 9 starts converged (the shell has 5 high-spin fillings), and the lowest 9 are listed. Heights are counted from the state that the search began with, which lies below them all
start                         above lowest (eV an ion)  gap (eV)  moments (μB)
↑ xz yz xy, ↓ xz yz xy        0.0006                    2.78      Fe +1.20 Co -0.00
↑ xz yz x2-y2 xy, ↓ xz xy     0.8047                    0.25      Fe +1.21 Co +1.49
↑ xz x2-y2 xy, ↓ xz x2-y2 xy  0.8047                    0.25      Fe +1.21 Co +1.49
↑ xz yz x2-y2 xy, ↓ yz xy     0.8187                    0.25      Fe +1.21 Co +1.49
↑ z2 xz yz x2-y2 xy, ↓ x2-y2  1.8136                    0.99      Fe +1.21 Co +2.15
↑ z2 xz yz x2-y2 xy, ↓ yz     1.9201                    0.92      Fe +1.20 Co +2.20
↑ z2 xz yz x2-y2 xy, ↓ xz     1.9247                    0.90      Fe +1.20 Co +2.20
↑ z2 xz yz x2-y2 xy, ↓ xy     1.9326                    0.92      Fe +1.20 Co +2.20
↑ z2 xz yz x2-y2 xy, ↓ z2     1.9326                    0.93      Fe +1.20 Co +2.20

U-ramping in r²SCAN+U, polymorph F3
share of U  E (eV)         gap (eV)
0           -106981.67677  1.088
0.1         -106980.97727  1.3
0.2         -106980.28548  1.517
0.4         -106978.9227   1.96
0.6         -106977.5857   2.37
0.8         -106976.27617  2.668
1           -106975.00255  2.776

The routes to the ground state at that U, polymorph F3. Each is named for its start, which the run is free to leave. The fillings tried have the nominal charge's count of electrons, or one within an electron of it. Where none of them beat the state that the search began with, an element's lowest filling is that state's
route                          E (eV)         gap (eV)  moments (μB)
lowest of all                  -106975.00323  2.773     Fe +1.20 Co +0.20
each element's lowest filling  -106975.00321  2.773     Fe +1.20 Co +0.23
Our code's search              -106975.00323  2.773     Fe +1.20 Co +0.20
U-ramping                      -106975.00255  2.776     Fe +1.20 Co -0.00

Unlike fillings after relaxation of the cell and atoms in r²SCAN+U+D4, polymorph F3. The spin orders are calculated on filling 2
state      atoms  volume (Å³ an atom)  space group  E (eV)         gap (eV)  moments (μB)
filling 1  48     22.917               P1           -106977.37826  2.727     Fe +1.33 Co +0.48
filling 2  48     23.225               P1           -106977.65633  1.189     Fe +2.67 Co +0.49
filling 3  48     23.183               P1           -106977.04537  1.015     Fe +1.33 Co +1.80

The same in HSE06+D4, polymorph F3
state      E (eV)         gap (eV)  moments (μB)
filling 2  -106793.68931  2.154     Fe +2.42 Co -0.00
filling 1  -106794.11233  2.794     Fe +0.95 Co -0.00
filling 3  -106792.93732  1.85      Fe +0.95 Co +1.58

The primitive cell to which the supercells and wavevectors below refer, and its spins, polymorph F3
a =  10.4703   0.0005  -0.0636  (Å; length 10.470)
b =   3.4345   9.8434  -0.0333  (Å; length 10.425)
c =   1.7977   4.7908  10.8001  (Å; length 11.951)
element  fractional position   moment (μB)
Fe       0.5138 0.5046 0.0373  +2.67
Co       0.0098 0.0182 0.0087  +0.49

The order that is called the lowest from here on, polymorph F3
uudd in 110/020/001

The lowest order after its own relaxation in r²SCAN+U+D4, polymorph F3. A supercell has its own k-mesh, so this energy doesn't compare with the primitive cell's
state         atoms  volume (Å³ an atom)  space group  E (eV)         gap (eV)  moments (μB)
lowest order  96     23.225               P1           -213955.30665  1.244     Fe +2.67,-2.67 Co +0.49,-0.49



Our DFT code, the lowest of the runs with spin–orbit coupling, polymorph F3. Fully relativistic potentials give this energy a zero of its own.
r²SCAN+U gives a shell that isn't half full too little orbital moment, in an f shell by several times, so its orbital and total moments here are unreliable
Magnetization: |M| = 0.0000 μB,  M = (-0.0000, -0.0000, +0.0000) μB
E sigma→0 (E₀):  -213527.750761 eV
--- Hubbard shell moments (per corrected site; Tr N in electrons; μ in μ_B) ---
  shell 0 (Fe): Tr N=5.9778  μ_S=(+2.1931, -3.2956, -0.0087)  μ_L=(+0.0121, -0.0182, +0.0001)  μ=(+2.2052, -3.3138, -0.0086)
  shell 1 (Co): Tr N=7.8355  μ_S=(+0.0068, -0.0103, -0.0000)  μ_L=(+0.0004, -0.0004, -0.0001)  μ=(+0.0072, -0.0107, -0.0001)
  shell 2 (Fe): Tr N=5.9778  μ_S=(-2.1931, +3.2956, +0.0087)  μ_L=(-0.0121, +0.0182, -0.0001)  μ=(-2.2052, +3.3138, +0.0086)
  shell 3 (Co): Tr N=7.8355  μ_S=(-0.0068, +0.0103, +0.0000)  μ_L=(-0.0004, +0.0004, +0.0001)  μ=(-0.0072, +0.0107, +0.0001)

Our DFT code, high-frequency dielectric response in HSE06, polymorph F3
The run left the spins that it started with, so it sets no share of exact exchange, and the final method is HSE06+D4.

On the structure relaxed in HSE06+D4, polymorph F3 (96 atoms, P1, 22.827 Å³ an atom). The gaps are between the points of a coarse k-mesh, and so are upper limits
method and order          E (eV)         gap (eV)  net moment (μB)  moments (μB)
HSE06+D4, lowest order    -213587.41167  2.002     0.0              Fe +2.33,-2.33 Co -0.00,+0.00
HSE06+D4, parallel spins  -213587.41095  1.946     6.0              Fe +2.33,+2.33 Co -0.00,-0.00
runs in which some moments turned over or changed size, to under a third, and which so ended in another state than they started in: that relaxation

The lowest order's own cell after that relaxation, and its moments over 0.3 μB, polymorph F3. Some moments turned over or were lost in that relaxation, so this is no longer the lowest order
a =  -1.8137  -4.7745 -10.7468  (Å; length 11.899)
b =   7.0006  -9.7989  -0.0185  (Å; length 12.043)
c = -13.8082  -9.7806   0.0464  (Å; length 16.921)
element  fractional position   moment (μB)
Fe       0.9632 0.5049 0.9899  +2.33
Fe       0.9632 0.0049 0.4899  -2.33

Our DFT code, HSE06+D4, polymorph F3: the lowest order once more, with slower mixing and whole bands filled, since none of the final hybrid runs ended in it. It is on the structure that r²SCAN+U+D4 relaxed, at 500 eV and on a 1×1×1 k-mesh
Crystal: 96 atoms, lattice volume = 2229.647 Å³
Magnetization: 0.0000 μB (229.0000 up, 229.0000 down)
Absolute magnetization: 7.2187 μB (∫|ρ↑−ρ↓|, with the PAW one-centre terms)
E sigma→0 (E₀):  -213587.244507 eV
gap on that mesh (eV): 2.214
element  moment in r²SCAN+U (μB)  in HSE06 (μB)
Fe       +2.67                    +2.42
Co       +0.49                    -0.00
Fe       -2.67                    -2.42
Co       -0.49                    +0.00
runs in which some moments turned over or changed size, to under a third, and which so ended in another state than they started in: this one

### Limits

An order is the lowest only among the collinear ones that were tried, and on the one state of the open shells that they started from. Any temperature is for classical spins with fitted couplings. For an open f shell that isn't half filled, those leave out the shell's large anisotropy, and the temperature is no prediction.

## Charges and bonding of Cs16ScGaFeCoH28 in polymorph F3

Values are weighted means over 2 orderings of this polymorph, ordering F3-1 (P1) (64%) and ordering F3-2 (P1) (36%), which together stand for 100% of its weight at 300 K. Each one's share includes the orderings that it stands for, which have no DFT of their own.

Bader's analysis divides space at the surfaces across which the electron density has no gradient, so that each nucleus has a basin. The basins were found in the density of all electrons, rebuilt from the projector-augmented waves, with the weights of Yu and Trinkle in critic2. The smooth valence density was then added up in them, since a grid can't resolve the cusps at the nuclei.

### Ordering F3-1 (P1)

The cell has 48 atoms, and these vectors in Å, which fix the axes x, y and z and all fractional coordinates: a₁ = (10.3430, 0.0079, -0.0060); a₂ = (3.3997, 9.8291, 0.0002); a₃ = (1.8371, 4.7996, 10.5537). The density is that of r²SCAN+rVV10 in VASP at 600 eV, on a 2×2×2 mesh of k-points, and is tabulated on a grid of 180×180×200 points. A Hubbard U − J of 1.5 eV on the d shell of Fe is added, as calculated in VASP for this composition, chosen within the range tried to match HSE06's moment, and the structure is kept as it was relaxed, without a U and with the relaxation's own spins. The spins are parallel, as in the relaxation, which need not be the lowest order.

```
       N       E                     dE             d eps       ncg     rms          rms(c)
DAV:   1     0.301204964867E+04    0.30120E+04   -0.88325E+04  5624   0.157E+03
DAV:   2     0.191291098459E+03   -0.28208E+04   -0.26395E+04  8216   0.692E+02
DAV:   3    -0.544231982830E+03   -0.73552E+03   -0.70294E+03 10120   0.391E+02
DAV:   4    -0.655447363439E+03   -0.11122E+03   -0.10955E+03 10216   0.175E+02
DAV:   5    -0.667107001771E+03   -0.11660E+02   -0.11509E+02 10128   0.658E+01
DAV:   6    -0.668724667300E+03   -0.16177E+01   -0.15942E+01 10176   0.240E+01    0.459E+01
DAV:   7    -0.596305873598E+03    0.72419E+02   -0.12618E+02  9160   0.111E+02    0.278E+01
DAV:   8    -0.589904461107E+03    0.64014E+01   -0.18888E+01 10184   0.615E+01    0.228E+01
DAV:   9    -0.581792389364E+03    0.81121E+01   -0.36486E+01  9000   0.275E+01    0.262E+01
DAV:  10    -0.581244126277E+03    0.54826E+00   -0.20801E+01  9480   0.180E+01    0.136E+01
DAV:  11    -0.581314961033E+03   -0.70835E-01   -0.28952E+00  9728   0.140E+01    0.960E+00
DAV:  12    -0.581441137165E+03   -0.12618E+00   -0.63327E-01  9368   0.803E+00    0.602E+00
DAV:  13    -0.581412794501E+03    0.28343E-01   -0.43257E-01  8904   0.357E+00    0.232E+00
DAV:  14    -0.581387715734E+03    0.25079E-01   -0.21774E-01  9768   0.361E+00    0.102E+00
DAV:  15    -0.581390922542E+03   -0.32068E-02   -0.44405E-02  9856   0.118E+00    0.900E-01
DAV:  16    -0.581391143984E+03   -0.22144E-03   -0.83870E-03 10112   0.559E-01    0.862E-01
DAV:  17    -0.581389288233E+03    0.18558E-02   -0.31708E-02  8504   0.135E+00    0.400E-01
DAV:  18    -0.581390113713E+03   -0.82548E-03   -0.77474E-03  9672   0.561E-01    0.256E-01
DAV:  19    -0.581390803587E+03   -0.68987E-03   -0.21017E-03  9584   0.298E-01    0.237E-01
DAV:  20    -0.581391743860E+03   -0.94027E-03   -0.25802E-03  9440   0.319E-01    0.207E-01
DAV:  21    -0.581393103203E+03   -0.13593E-02   -0.52739E-03  9240   0.493E-01    0.137E-01
DAV:  22    -0.581393837160E+03   -0.73396E-03   -0.17533E-03  9136   0.216E-01    0.133E-01
DAV:  23    -0.581394811823E+03   -0.97466E-03   -0.26924E-03  7496   0.341E-01    0.120E-01
DAV:  24    -0.581396259831E+03   -0.14480E-02   -0.11431E-02  8792   0.674E-01    0.130E-01
DAV:  25    -0.581397200751E+03   -0.94092E-03   -0.39876E-03  7456   0.344E-01    0.115E-01
DAV:  26    -0.581397623584E+03   -0.42283E-03   -0.10946E-03  7240   0.201E-01    0.884E-02
DAV:  27    -0.581398062348E+03   -0.43876E-03   -0.10751E-02  8032   0.691E-01    0.883E-02
DAV:  28    -0.581398624845E+03   -0.56250E-03   -0.18784E-03  7552   0.166E-01    0.614E-02
DAV:  29    -0.581398786860E+03   -0.16202E-03   -0.88012E-04  6336   0.187E-01    0.423E-02
DAV:  30    -0.581398878249E+03   -0.91389E-04   -0.19414E-03  6736   0.292E-01    0.333E-02
DAV:  31    -0.581398964516E+03   -0.86267E-04   -0.11116E-03  6936   0.226E-01    0.236E-02
DAV:  32    -0.581399018163E+03   -0.53647E-04   -0.49438E-04  6512   0.144E-01    0.186E-02
DAV:  33    -0.581399048404E+03   -0.30241E-04   -0.94210E-05  5648   0.631E-02    0.141E-02
DAV:  34    -0.581399053625E+03   -0.52213E-05   -0.49466E-05  5040   0.659E-02
   1 F= -.58139905E+03 E0= -.58139905E+03  d E =-.239875E-26  mag=     1.0002
```

This is critic2's table, with the atoms in order of atomic number. Volumes are in bohr³, each of 0.14818 Å³. The last column has the valence electrons in each basin, and the columns cp, ncp and mult, which label the sites, aren't used. Nor are Pop and Lap, the sums of the whole density and its Laplacian, which the cusps spoil.

```
* Integrated atomic properties
# Integrable properties 1 to 4
# Id   cp   ncp   Name  Z   mult     Volume            Pop             Lap          electrons
  1    1    1      H    1   --   1.00407122E+02  1.43595931E+00 -1.93067110E+00  1.43537528E+00
  2    2    2      H    1   --   1.00661580E+02  1.46921744E+00  3.10967756E+00  1.46866216E+00
  3    3    3      H    1   --   7.60285701E+01  1.45427616E+00 -1.82681435E+00  1.45424924E+00
  4    4    4      H    1   --   7.05270472E+01  1.46694370E+00 -4.38556286E-01  1.46693775E+00
  5    5    5      H    1   --   7.17640033E+01  1.45550347E+00 -2.54331503E+00  1.45548778E+00
  6    6    6      H    1   --   9.72771934E+01  1.44877449E+00  1.60499103E-01  1.44821153E+00
  7    7    7      H    1   --   9.01273332E+01  1.50551062E+00  4.22976409E-01  1.50555466E+00
  8    8    8      H    1   --   1.27714580E+02  1.75062685E+00  8.64557934E-01  1.75065734E+00
  9    9    9      H    1   --   1.20947499E+02  1.70516324E+00 -2.18693736E-01  1.70519572E+00
  10   10   10     H    1   --   7.35470472E+01  1.48058912E+00 -1.44058517E+00  1.48057790E+00
  11   11   11     H    1   --   7.26385699E+01  1.48310666E+00 -6.87775935E-01  1.48315964E+00
  12   12   12     H    1   --   1.37542221E+02  1.74543380E+00  1.09661366E+00  1.74546380E+00
  13   13   13     H    1   --   1.20177287E+02  1.74344596E+00 -7.06542547E-02  1.74345031E+00
  14   14   14     H    1   --   1.34032408E+02  1.75094136E+00 -2.47891213E-01  1.75098803E+00
  15   15   15     H    1   --   1.00497046E+02  1.69239962E+00  1.26697749E+00  1.69243164E+00
  16   16   16     H    1   --   1.00362316E+02  1.70101947E+00  1.98858205E+00  1.70107287E+00
  17   17   17     H    1   --   6.28524186E+01  1.50391444E+00 -2.08762161E-01  1.50379914E+00
  18   18   18     H    1   --   6.21452318E+01  1.49155665E+00  6.94247324E-01  1.49145539E+00
  19   19   19     H    1   --   8.72642189E+01  1.53923599E+00  7.46920669E-01  1.53929712E+00
  20   20   20     H    1   --   9.67828077E+01  1.69534972E+00  1.03251512E+00  1.69540153E+00
  21   21   21     H    1   --   6.12051571E+01  1.44340040E+00 -9.04017381E-01  1.44337253E+00
  22   22   22     H    1   --   1.00189416E+02  1.70006938E+00 -1.03028860E+00  1.70012454E+00
  23   23   23     H    1   --   9.71920707E+01  1.69309301E+00  1.09806383E-01  1.69313533E+00
  24   24   24     H    1   --   8.19731545E+01  1.51966791E+00  1.06855138E+00  1.51970802E+00
  25   25   25     H    1   --   6.75569510E+01  1.45722122E+00 -1.93911312E+00  1.45721213E+00
  26   26   26     H    1   --   8.93886187E+01  1.47022891E+00 -1.38586388E+00  1.46966491E+00
  27   27   27     H    1   --   1.08620140E+02  1.73227694E+00 -5.85883808E-01  1.73229395E+00
  28   28   28     H    1   --   1.15395935E+02  1.74073719E+00 -1.68312253E-02  1.74075471E+00
  29   29   29     Sc   21  --   7.58933244E+01  1.91606117E+01  1.87944770E-01  9.14335246E+00
  30   30   30     Fe   26  --   8.23466145E+01  2.46322732E+01  1.27869457E-01  1.52741901E+01
  31   31   31     Co   27  --   8.31042194E+01  2.99980544E+01  6.06258794E-02  1.65625391E+01
  32   32   32     Ga   31  --   1.28051629E+02  2.91476838E+01 -4.80503091E-01  1.20357199E+01
  33   33   33     Cs   55  --   2.56779095E+02  5.32996115E+01 -1.52618511E+00  8.24246252E+00
  34   34   34     Cs   55  --   2.77046120E+02  5.28799183E+01 -2.01537568E+00  8.24941612E+00
  35   35   35     Cs   55  --   2.81385806E+02  5.42696234E+01 -3.73137160E+00  8.22460991E+00
  36   36   36     Cs   55  --   2.75010277E+02  5.34964761E+01 -2.82180975E+00  8.22219250E+00
  37   37   37     Cs   55  --   2.73861630E+02  5.66432870E+01  2.32091162E+00  8.22506922E+00
  38   38   38     Cs   55  --   2.73558424E+02  5.27651291E+01  3.51336601E-01  8.22692505E+00
  39   39   39     Cs   55  --   2.63609284E+02  5.24966952E+01 -2.23565397E-01  8.23195158E+00
  40   40   40     Cs   55  --   2.58869849E+02  5.78465161E+01  5.73660943E+00  8.24231899E+00
  41   41   41     Cs   55  --   2.61250386E+02  5.24784540E+01 -8.42380855E-01  8.23054174E+00
  42   42   42     Cs   55  --   2.43850055E+02  5.27962126E+01  5.02492882E-02  8.24842874E+00
  43   43   43     Cs   55  --   2.69157954E+02  5.24693712E+01  4.94466392E-01  8.23099740E+00
  44   44   44     Cs   55  --   2.52136048E+02  5.25709925E+01  1.32181571E+00  8.23577120E+00
  45   45   45     Cs   55  --   2.67460299E+02  5.26496741E+01  2.24630696E-01  8.21704720E+00
  46   46   46     Cs   55  --   2.47515043E+02  5.24754156E+01 -6.02148752E-02  8.24298791E+00
  47   47   47     Cs   55  --   2.65679008E+02  5.25908528E+01  9.39569550E-01  8.21263102E+00
  48   48   48     Cs   55  --   2.77073174E+02  5.26820840E+01  2.79916914E+00  8.22715218E+00
------------------------------------------------------------------------------------------------
  Sum                            7.23845618E+03  1.00162460E+03 -1.81437088E-11  2.29000000E+02
```

critic2 took 34.9 s, reading the grids included, with 16 threads (Intel(R) Xeon(R) Processor).

The basins hold 229.000 of the cell's 229 valence electrons, and fill 1072.63 of its 1072.63 Å³. An atom's charge is the valence count that the calculation gives it, less the electrons N in its basin. Its radius is that of a sphere of the basin's volume.

The moments are sums of VASP's spin density in soft-edged spheres round the atoms, as large as can be without overlapping (radii Fe 0.72 Å). They miss the spin between the spheres, so they can lie below VASP's projected moments.

| Site | Atoms | Fractional position | Valence | N | Charge (e) | Volume (Å³) | Radius (Å) | Moment in a sphere (μB) |
| --- | --- | --- | --- | --- | --- | --- | --- | --- |
| Cs1 | 1 | 0.156 0.746 0.885 | 9 | 8.242 | +0.758 | 38.05 | 2.09 | 0.00 |
| Cs2 | 1 | 0.827 0.519 0.855 | 9 | 8.249 | +0.751 | 41.05 | 2.14 | 0.00 |
| Cs3 | 1 | 0.338 0.591 0.644 | 9 | 8.225 | +0.775 | 41.70 | 2.15 | 0.00 |
| Cs4 | 1 | 0.148 0.250 0.655 | 9 | 8.222 | +0.778 | 40.75 | 2.13 | 0.00 |
| Cs5 | 1 | 0.521 0.332 0.445 | 9 | 8.225 | +0.775 | 40.58 | 2.13 | 0.00 |
| Cs6 | 1 | 0.971 0.815 0.352 | 9 | 8.227 | +0.773 | 40.54 | 2.13 | 0.00 |
| Cs7 | 1 | 0.198 0.445 0.233 | 9 | 8.232 | +0.768 | 39.06 | 2.10 | 0.00 |
| Cs8 | 1 | 0.240 0.233 0.984 | 9 | 8.242 | +0.758 | 38.36 | 2.09 | 0.00 |
| Cs9 | 1 | 0.658 0.226 0.873 | 9 | 8.230 | +0.770 | 38.71 | 2.10 | 0.00 |
| Cs10 | 1 | 0.455 0.908 0.860 | 9 | 8.248 | +0.752 | 36.13 | 2.05 | 0.00 |
| Cs11 | 1 | 0.886 0.068 0.622 | 9 | 8.231 | +0.769 | 39.89 | 2.12 | 0.00 |
| Cs12 | 1 | 0.604 0.832 0.583 | 9 | 8.236 | +0.764 | 37.36 | 2.07 | 0.00 |
| Cs13 | 1 | 0.339 0.791 0.207 | 9 | 8.217 | +0.783 | 39.63 | 2.12 | 0.00 |
| Cs14 | 1 | 0.558 0.104 0.223 | 9 | 8.243 | +0.757 | 36.68 | 2.06 | 0.00 |
| Cs15 | 1 | 0.890 0.252 0.203 | 9 | 8.213 | +0.787 | 39.37 | 2.11 | 0.00 |
| Cs16 | 1 | 0.795 0.766 0.068 | 9 | 8.227 | +0.773 | 41.06 | 2.14 | 0.00 |
| Sc | 1 | 0.244 0.019 0.449 | 11 | 9.143 | +1.857 | 11.25 | 1.39 | 0.00 |
| Ga | 1 | 0.764 0.527 0.484 | 13 | 12.036 | +0.964 | 18.98 | 1.65 | 0.00 |
| Fe | 1 | 0.510 0.504 0.029 | 16 | 15.274 | +0.726 | 12.20 | 1.43 | +0.90 |
| Co | 1 | 0.010 0.017 0.010 | 17 | 16.562 | +0.438 | 12.31 | 1.43 | 0.00 |
| H1 | 1 | 0.822 0.410 0.423 | 1 | 1.435 | -0.435 | 14.88 | 1.53 | 0.00 |
| H2 | 1 | 0.875 0.524 0.565 | 1 | 1.469 | -0.469 | 14.92 | 1.53 | 0.00 |
| H3 | 1 | 0.973 0.191 0.936 | 1 | 1.454 | -0.454 | 11.27 | 1.39 | 0.00 |
| H4 | 1 | 0.050 0.841 0.088 | 1 | 1.467 | -0.467 | 10.45 | 1.36 | 0.00 |
| H5 | 1 | 0.868 0.031 0.083 | 1 | 1.456 | -0.456 | 10.63 | 1.36 | 0.00 |
| H6 | 1 | 0.712 0.692 0.378 | 1 | 1.448 | -0.448 | 14.41 | 1.51 | 0.00 |
| H7 | 1 | 0.604 0.597 0.037 | 1 | 1.506 | -0.506 | 13.36 | 1.47 | -0.01 |
| H8 | 1 | 0.413 0.260 0.722 | 1 | 1.751 | -0.751 | 18.93 | 1.65 | 0.00 |
| H9 | 1 | 0.116 0.893 0.501 | 1 | 1.705 | -0.705 | 17.92 | 1.62 | 0.00 |
| H10 | 1 | 0.946 0.007 0.902 | 1 | 1.481 | -0.481 | 10.90 | 1.38 | 0.00 |
| H11 | 1 | 0.490 0.424 0.179 | 1 | 1.483 | -0.483 | 10.76 | 1.37 | -0.02 |
| H12 | 1 | 0.755 0.844 0.783 | 1 | 1.746 | -0.746 | 20.38 | 1.69 | 0.00 |
| H13 | 1 | 0.019 0.501 0.025 | 1 | 1.744 | -0.744 | 17.81 | 1.62 | 0.00 |
| H14 | 1 | 0.229 0.542 0.443 | 1 | 1.751 | -0.751 | 19.86 | 1.68 | 0.00 |
| H15 | 1 | 0.240 0.116 0.261 | 1 | 1.692 | -0.692 | 14.89 | 1.53 | 0.00 |
| H16 | 1 | 0.277 0.930 0.637 | 1 | 1.701 | -0.701 | 14.87 | 1.53 | 0.00 |
| H17 | 1 | 0.644 0.369 0.033 | 1 | 1.504 | -0.504 | 9.31 | 1.31 | -0.01 |
| H18 | 1 | 0.382 0.635 0.041 | 1 | 1.492 | -0.492 | 9.21 | 1.30 | -0.01 |
| H19 | 1 | 0.522 0.586 0.872 | 1 | 1.539 | -0.539 | 12.93 | 1.46 | -0.01 |
| H20 | 1 | 0.087 0.193 0.442 | 1 | 1.695 | -0.695 | 14.34 | 1.51 | 0.00 |
| H21 | 1 | 0.072 0.027 0.117 | 1 | 1.443 | -0.443 | 9.07 | 1.29 | 0.00 |
| H22 | 1 | 0.398 0.854 0.428 | 1 | 1.700 | -0.700 | 14.85 | 1.52 | 0.00 |
| H23 | 1 | 0.371 0.129 0.450 | 1 | 1.693 | -0.693 | 14.40 | 1.51 | 0.00 |
| H24 | 1 | 0.416 0.409 0.020 | 1 | 1.520 | -0.520 | 12.15 | 1.43 | -0.01 |
| H25 | 1 | 0.153 0.003 0.941 | 1 | 1.457 | -0.457 | 10.01 | 1.34 | 0.00 |
| H26 | 1 | 0.640 0.487 0.578 | 1 | 1.470 | -0.470 | 13.25 | 1.47 | 0.00 |
| H27 | 1 | 0.518 0.990 0.048 | 1 | 1.732 | -0.732 | 16.10 | 1.57 | 0.00 |
| H28 | 1 | 0.745 0.056 0.426 | 1 | 1.741 | -0.741 | 17.10 | 1.60 | 0.00 |

For an error bar the charges were found again in r²SCAN+U with lighter settings: 500 eV, a 1×1×1 mesh, a grid of 144×144×162 points and no rVV10.

```
* Integrated atomic properties
# Integrable properties 1 to 4
# Id   cp   ncp   Name  Z   mult     Volume            Pop             Lap          electrons
  1    1    1      H    1   --   1.00221726E+02  1.43207556E+00  2.78087210E+00  1.43130344E+00
  2    2    2      H    1   --   1.00514239E+02  1.46555044E+00  6.07102438E-01  1.46474437E+00
  3    3    3      H    1   --   7.59583038E+01  1.45203243E+00  3.33654869E-02  1.45190796E+00
  4    4    4      H    1   --   7.05322410E+01  1.46411803E+00  9.14212568E-01  1.46404359E+00
  5    5    5      H    1   --   7.17851553E+01  1.45270347E+00  2.11501380E+00  1.45262611E+00
  6    6    6      H    1   --   9.71852407E+01  1.44504267E+00 -2.03396322E-01  1.44431911E+00
  7    7    7      H    1   --   8.99961138E+01  1.50429632E+00  4.32312023E-01  1.50416620E+00
  8    8    8      H    1   --   1.27753453E+02  1.75248967E+00  1.69425088E+00  1.75236833E+00
  9    9    9      H    1   --   1.20680689E+02  1.70559213E+00 -3.54454489E-01  1.70529100E+00
  10   10   10     H    1   --   7.34987332E+01  1.48139139E+00  8.00323083E-02  1.48126355E+00
  11   11   11     H    1   --   7.24851882E+01  1.48105976E+00 -2.43969525E+00  1.48125873E+00
  12   12   12     H    1   --   1.37320166E+02  1.74308349E+00 -1.05197976E-01  1.74296365E+00
  13   13   13     H    1   --   1.20151941E+02  1.74777170E+00 -3.27174457E-01  1.74777511E+00
  14   14   14     H    1   --   1.34270667E+02  1.75604519E+00 -8.94186874E-01  1.75581818E+00
  15   15   15     H    1   --   1.00521696E+02  1.69228020E+00  1.71199483E+00  1.69199756E+00
  16   16   16     H    1   --   1.00458837E+02  1.70270383E+00 -2.06383015E+00  1.70242135E+00
  17   17   17     H    1   --   6.27397159E+01  1.50277595E+00 -2.07388829E-01  1.50264577E+00
  18   18   18     H    1   --   6.20095878E+01  1.49016572E+00  9.76233512E-01  1.49005838E+00
  19   19   19     H    1   --   8.73347859E+01  1.53853504E+00  1.14275550E+00  1.53865872E+00
  20   20   20     H    1   --   9.67272536E+01  1.69645602E+00  2.29905237E-01  1.69611801E+00
  21   21   21     H    1   --   6.11977870E+01  1.44335551E+00 -2.05649232E-01  1.44326975E+00
  22   22   22     H    1   --   1.00078139E+02  1.70071060E+00 -9.39032371E-01  1.70039961E+00
  23   23   23     H    1   --   9.72461917E+01  1.69503320E+00  2.52415426E-02  1.69474432E+00
  24   24   24     H    1   --   8.19582341E+01  1.51884260E+00  1.58065972E-01  1.51883431E+00
  25   25   25     H    1   --   6.74100054E+01  1.45355160E+00 -3.22053010E+00  1.45347199E+00
  26   26   26     H    1   --   8.91188005E+01  1.46644276E+00  3.37974689E+00  1.46569284E+00
  27   27   27     H    1   --   1.08663618E+02  1.73601213E+00 -4.80141281E-01  1.73599330E+00
  28   28   28     H    1   --   1.15460075E+02  1.74385516E+00 -1.47821711E-01  1.74367967E+00
  29   29   29     Sc   21  --   7.62795853E+01  1.87288912E+01  2.46135112E-01  9.14677794E+00
  30   30   30     Fe   26  --   8.27015835E+01  2.40907986E+01  3.45124542E-02  1.52886920E+01
  31   31   31     Co   27  --   8.35279159E+01  2.52974693E+01  7.92115101E-01  1.65789637E+01
  32   32   32     Ga   31  --   1.28836969E+02  3.03240566E+01  1.18271685E-01  1.20523492E+01
  33   33   33     Cs   55  --   2.56746889E+02  5.17286659E+01  2.62252932E+00  8.24045821E+00
  34   34   34     Cs   55  --   2.77175214E+02  5.26293644E+01 -2.07982237E-01  8.24808926E+00
  35   35   35     Cs   55  --   2.81619938E+02  5.23257088E+01  3.15168412E+00  8.22203761E+00
  36   36   36     Cs   55  --   2.74810335E+02  5.29727600E+01  5.43181086E-01  8.21878186E+00
  37   37   37     Cs   55  --   2.73920229E+02  6.53479567E+01  6.85419231E+00  8.22200578E+00
  38   38   38     Cs   55  --   2.73521198E+02  5.46101384E+01 -3.89919849E-01  8.22403339E+00
  39   39   39     Cs   55  --   2.63601534E+02  5.20479679E+01  3.24298627E-01  8.23044095E+00
  40   40   40     Cs   55  --   2.58487164E+02  5.17144845E+01 -3.22284016E+00  8.23748545E+00
  41   41   41     Cs   55  --   2.61093711E+02  5.22813568E+01  5.43049309E+00  8.22795949E+00
  42   42   42     Cs   55  --   2.43885702E+02  5.20372717E+01 -1.27237678E+00  8.24877727E+00
  43   43   43     Cs   55  --   2.69509751E+02  5.20998222E+01 -4.97317164E-01  8.23045738E+00
  44   44   44     Cs   55  --   2.52052802E+02  5.31236457E+01 -4.20694092E+00  8.23290436E+00
  45   45   45     Cs   55  --   2.67528773E+02  5.24270067E+01 -3.66301383E-01  8.21542496E+00
  46   46   46     Cs   55  --   2.47468681E+02  5.33156210E+01 -4.97148985E+00  8.24224721E+00
  47   47   47     Cs   55  --   2.65636170E+02  5.36014661E+01 -6.18064678E+00  8.21117175E+00
  48   48   48     Cs   55  --   2.76773453E+02  5.24073676E+01 -3.49420383E+00  8.22310976E+00
------------------------------------------------------------------------------------------------
  Sum                            7.23845618E+03  9.97375793E+02 -2.47331045E-11  2.29000002E+02
```

critic2 took 15.1 s, reading the grids included, with 16 threads (AMD EPYC).

Then they were found with those settings in the hybrid HSE06, with no U.

```
       N       E                     dE             d eps       ncg     rms          rms(c)
DAV:   1    -0.195659519207E+03   -0.19566E+03   -0.56415E+00  1008   0.123E+01    0.365E+01
DAV:   2    -0.195728208714E+03   -0.68690E-01   -0.40960E-01  1264   0.394E+00    0.407E+01
DAV:   3    -0.195726822672E+03    0.13860E-02   -0.27584E-02  1056   0.918E-01    0.317E+01
DAV:   4    -0.195725377468E+03    0.14452E-02   -0.10571E-02  1104   0.648E-01    0.250E+01
DAV:   5    -0.195725375669E+03    0.17989E-05   -0.40618E-03   768   0.341E-01    0.190E+01
DAV:   6    -0.195725565061E+03   -0.18939E-03   -0.17448E-03   720   0.349E-01    0.145E+01
DAV:   7    -0.195725739916E+03   -0.17485E-03   -0.86939E-04   576   0.271E-01    0.109E+01
DAV:   8    -0.195725869504E+03   -0.12959E-03   -0.59581E-04   416   0.318E-01    0.829E+00
DAV:   9    -0.195726019633E+03   -0.15013E-03   -0.10536E-03   480   0.272E-01    0.627E+00
DAV:  10    -0.195726126083E+03   -0.10645E-03   -0.47470E-04   416   0.288E-01    0.479E+00
DAV:  11    -0.195726250345E+03   -0.12426E-03   -0.86640E-04   512   0.245E-01    0.364E+00
DAV:  12    -0.195726340290E+03   -0.89945E-04   -0.40111E-04   416   0.275E-01    0.280E+00
DAV:  13    -0.195726400806E+03   -0.60516E-04   -0.33267E-04   416   0.226E-01    0.215E+00
DAV:  14    -0.195726447607E+03   -0.46801E-04   -0.28802E-04   416   0.228E-01
   1 F= -.19572645E+03 E0= -.19572645E+03  d E =-.152918E-60  mag=     1.0000
```

```
* Integrated atomic properties
# Integrable properties 1 to 4
# Id   cp   ncp   Name  Z   mult     Volume            Pop             Lap          electrons
  1    1    1      H    1   --   1.01157704E+02  1.43953040E+00  2.89716623E+00  1.43929116E+00
  2    2    2      H    1   --   1.01292630E+02  1.47239941E+00  5.65968247E-01  1.47216682E+00
  3    3    3      H    1   --   7.61233619E+01  1.45136865E+00 -8.36775224E-02  1.45123492E+00
  4    4    4      H    1   --   7.07490086E+01  1.46363634E+00  8.70669024E-01  1.46345415E+00
  5    5    5      H    1   --   7.19968113E+01  1.45215223E+00  2.04183768E+00  1.45197550E+00
  6    6    6      H    1   --   9.80893999E+01  1.45248877E+00 -1.23172892E-01  1.45223076E+00
  7    7    7      H    1   --   8.96734821E+01  1.49629700E+00  3.74407466E-01  1.49613974E+00
  8    8    8      H    1   --   1.27963300E+02  1.74719847E+00  1.49630423E+00  1.74726478E+00
  9    9    9      H    1   --   1.20793591E+02  1.70809107E+00 -2.87977585E-01  1.70825208E+00
  10   10   10     H    1   --   7.36562866E+01  1.48007741E+00  1.38246340E-01  1.47990934E+00
  11   11   11     H    1   --   7.22829705E+01  1.47369306E+00 -2.29556683E+00  1.47337074E+00
  12   12   12     H    1   --   1.37515561E+02  1.73961428E+00 -2.48991459E-01  1.73957337E+00
  13   13   13     H    1   --   1.20332870E+02  1.74250861E+00 -3.04730215E-01  1.74236141E+00
  14   14   14     H    1   --   1.34423733E+02  1.75116773E+00 -9.61677233E-01  1.75126289E+00
  15   15   15     H    1   --   1.00765589E+02  1.69524026E+00  1.68822700E+00  1.69515993E+00
  16   16   16     H    1   --   1.00712852E+02  1.70436574E+00 -2.02493511E+00  1.70429862E+00
  17   17   17     H    1   --   6.26862368E+01  1.49653341E+00 -3.28570943E-02  1.49629660E+00
  18   18   18     H    1   --   6.19623161E+01  1.48368656E+00  8.14187044E-01  1.48343366E+00
  19   19   19     H    1   --   8.72948841E+01  1.53152506E+00  1.01245511E+00  1.53116279E+00
  20   20   20     H    1   --   9.68681840E+01  1.69860411E+00  1.46670649E-01  1.69865333E+00
  21   21   21     H    1   --   6.14127723E+01  1.44375295E+00 -1.60044237E-01  1.44356650E+00
  22   22   22     H    1   --   1.00172754E+02  1.70211828E+00 -8.66355014E-01  1.70217717E+00
  23   23   23     H    1   --   9.74473945E+01  1.69737368E+00  3.02881682E-01  1.69731602E+00
  24   24   24     H    1   --   8.18702174E+01  1.51168923E+00  1.50565042E-01  1.51149856E+00
  25   25   25     H    1   --   6.76318903E+01  1.45309216E+00 -2.94756868E+00  1.45291544E+00
  26   26   26     H    1   --   8.98444646E+01  1.47320235E+00  3.06625456E+00  1.47287248E+00
  27   27   27     H    1   --   1.08876095E+02  1.73142484E+00 -4.69333733E-01  1.73124703E+00
  28   28   28     H    1   --   1.15648349E+02  1.73854168E+00 -2.29195995E-01  1.73846057E+00
  29   29   29     Sc   21  --   7.63074504E+01  1.87066938E+01  2.78602864E-01  9.12484612E+00
  30   30   30     Fe   26  --   8.45442964E+01  2.41404162E+01  1.26425747E-01  1.53373607E+01
  31   31   31     Co   27  --   8.37363735E+01  2.53095317E+01  7.35298750E-01  1.65909514E+01
  32   32   32     Ga   31  --   1.26555191E+02  3.02914628E+01  1.43811447E-01  1.20208284E+01
  33   33   33     Cs   55  --   2.56180639E+02  5.17286469E+01  2.40745897E+00  8.23996817E+00
  34   34   34     Cs   55  --   2.76968869E+02  5.26306985E+01 -1.04520289E-01  8.24924800E+00
  35   35   35     Cs   55  --   2.81581692E+02  5.23282549E+01  3.13740404E+00  8.22483968E+00
  36   36   36     Cs   55  --   2.74384033E+02  5.29734029E+01  5.61744250E-01  8.21971300E+00
  37   37   37     Cs   55  --   2.73744840E+02  6.53511439E+01  5.90163038E+00  8.22552312E+00
  38   38   38     Cs   55  --   2.73126054E+02  5.46111442E+01 -3.52757883E-01  8.22537575E+00
  39   39   39     Cs   55  --   2.63206498E+02  5.20500648E+01  4.78284201E-01  8.23213957E+00
  40   40   40     Cs   55  --   2.58141190E+02  5.17167681E+01 -3.38780542E+00  8.23919893E+00
  41   41   41     Cs   55  --   2.60631651E+02  5.22805213E+01  5.41638396E+00  8.22693906E+00
  42   42   42     Cs   55  --   2.43529058E+02  5.20397644E+01 -1.10667122E+00  8.25076215E+00
  43   43   43     Cs   55  --   2.69263697E+02  5.21027954E+01 -5.01110260E-01  8.23362214E+00
  44   44   44     Cs   55  --   2.51594571E+02  5.31260920E+01 -3.92666385E+00  8.23541064E+00
  45   45   45     Cs   55  --   2.67133631E+02  5.24271705E+01 -4.67077100E-01  8.21528037E+00
  46   46   46     Cs   55  --   2.46983917E+02  5.33181513E+01 -4.74493731E+00  8.24419956E+00
  47   47   47     Cs   55  --   2.65124704E+02  5.36025373E+01 -5.60452056E+00  8.21173009E+00
  48   48   48     Cs   55  --   2.76473119E+02  5.24091824E+01 -3.52073742E+00  8.22451917E+00
------------------------------------------------------------------------------------------------
  Sum                            7.23845618E+03  9.97375817E+02 -1.26765265E-11  2.29000002E+02
```

The error bar is the root of the sum of the squares of the two changes in each element's mean. It covers the settings and the choice between these two functionals, and not the choice of how to divide space.

| Element | First run (e) | Lighter settings (e) | HSE06 (e) | ± |
| --- | --- | --- | --- | --- |
| Cs | +0.768 | +0.770 | +0.769 | 0.003 |
| Sc | +1.857 | +1.853 | +1.875 | 0.022 |
| Ga | +0.964 | +0.948 | +0.979 | 0.036 |
| Fe | +0.726 | +0.711 | +0.663 | 0.051 |
| Co | +0.438 | +0.421 | +0.409 | 0.020 |
| H | -0.581 | -0.581 | -0.580 | 0.001 |

Hirshfeld's rule divides space otherwise. It shares the density at each point among the atoms in proportion to their free, neutral densities, and usually gives smaller charges. Here it was applied to the smooth valence density of the first run.

```
* Integrated atomic properties
# Integrable properties 1 to 4
# Id   cp   ncp   Name  Z   mult     Volume            Pop             Lap          electrons
  1    1    1      H    1   --   5.69979008E+01  1.11102122E+00  1.23252856E-01  1.10418378E+00
  2    2    2      H    1   --   5.65586017E+01  1.12655541E+00  9.70031148E-02  1.11990935E+00
  3    3    3      H    1   --   4.56657191E+01  1.15236785E+00  2.12149134E-01  1.15290849E+00
  4    4    4      H    1   --   4.35448068E+01  1.15883218E+00  2.01064789E-01  1.15902365E+00
  5    5    5      H    1   --   4.43732644E+01  1.15179455E+00  2.01448598E-01  1.15220594E+00
  6    6    6      H    1   --   5.60912624E+01  1.11658953E+00  1.05825045E-01  1.10986323E+00
  7    7    7      H    1   --   4.84354613E+01  1.15739701E+00  1.03573918E-01  1.15812892E+00
  8    8    8      H    1   --   6.68792493E+01  1.31293853E+00 -3.81552820E-01  1.31173655E+00
  9    9    9      H    1   --   5.70611421E+01  1.22664755E+00 -2.99510278E-01  1.22535626E+00
  10   10   10     H    1   --   4.47560532E+01  1.16343062E+00  1.95246749E-01  1.16373778E+00
  11   11   11     H    1   --   4.38437499E+01  1.16559429E+00  1.65889141E-01  1.16615275E+00
  12   12   12     H    1   --   6.66810383E+01  1.31008297E+00 -3.74472039E-01  1.30868597E+00
  13   13   13     H    1   --   6.43433514E+01  1.31605288E+00 -3.64775433E-01  1.31462046E+00
  14   14   14     H    1   --   6.92508414E+01  1.31622085E+00 -3.83722222E-01  1.31512189E+00
  15   15   15     H    1   --   5.25944891E+01  1.21852026E+00 -2.82798892E-01  1.21715384E+00
  16   16   16     H    1   --   5.32357614E+01  1.22152975E+00 -2.97135826E-01  1.22029227E+00
  17   17   17     H    1   --   4.11240447E+01  1.17848444E+00  1.51389216E-01  1.17851816E+00
  18   18   18     H    1   --   4.09730712E+01  1.17525300E+00  1.71598242E-01  1.17544103E+00
  19   19   19     H    1   --   4.85837932E+01  1.16578452E+00  3.68689256E-02  1.16635953E+00
  20   20   20     H    1   --   5.30996639E+01  1.23607390E+00 -2.66734494E-01  1.23458928E+00
  21   21   21     H    1   --   4.07284616E+01  1.15874204E+00  2.69904928E-01  1.15887682E+00
  22   22   22     H    1   --   5.35931857E+01  1.23480382E+00 -2.77962480E-01  1.23331729E+00
  23   23   23     H    1   --   5.19291818E+01  1.22259626E+00 -2.83911974E-01  1.22117759E+00
  24   24   24     H    1   --   4.67277721E+01  1.15996553E+00  8.56070642E-02  1.16063402E+00
  25   25   25     H    1   --   4.27577951E+01  1.15539945E+00  2.18842686E-01  1.15573673E+00
  26   26   26     H    1   --   5.24150032E+01  1.12858495E+00  1.05126513E-01  1.12181339E+00
  27   27   27     H    1   --   6.08595641E+01  1.31470790E+00 -3.49824696E-01  1.31302779E+00
  28   28   28     H    1   --   6.35861721E+01  1.31776626E+00 -3.62207634E-01  1.31629442E+00
  29   29   29     Sc   21  --   2.14718214E+02  2.07636462E+01  6.12859708E-01  1.07440691E+01
  30   30   30     Fe   26  --   1.43961579E+02  2.55376093E+01 -2.00079080E+00  1.61648862E+01
  31   31   31     Co   27  --   1.31061658E+02  3.06985908E+01 -2.61073029E+00  1.72497504E+01
  32   32   32     Ga   31  --   1.94525898E+02  2.99402681E+01 -1.28466806E+00  1.28528558E+01
  33   33   33     Cs   55  --   3.06535424E+02  5.37060336E+01  4.28775266E-01  8.65268908E+00
  34   34   34     Cs   55  --   3.26660322E+02  5.32849149E+01  4.23910414E-01  8.65738608E+00
  35   35   35     Cs   55  --   3.37696049E+02  5.46705791E+01  3.88179511E-01  8.62784890E+00
  36   36   36     Cs   55  --   3.29651206E+02  5.38999821E+01  4.12653252E-01  8.62793963E+00
  37   37   37     Cs   55  --   3.30312744E+02  5.70588130E+01  4.25599405E-01  8.64219441E+00
  38   38   38     Cs   55  --   3.29585642E+02  5.31731009E+01  4.33336458E-01  8.63738900E+00
  39   39   39     Cs   55  --   3.11812854E+02  5.29107434E+01  4.09005945E-01  8.64913074E+00
  40   40   40     Cs   55  --   3.08323908E+02  5.82624108E+01  4.19081879E-01  8.66091014E+00
  41   41   41     Cs   55  --   3.10529005E+02  5.28915260E+01  4.49637515E-01  8.64642326E+00
  42   42   42     Cs   55  --   2.98272267E+02  5.32348428E+01  4.42016948E-01  8.68992590E+00
  43   43   43     Cs   55  --   3.30826533E+02  5.28809235E+01  4.03900998E-01  8.64490681E+00
  44   44   44     Cs   55  --   3.10888433E+02  5.29837226E+01  4.14149939E-01  8.65106664E+00
  45   45   45     Cs   55  --   3.14699161E+02  5.30595648E+01  4.28820544E-01  8.62957955E+00
  46   46   46     Cs   55  --   2.95696463E+02  5.28978111E+01  4.12860968E-01  8.66895325E+00
  47   47   47     Cs   55  --   3.14902540E+02  5.30036782E+01  4.39020317E-01  8.62798441E+00
  48   48   48     Cs   55  --   3.31105880E+02  5.30921009E+01  4.32197954E-01  8.63924322E+00
------------------------------------------------------------------------------------------------
  Sum                            7.23845618E+03  1.00162460E+03  1.39269452E-09  2.29000000E+02
```

critic2 took 74.7 s, reading the grids included, with 16 threads (Intel(R) Xeon(R) Processor).

| Element | Valence | Mean N | Hirshfeld charge (e) | Bader charge (e) |
| --- | --- | --- | --- | --- |
| Cs | 9 | 8.647 | +0.353 | +0.768 |
| Sc | 11 | 10.744 | +0.256 | +1.857 |
| Ga | 13 | 12.853 | +0.147 | +0.964 |
| Fe | 16 | 16.165 | -0.165 | +0.726 |
| Co | 17 | 17.250 | -0.250 | +0.438 |
| H | 1 | 1.201 | -0.201 | -0.581 |

The nominal charges are oxidation states that were assumed with the composition, and not calculated, so they need not be this structure's. Against them the mean Bader charges are Cs +0.77 for +1 (77%), Sc +1.86 for +3 (62%), Ga +0.96 for +3 (32%), Fe +0.73 for +3 (24%), Co +0.44 for +3 (15%) and H -0.58 for -1 (58%).

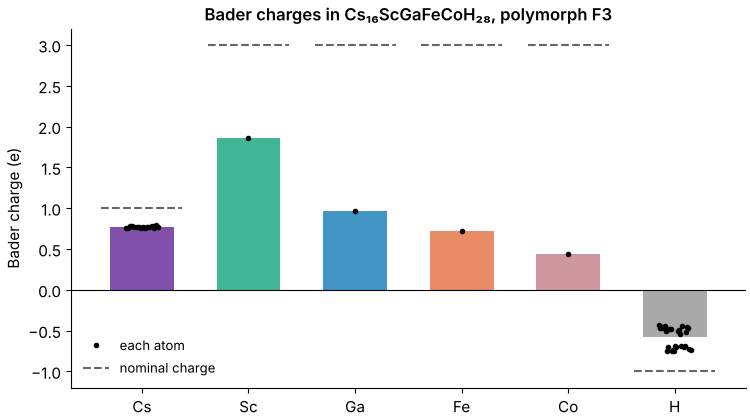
Ordering F3-1 (P1). The Bader charge of each atom (dots) and each element's mean (bars), with the assumed nominal charges (dashed).

Neighbours are pairs with no third atom in the sphere that they span, and within 1.2 times either atom's nearest distance, with each distance scaled by the two covalent radii. A contact with under a fifth of the density of the densest one between the same elements is left out, as is one whose line dips twice. Along each pair's straight line the density of all electrons was interpolated, and its least value found. That lies close to the bond critical point of an unbent bond. It is low where closed shells touch, and higher where electrons are shared. Its place divides the distance into two radii.

| Pair | Distance (Å) | In the cell | Least density (e/Å³) | First radius (Å) | Second radius (Å) |
| --- | --- | --- | --- | --- | --- |
| Ga–H1 | 1.580 | 1 | 0.763 | 0.96 | 0.62 |
| Ga–H6 | 1.590 | 1 | 0.746 | 0.97 | 0.62 |
| Ga–H26 | 1.596 | 1 | 0.731 | 0.97 | 0.62 |
| Ga–H2 | 1.596 | 1 | 0.733 | 0.97 | 0.62 |
| Co–H21 | 1.550 | 1 | 0.736 | 0.96 | 0.59 |
| Co–H3 | 1.569 | 1 | 0.697 | 0.97 | 0.60 |
| Co–H25 | 1.571 | 1 | 0.693 | 0.97 | 0.60 |
| Co–H5 | 1.578 | 1 | 0.683 | 0.96 | 0.62 |
| Co–H10 | 1.582 | 1 | 0.673 | 0.97 | 0.62 |
| Co–H4 | 1.582 | 1 | 0.673 | 0.97 | 0.62 |
| Fe–H11 | 1.593 | 1 | 0.685 | 0.99 | 0.61 |
| Fe–H18 | 1.597 | 1 | 0.679 | 0.97 | 0.62 |
| Fe–H17 | 1.611 | 1 | 0.661 | 0.98 | 0.63 |
| Fe–H7 | 1.621 | 1 | 0.646 | 0.99 | 0.63 |
| Fe–H24 | 1.632 | 1 | 0.625 | 1.00 | 0.64 |
| Fe–H19 | 1.666 | 1 | 0.571 | 1.00 | 0.67 |
| Sc–H20 | 1.979 | 1 | 0.383 | 1.17 | 0.81 |
| Sc–H15 | 1.980 | 1 | 0.378 | 1.17 | 0.81 |
| Sc–H22 | 1.999 | 1 | 0.366 | 1.16 | 0.84 |
| Sc–H9 | 2.003 | 1 | 0.359 | 1.16 | 0.84 |
| Sc–H23 | 2.007 | 1 | 0.353 | 1.16 | 0.84 |
| Sc–H16 | 2.029 | 1 | 0.337 | 1.18 | 0.85 |
| Cs1–H18 | 2.804 | 1 | 0.108 | 1.68 | 1.12 |
| Cs9–H17 | 2.818 | 1 | 0.105 | 1.69 | 1.13 |
| Cs11–H12 | 2.864 | 1 | 0.107 | 1.72 | 1.15 |
| Cs2–H17 | 2.871 | 1 | 0.101 | 1.72 | 1.15 |
| Cs5–H11 | 2.885 | 1 | 0.091 | 1.76 | 1.13 |
| Cs1–H4 | 2.894 | 1 | 0.096 | 1.74 | 1.16 |
| Cs10–H27 | 2.908 | 1 | 0.103 | 1.72 | 1.19 |
| Cs12–H22 | 2.908 | 1 | 0.099 | 1.72 | 1.19 |
| Cs11–H20 | 2.917 | 1 | 0.096 | 1.75 | 1.17 |
| Cs14–H27 | 2.917 | 1 | 0.101 | 1.72 | 1.20 |
| Cs12–H28 | 2.926 | 1 | 0.100 | 1.73 | 1.20 |
| Cs2–H13 | 2.931 | 1 | 0.099 | 1.73 | 1.20 |
| Cs1–H10 | 2.933 | 1 | 0.091 | 1.73 | 1.20 |
| Cs8–H15 | 2.933 | 1 | 0.085 | 1.76 | 1.17 |
| Cs15–H21 | 2.934 | 1 | 0.085 | 1.76 | 1.17 |
| Cs13–H18 | 2.937 | 1 | 0.083 | 1.76 | 1.17 |
| Cs7–H11 | 2.944 | 1 | 0.086 | 1.74 | 1.21 |
| Cs8–H21 | 2.949 | 1 | 0.085 | 1.74 | 1.21 |
| Cs2–H12 | 2.959 | 1 | 0.094 | 1.75 | 1.21 |
| Cs10–H18 | 2.969 | 1 | 0.087 | 1.75 | 1.22 |
| Cs3–H22 | 2.977 | 1 | 0.087 | 1.76 | 1.22 |
| Cs6–H21 | 2.978 | 1 | 0.083 | 1.76 | 1.22 |
| Cs11–H28 | 2.980 | 1 | 0.090 | 1.76 | 1.22 |
| Cs6–H9 | 2.982 | 1 | 0.079 | 1.79 | 1.19 |
| Cs14–H11 | 2.986 | 1 | 0.083 | 1.76 | 1.22 |
| Cs5–H23 | 2.989 | 1 | 0.079 | 1.79 | 1.20 |
| Cs2–H19 | 2.990 | 1 | 0.084 | 1.76 | 1.23 |
| Cs14–H17 | 2.992 | 1 | 0.082 | 1.77 | 1.23 |
| Cs6–H4 | 2.993 | 1 | 0.081 | 1.77 | 1.23 |
| Cs13–H21 | 2.994 | 1 | 0.077 | 1.77 | 1.23 |
| Cs4–H20 | 3.003 | 1 | 0.084 | 1.77 | 1.23 |
| Cs3–H8 | 3.004 | 1 | 0.089 | 1.77 | 1.23 |
| Cs1–H25 | 3.006 | 1 | 0.082 | 1.77 | 1.23 |
| Cs16–H27 | 3.007 | 1 | 0.088 | 1.77 | 1.23 |
| Cs2–H3 | 3.008 | 1 | 0.074 | 1.80 | 1.20 |
| Cs10–H7 | 3.008 | 1 | 0.079 | 1.77 | 1.23 |
| Cs4–H8 | 3.013 | 1 | 0.087 | 1.78 | 1.24 |
| Cs7–H13 | 3.027 | 1 | 0.085 | 1.79 | 1.24 |
| Cs1–H13 | 3.033 | 1 | 0.084 | 1.79 | 1.24 |
| Cs10–H12 | 3.035 | 1 | 0.084 | 1.79 | 1.24 |
| Cs1–H16 | 3.038 | 1 | 0.075 | 1.79 | 1.25 |
| Cs3–H26 | 3.044 | 1 | 0.060 | 1.86 | 1.19 |
| Cs9–H5 | 3.047 | 1 | 0.072 | 1.80 | 1.25 |
| Cs13–H27 | 3.047 | 1 | 0.083 | 1.80 | 1.25 |
| Cs2–H7 | 3.048 | 1 | 0.076 | 1.77 | 1.28 |
| Cs9–H27 | 3.053 | 1 | 0.082 | 1.77 | 1.28 |
| Cs14–H24 | 3.054 | 1 | 0.075 | 1.80 | 1.25 |
| Cs9–H10 | 3.055 | 1 | 0.072 | 1.80 | 1.25 |
| Cs11–H9 | 3.056 | 1 | 0.074 | 1.80 | 1.25 |
| Cs15–H17 | 3.059 | 1 | 0.069 | 1.80 | 1.25 |
| Cs15–H28 | 3.061 | 1 | 0.080 | 1.81 | 1.26 |
| Cs16–H4 | 3.061 | 1 | 0.074 | 1.81 | 1.26 |
| Cs3–H14 | 3.062 | 1 | 0.079 | 1.78 | 1.29 |
| Cs8–H25 | 3.067 | 1 | 0.073 | 1.81 | 1.26 |
| Cs6–H5 | 3.070 | 1 | 0.074 | 1.78 | 1.29 |
| Cs14–H28 | 3.070 | 1 | 0.080 | 1.81 | 1.26 |
| Cs10–H25 | 3.078 | 1 | 0.068 | 1.85 | 1.23 |
| Cs8–H27 | 3.082 | 1 | 0.079 | 1.79 | 1.29 |
| Cs15–H13 | 3.084 | 1 | 0.079 | 1.79 | 1.30 |
| Cs12–H12 | 3.086 | 1 | 0.080 | 1.79 | 1.30 |
| Cs5–H14 | 3.091 | 1 | 0.077 | 1.79 | 1.30 |
| Cs14–H23 | 3.094 | 1 | 0.072 | 1.83 | 1.27 |
| Cs6–H14 | 3.096 | 1 | 0.075 | 1.80 | 1.30 |
| Cs5–H8 | 3.102 | 1 | 0.075 | 1.80 | 1.30 |
| Cs7–H20 | 3.105 | 1 | 0.068 | 1.83 | 1.27 |
| Cs8–H3 | 3.108 | 1 | 0.070 | 1.80 | 1.31 |
| Cs5–H28 | 3.113 | 1 | 0.075 | 1.81 | 1.31 |
| Cs13–H22 | 3.129 | 1 | 0.063 | 1.85 | 1.28 |
| Cs7–H18 | 3.131 | 1 | 0.067 | 1.82 | 1.32 |
| Cs16–H12 | 3.134 | 1 | 0.069 | 1.82 | 1.32 |
| Cs10–H19 | 3.135 | 1 | 0.068 | 1.82 | 1.32 |
| Cs3–H9 | 3.136 | 1 | 0.066 | 1.82 | 1.32 |
| Cs8–H13 | 3.138 | 1 | 0.071 | 1.82 | 1.32 |
| Cs12–H23 | 3.138 | 1 | 0.067 | 1.82 | 1.32 |
| Cs16–H10 | 3.141 | 1 | 0.065 | 1.82 | 1.32 |
| Cs7–H14 | 3.143 | 1 | 0.071 | 1.82 | 1.32 |
| Cs16–H13 | 3.143 | 1 | 0.071 | 1.82 | 1.32 |
| Cs8–H24 | 3.153 | 1 | 0.059 | 1.86 | 1.29 |
| Cs6–H28 | 3.158 | 1 | 0.070 | 1.83 | 1.33 |
| Cs7–H24 | 3.159 | 1 | 0.064 | 1.83 | 1.33 |
| Cs9–H8 | 3.160 | 1 | 0.067 | 1.83 | 1.33 |
| Cs7–H15 | 3.166 | 1 | 0.063 | 1.84 | 1.33 |
| Cs16–H5 | 3.169 | 1 | 0.063 | 1.84 | 1.33 |
| Cs11–H10 | 3.177 | 1 | 0.057 | 1.87 | 1.30 |
| Cs10–H8 | 3.188 | 1 | 0.065 | 1.85 | 1.34 |
| Cs16–H7 | 3.188 | 1 | 0.054 | 1.88 | 1.31 |
| Cs4–H2 | 3.196 | 1 | 0.047 | 1.92 | 1.28 |
| Cs4–H25 | 3.201 | 1 | 0.056 | 1.86 | 1.34 |
| Cs11–H1 | 3.202 | 1 | 0.048 | 1.92 | 1.28 |
| Cs12–H6 | 3.213 | 1 | 0.054 | 1.86 | 1.35 |
| Cs13–H14 | 3.215 | 1 | 0.065 | 1.86 | 1.35 |
| Cs14–H15 | 3.219 | 1 | 0.059 | 1.87 | 1.35 |
| Cs4–H16 | 3.243 | 1 | 0.056 | 1.88 | 1.36 |
| Cs12–H16 | 3.244 | 1 | 0.058 | 1.85 | 1.39 |
| Cs4–H14 | 3.246 | 1 | 0.059 | 1.85 | 1.40 |
| Cs6–H6 | 3.247 | 1 | 0.050 | 1.92 | 1.33 |
| Cs5–H26 | 3.253 | 1 | 0.049 | 1.92 | 1.33 |
| Cs15–H5 | 3.253 | 1 | 0.054 | 1.89 | 1.37 |
| Cs8–H8 | 3.260 | 1 | 0.060 | 1.86 | 1.40 |
| Cs7–H23 | 3.280 | 1 | 0.053 | 1.87 | 1.41 |
| Cs13–H4 | 3.280 | 1 | 0.052 | 1.87 | 1.41 |
| Cs6–H2 | 3.313 | 1 | 0.044 | 1.92 | 1.39 |
| Cs10–H16 | 3.314 | 1 | 0.049 | 1.92 | 1.39 |
| Cs9–H26 | 3.321 | 1 | 0.038 | 1.96 | 1.36 |
| Cs2–H2 | 3.341 | 1 | 0.038 | 1.97 | 1.37 |
| Cs16–H6 | 3.402 | 1 | 0.033 | 2.01 | 1.39 |
| Cs10–Cs12 | 3.673 | 1 | 0.062 | 1.84 | 1.84 |
| Cs12–Cs2 | 3.796 | 1 | 0.050 | 1.90 | 1.90 |
| Cs1–Cs3 | 3.806 | 1 | 0.051 | 1.90 | 1.90 |
| Cs14–Cs9 | 3.807 | 1 | 0.045 | 1.90 | 1.90 |
| Cs15–Cs2 | 3.811 | 1 | 0.045 | 1.91 | 1.91 |
| Cs10–Cs13 | 3.817 | 1 | 0.045 | 1.91 | 1.91 |
| Cs1–Cs7 | 3.892 | 1 | 0.039 | 1.95 | 1.95 |
| Cs13–Cs6 | 3.893 | 1 | 0.039 | 1.95 | 1.95 |
| Cs2–Cs9 | 3.895 | 1 | 0.041 | 1.95 | 1.95 |
| Cs1–Cs10 | 3.896 | 1 | 0.039 | 1.95 | 1.95 |
| Cs12–Cs14 | 3.921 | 1 | 0.038 | 1.96 | 1.96 |
| Cs15–Cs6 | 3.928 | 1 | 0.036 | 1.96 | 1.96 |
| Cs11–Cs4 | 3.929 | 1 | 0.039 | 1.96 | 1.96 |
| Cs1–Cs16 | 3.997 | 1 | 0.032 | 2.00 | 2.00 |
| Cs10–Cs4 | 3.998 | 1 | 0.033 | 2.00 | 2.00 |
| Cs1–Cs11 | 4.003 | 1 | 0.033 | 2.00 | 2.00 |
| Cs4–Cs8 | 4.032 | 1 | 0.031 | 2.02 | 2.02 |
| Cs13–Cs8 | 4.036 | 1 | 0.029 | 2.02 | 2.02 |
| Cs5–Cs7 | 4.039 | 1 | 0.030 | 2.02 | 2.02 |
| Cs11–Cs9 | 4.060 | 1 | 0.031 | 2.03 | 2.03 |
| Cs10–Cs16 | 4.077 | 1 | 0.028 | 2.04 | 2.04 |
| Cs12–Cs3 | 4.088 | 1 | 0.028 | 2.04 | 2.04 |
| Cs11–Cs5 | 4.092 | 1 | 0.028 | 2.05 | 2.05 |
| Cs15–Cs8 | 4.097 | 1 | 0.027 | 2.05 | 2.05 |
| Cs10–Cs8 | 4.106 | 1 | 0.028 | 2.05 | 2.05 |
| Cs3–Cs5 | 4.129 | 1 | 0.026 | 2.06 | 2.06 |
| Cs14–Cs15 | 4.138 | 1 | 0.025 | 2.07 | 2.07 |
| Cs14–Cs5 | 4.141 | 1 | 0.026 | 2.07 | 2.07 |
| Cs16–Cs9 | 4.142 | 1 | 0.025 | 2.07 | 2.07 |
| Cs14–Cs8 | 4.144 | 1 | 0.026 | 2.07 | 2.07 |
| Cs13–Cs7 | 4.187 | 1 | 0.024 | 2.09 | 2.09 |
| Cs16–Cs2 | 4.207 | 1 | 0.023 | 2.10 | 2.10 |
| Cs7–Cs8 | 4.256 | 1 | 0.021 | 2.13 | 2.13 |
| Cs3–Cs9 | 4.268 | 1 | 0.021 | 2.13 | 2.13 |
| Cs13–Cs5 | 4.269 | 1 | 0.020 | 2.13 | 2.13 |
| Cs8–Cs9 | 4.307 | 1 | 0.020 | 2.15 | 2.15 |
| Cs3–Cs8 | 4.359 | 1 | 0.019 | 2.18 | 2.18 |
| Cs14–Cs6 | 4.383 | 1 | 0.018 | 2.19 | 2.19 |

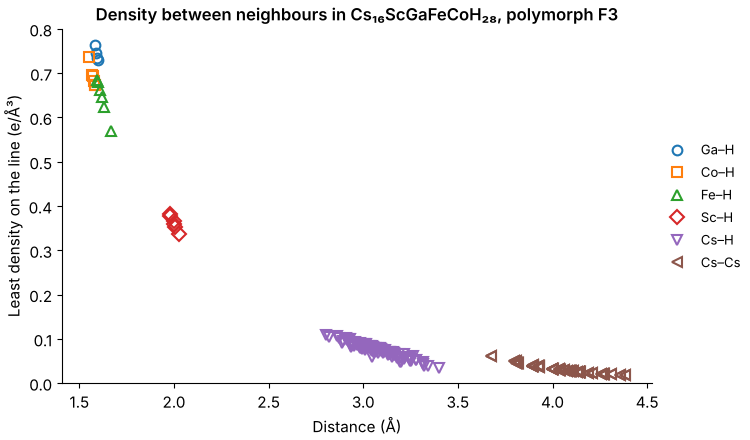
Ordering F3-1 (P1). The least electron density on the straight line between each pair of neighbours, against their distance.

This is the density in e/Å³ along the densest contact of each pair of elements, against the share of the way from the first atom to the second.

| Share | Ga–H, 1.58 Å | Co–H, 1.55 Å | Fe–H, 1.59 Å | Sc–H, 1.98 Å | Cs–H, 2.80 Å | Cs–Cs, 3.67 Å |
| --- | --- | --- | --- | --- | --- | --- |
| 0.15 | 66.7 | 34.6 | 29.8 | 12.6 | 22.8 | 6.91 |
| 0.20 | 39.7 | 23.7 | 20.4 | 7.91 | 6.34 | 2.07 |
| 0.25 | 19.8 | 15.2 | 13.5 | 5.76 | 2.41 | 1.08 |
| 0.30 | 9.34 | 8.59 | 7.78 | 3.63 | 1.36 | 0.583 |
| 0.35 | 4.48 | 4.64 | 4.27 | 2.12 | 0.843 | 0.296 |
| 0.40 | 2.32 | 2.56 | 2.37 | 1.21 | 0.51 | 0.149 |
| 0.45 | 1.38 | 1.53 | 1.42 | 0.72 | 0.302 | 0.0821 |
| 0.50 | 0.977 | 1.04 | 0.959 | 0.488 | 0.185 | 0.0624 |
| 0.55 | 0.811 | 0.816 | 0.756 | 0.397 | 0.127 | 0.0793 |
| 0.60 | 0.764 | 0.741 | 0.688 | 0.384 | 0.108 | 0.143 |
| 0.65 | 0.784 | 0.749 | 0.7 | 0.419 | 0.121 | 0.288 |
| 0.70 | 0.86 | 0.82 | 0.774 | 0.492 | 0.162 | 0.573 |
| 0.75 | 0.982 | 0.945 | 0.901 | 0.613 | 0.237 | 1.07 |
| 0.80 | 1.15 | 1.12 | 1.08 | 0.795 | 0.366 | 2.07 |
| 0.85 | 1.39 | 1.37 | 1.32 | 1.05 | 0.596 | 6.91 |

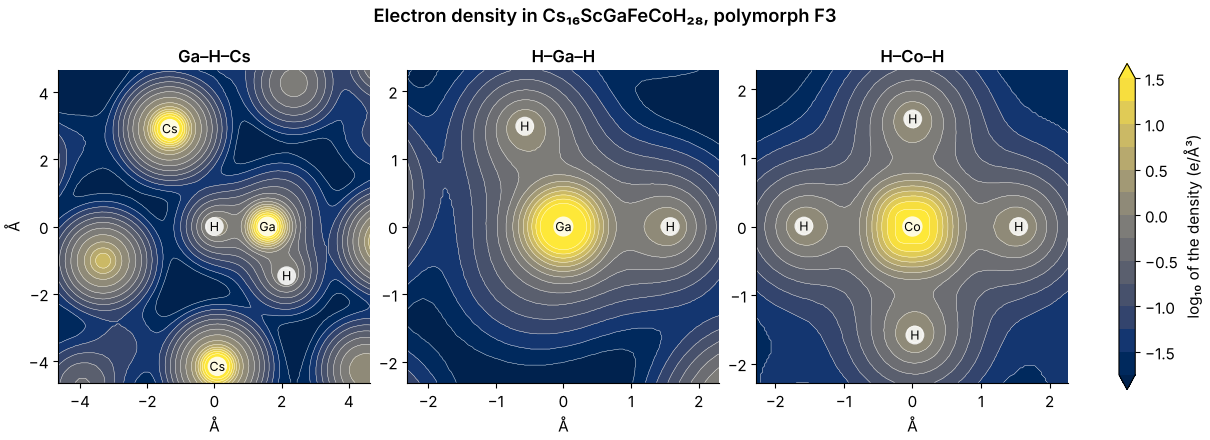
Ordering F3-1 (P1). The density of all electrons in planes through Ga–H–Cs, H–Ga–H and H–Co–H, with contours a quarter of a decade apart. Atoms within 0.35 Å of a plane are labelled.

The electron localisation function, ELF, is near 1 where electrons pair, 0.5 in a uniform gas, and near 0 between closed shells. It was found from the smooth valence orbitals, as the mean of the two spins', on a grid of 64×64×70 points, so it is only qualitative near a nucleus, and means nothing inside the cores. These are its values along the same lines.

| Share | Ga–H | Co–H | Fe–H | Sc–H | Cs–H | Cs–Cs |
| --- | --- | --- | --- | --- | --- | --- |
| 0.25 | 0.02 | 0.57 | 0.61 | 0.88 | 0.87 | 0.91 |
| 0.30 | 0.06 | 0.47 | 0.53 | 0.88 | 0.90 | 0.87 |
| 0.35 | 0.12 | 0.35 | 0.41 | 0.83 | 0.88 | 0.79 |
| 0.40 | 0.18 | 0.23 | 0.28 | 0.68 | 0.82 | 0.47 |
| 0.45 | 0.23 | 0.15 | 0.18 | 0.44 | 0.64 | 0.10 |
| 0.50 | 0.27 | 0.11 | 0.13 | 0.28 | 0.32 | 0.03 |
| 0.55 | 0.35 | 0.15 | 0.16 | 0.28 | 0.12 | 0.08 |
| 0.60 | 0.53 | 0.29 | 0.32 | 0.46 | 0.09 | 0.42 |
| 0.65 | 0.75 | 0.54 | 0.58 | 0.76 | 0.23 | 0.77 |
| 0.70 | 0.91 | 0.79 | 0.81 | 0.94 | 0.64 | 0.87 |
| 0.75 | 0.98 | 0.94 | 0.94 | 0.99 | 0.93 | 0.91 |

| Pair | Mean ELF where the density is least |
| --- | --- |
| Ga–H | 0.56 |
| Co–H | 0.35 |
| Fe–H | 0.37 |
| Sc–H | 0.37 |
| Cs–H | 0.07 |
| Cs–Cs | 0.01 |

Its maxima above 0.6 that lie over 0.45 Å from every nucleus mark bonding pairs, lone pairs, or the closed outer shell of an anion or a cation. One this close to a heavy atom can lie inside its core. In a void with almost no density the function is unreliable. Those over 0.5 Å beyond the nearest atom's covalent radius aren't listed. This is the highest beside each site.

| Nearest site | ELF | Fractional position | Distance (Å) | Next nearest | Its distance (Å) |
| --- | --- | --- | --- | --- | --- |
| Cs1 | 0.92 | 0.203 0.812 0.871 | 0.91 | H25 | 2.34 |
| Cs4 | 0.92 | 0.203 0.266 0.586 | 0.91 | H23 | 2.66 |
| Cs6 | 0.92 | 0.969 0.766 0.443 | 0.96 | H9 | 2.65 |
| Cs2 | 0.92 | 0.797 0.547 0.914 | 0.84 | H7 | 2.33 |
| Cs9 | 0.91 | 0.578 0.297 0.857 | 0.89 | H8 | 2.72 |
| Cs13 | 0.91 | 0.422 0.734 0.243 | 0.91 | H22 | 2.88 |
| Cs7 | 0.91 | 0.219 0.391 0.186 | 0.90 | H15 | 2.53 |
| Cs12 | 0.91 | 0.594 0.875 0.500 | 0.88 | H22 | 2.42 |
| Cs14 | 0.91 | 0.578 0.156 0.257 | 0.89 | H11 | 2.41 |
| Cs8 | 0.91 | 0.172 0.234 0.043 | 0.91 | H15 | 2.41 |
| Cs11 | 0.91 | 0.906 0.984 0.614 | 0.87 | H9 | 2.49 |
| Cs15 | 0.91 | 0.844 0.188 0.214 | 0.90 | H28 | 2.50 |
| Cs16 | 0.91 | 0.875 0.750 0.029 | 0.88 | H13 | 2.55 |
| Cs3 | 0.91 | 0.391 0.562 0.586 | 0.90 | H26 | 2.43 |
| Cs10 | 0.91 | 0.531 0.859 0.900 | 0.86 | H7 | 2.41 |
| Cs5 | 0.91 | 0.453 0.328 0.414 | 0.87 | H23 | 2.34 |
| Sc | 0.89 | 0.281 0.047 0.443 | 0.53 | H23 | 1.48 |
| Fe | 0.69 | 0.516 0.484 0.000 | 0.46 | H19 | 1.42 |

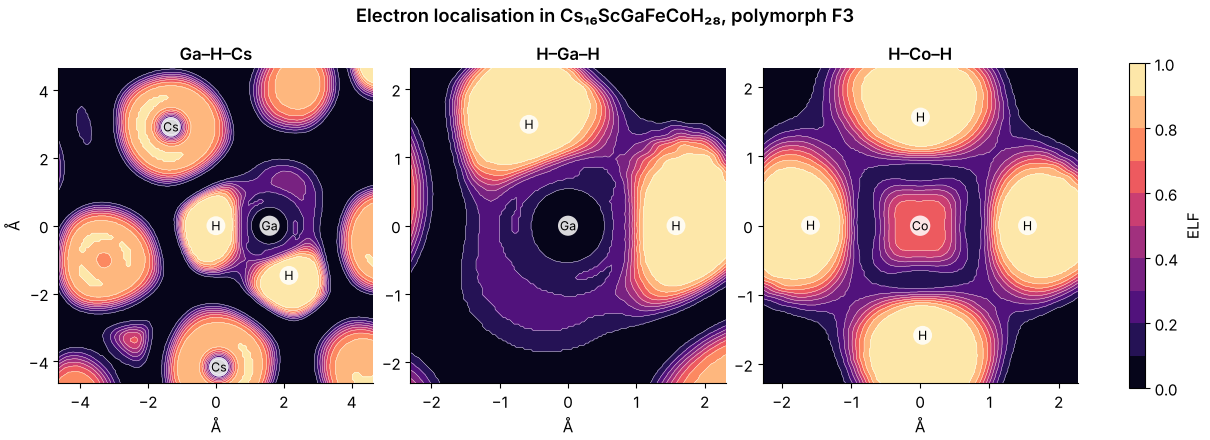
Ordering F3-1 (P1). The electron localisation function of the valence electrons in planes through Ga–H–Cs, H–Ga–H and H–Co–H. Atoms within 0.35 Å of a plane are labelled, and values inside their cores mean nothing. Any specks or ragged edges where the density is low are numerical noise.

VASP averages an electron's electrostatic energy in the smooth density over a small sphere round each nucleus. Between atoms of one element, a lower energy tends to bind the core electrons more tightly. It isn't a core level, which also feels exchange and correlation, and the true shape of the atom's own shells inside its sphere. So calculated core levels can split by more or less. These are VASP's values in eV, with the atoms in order of atomic number.

```
 average (electrostatic) potential at core
       1 -34.1622       2 -34.2033       3 -31.7440       4 -31.7820       5 -31.6961
       6 -34.1439       7 -31.5773       8 -30.6173       9 -31.7186      10 -31.6831
      11 -31.7953      12 -30.6131      13 -30.6437      14 -30.6402      15 -31.5697
      16 -31.7035      17 -31.7249      18 -31.7301      19 -31.5712      20 -31.6116
      21 -31.8519      22 -31.6401      23 -31.7205      24 -31.6168      25 -31.7695
      26 -34.2386      27 -30.5370      28 -30.7587      29-105.7747      30 -92.0761
      31 -92.2583      32-119.3337      33 -76.6361      34 -76.7702      35 -77.1915
      36 -77.0467      37 -77.0617      38 -76.8509      39 -76.6319      40 -76.6140
      41 -76.6838      42 -76.5263      43 -77.0303      44 -77.2014      45 -76.6704
      46 -76.4993      47 -76.7377      48 -76.6916
```

| Site | Energy at the core (eV) | Below the element's mean (eV) | Madelung potential of the Bader charges (V) | Of the nominal charges (V) |
| --- | --- | --- | --- | --- |
| Cs1 | -76.636 | -0.17 | -6.16 | -8.26 |
| Cs2 | -76.770 | -0.03 | -5.91 | -8.20 |
| Cs3 | -77.192 | +0.39 | -5.43 | -7.45 |
| Cs4 | -77.047 | +0.24 | -5.62 | -7.59 |
| Cs5 | -77.062 | +0.26 | -5.82 | -8.13 |
| Cs6 | -76.851 | +0.05 | -6.00 | -8.14 |
| Cs7 | -76.632 | -0.17 | -6.37 | -8.81 |
| Cs8 | -76.614 | -0.19 | -6.37 | -9.01 |
| Cs9 | -76.684 | -0.12 | -6.21 | -8.37 |
| Cs10 | -76.526 | -0.28 | -6.38 | -8.94 |
| Cs11 | -77.030 | +0.23 | -5.58 | -7.65 |
| Cs12 | -77.201 | +0.40 | -5.32 | -7.15 |
| Cs13 | -76.670 | -0.13 | -6.57 | -8.98 |
| Cs14 | -76.499 | -0.30 | -6.55 | -9.26 |
| Cs15 | -76.738 | -0.07 | -6.53 | -8.95 |
| Cs16 | -76.692 | -0.11 | -6.35 | -8.72 |
| Sc | -105.775 | 0.00 | -19.03 | -29.42 |
| Ga | -119.334 | 0.00 | -11.24 | -30.33 |
| Fe | -92.076 | 0.00 | -15.43 | -38.79 |
| Co | -92.258 | 0.00 | -13.29 | -40.02 |
| H1 | -34.162 | +2.34 | +5.85 | +15.93 |
| H2 | -34.203 | +2.38 | +6.62 | +16.58 |
| H3 | -31.744 | -0.08 | +1.76 | +11.79 |
| H4 | -31.782 | -0.04 | +1.93 | +11.73 |
| H5 | -31.696 | -0.13 | +1.59 | +11.36 |
| H6 | -34.144 | +2.32 | +6.04 | +15.96 |
| H7 | -31.577 | -0.25 | +2.56 | +10.93 |
| H8 | -30.617 | -1.21 | +6.27 | +7.68 |
| H9 | -31.719 | -0.11 | +7.59 | +11.16 |
| H10 | -31.683 | -0.14 | +2.18 | +12.12 |
| H11 | -31.795 | -0.03 | +2.63 | +11.28 |
| H12 | -30.613 | -1.21 | +5.99 | +7.50 |
| H13 | -30.644 | -1.18 | +6.18 | +7.71 |
| H14 | -30.640 | -1.18 | +6.07 | +7.49 |
| H15 | -31.570 | -0.25 | +7.00 | +10.36 |
| H16 | -31.703 | -0.12 | +7.62 | +11.33 |
| H17 | -31.725 | -0.10 | +2.97 | +11.66 |
| H18 | -31.730 | -0.09 | +2.83 | +11.65 |
| H19 | -31.571 | -0.25 | +3.39 | +11.64 |
| H20 | -31.612 | -0.21 | +7.60 | +11.25 |
| H21 | -31.852 | +0.03 | +1.51 | +11.58 |
| H22 | -31.640 | -0.18 | +7.62 | +11.31 |
| H23 | -31.721 | -0.10 | +7.33 | +10.81 |
| H24 | -31.617 | -0.21 | +2.95 | +11.23 |
| H25 | -31.770 | -0.05 | +1.79 | +11.77 |
| H26 | -34.239 | +2.41 | +6.63 | +16.56 |
| H27 | -30.537 | -1.29 | +5.80 | +7.18 |
| H28 | -30.759 | -1.07 | +6.34 | +7.84 |

The Madelung potentials are Ewald sums over point charges at the other nuclei. A higher one binds electrons more tightly, but it leaves out the atom's own charge and the shapes of its neighbours, so it need not follow small shifts. Their energy, E = ½ Σ qV, is -2.31 eV per atom with the Bader charges and -9.01 with the nominal ones.

### Ordering F3-2 (P1)

The cell has 48 atoms, and these vectors in Å, which fix the axes x, y and z and all fractional coordinates: a₁ = (10.2626, -0.0038, -0.0177); a₂ = (3.4317, 9.7353, -0.0060); a₃ = (1.8449, 4.7736, 10.5018). The density is that of r²SCAN+rVV10 in VASP at 600 eV, on a 2×2×2 mesh of k-points, and is tabulated on a grid of 180×180×200 points. A Hubbard U − J of 1.5 eV on the d shell of Fe is added, as calculated in VASP for this composition, chosen within the range tried to match HSE06's moment, and the structure is kept as it was relaxed, without a U and with the relaxation's own spins. The spins are parallel, as in the relaxation, which need not be the lowest order.

```
       N       E                     dE             d eps       ncg     rms          rms(c)
DAV:   1     0.304867977499E+04    0.30487E+04   -0.87843E+04  5536   0.158E+03
DAV:   2     0.169288937335E+03   -0.28794E+04   -0.26952E+04  8304   0.695E+02
DAV:   3    -0.549516923626E+03   -0.71881E+03   -0.68694E+03 10104   0.391E+02
DAV:   4    -0.656208076295E+03   -0.10669E+03   -0.10509E+03 10224   0.175E+02
DAV:   5    -0.667311238130E+03   -0.11103E+02   -0.10970E+02 10184   0.644E+01
DAV:   6    -0.668784487748E+03   -0.14732E+01   -0.14505E+01 10160   0.229E+01    0.460E+01
DAV:   7    -0.596262260730E+03    0.72522E+02   -0.12141E+02  9096   0.113E+02    0.280E+01
DAV:   8    -0.589828559889E+03    0.64337E+01   -0.18193E+01 10144   0.615E+01    0.229E+01
DAV:   9    -0.581476961522E+03    0.83516E+01   -0.36048E+01  9064   0.279E+01    0.259E+01
DAV:  10    -0.581240442700E+03    0.23652E+00   -0.19000E+01  9544   0.174E+01    0.137E+01
DAV:  11    -0.581312061313E+03   -0.71619E-01   -0.28995E+00  9728   0.146E+01    0.968E+00
DAV:  12    -0.581467750234E+03   -0.15569E+00   -0.67422E-01  9448   0.797E+00    0.634E+00
DAV:  13    -0.581406589487E+03    0.61161E-01   -0.46291E-01  9064   0.417E+00    0.225E+00
DAV:  14    -0.581387055565E+03    0.19534E-01   -0.19287E-01  9768   0.331E+00    0.102E+00
DAV:  15    -0.581389414116E+03   -0.23586E-02   -0.41956E-02 10032   0.972E-01    0.931E-01
DAV:  16    -0.581389641250E+03   -0.22713E-03   -0.71339E-03 10048   0.498E-01    0.989E-01
DAV:  17    -0.581390763102E+03   -0.11219E-02   -0.25099E-03  9960   0.272E-01    0.127E+00
DAV:  18    -0.581386351797E+03    0.44113E-02   -0.21337E-02  7960   0.975E-01    0.219E-01
DAV:  19    -0.581386814146E+03   -0.46235E-03   -0.67032E-03  9520   0.331E-01    0.238E-01
DAV:  20    -0.581386892006E+03   -0.77860E-04   -0.83264E-04  9544   0.163E-01    0.269E-01
DAV:  21    -0.581387020262E+03   -0.12826E-03   -0.76256E-04  9232   0.196E-01    0.192E-01
DAV:  22    -0.581387187604E+03   -0.16734E-03   -0.16380E-03  8920   0.299E-01    0.758E-02
DAV:  23    -0.581387412582E+03   -0.22498E-03   -0.90943E-04  9128   0.171E-01    0.749E-02
DAV:  24    -0.581387530975E+03   -0.11839E-03   -0.20810E-04  6488   0.953E-02    0.679E-02
DAV:  25    -0.581387914190E+03   -0.38321E-03   -0.20345E-03  7320   0.301E-01    0.550E-02
DAV:  26    -0.581388056918E+03   -0.14273E-03   -0.44493E-04  6648   0.120E-01    0.518E-02
DAV:  27    -0.581388130477E+03   -0.73559E-04   -0.14793E-04  5792   0.956E-02    0.451E-02
DAV:  28    -0.581388453707E+03   -0.32323E-03   -0.41283E-03  7064   0.413E-01    0.500E-02
DAV:  29    -0.581388620544E+03   -0.16684E-03   -0.10489E-03  7072   0.177E-01    0.361E-02
DAV:  30    -0.581388676183E+03   -0.55639E-04   -0.24593E-04  6032   0.979E-02    0.275E-02
DAV:  31    -0.581388743634E+03   -0.67451E-04   -0.14370E-03  6768   0.245E-01    0.207E-02
DAV:  32    -0.581388791687E+03   -0.48052E-04   -0.68879E-04  6496   0.162E-01    0.174E-02
DAV:  33    -0.581388811390E+03   -0.19704E-04   -0.65592E-05  5816   0.505E-02    0.126E-02
DAV:  34    -0.581388817537E+03   -0.61467E-05   -0.14906E-04  5720   0.912E-02    0.952E-03
DAV:  35    -0.581388820280E+03   -0.27434E-05   -0.51929E-05  5216   0.628E-02
   1 F= -.58138882E+03 E0= -.58138882E+03  d E =-.997752E-45  mag=     0.9996
```

This is critic2's table, with the atoms in order of atomic number. Volumes are in bohr³, each of 0.14818 Å³. The last column has the valence electrons in each basin, and the columns cp, ncp and mult, which label the sites, aren't used. Nor are Pop and Lap, the sums of the whole density and its Laplacian, which the cusps spoil.

```
* Integrated atomic properties
# Integrable properties 1 to 4
# Id   cp   ncp   Name  Z   mult     Volume            Pop             Lap          electrons
  1    1    1      H    1   --   9.52096690E+01  1.43325002E+00  7.80536856E-01  1.43262380E+00
  2    2    2      H    1   --   9.74152353E+01  1.46867435E+00  2.42034759E+00  1.46808294E+00
  3    3    3      H    1   --   7.76953295E+01  1.50506867E+00 -9.57569990E-01  1.50507469E+00
  4    4    4      H    1   --   7.24850544E+01  1.51375022E+00  8.19157361E-02  1.51375435E+00
  5    5    5      H    1   --   7.34492610E+01  1.50878084E+00 -2.04956274E+00  1.50875321E+00
  6    6    6      H    1   --   9.38477325E+01  1.44559141E+00 -1.25400206E-01  1.44498519E+00
  7    7    7      H    1   --   8.25942206E+01  1.45559626E+00  2.91369222E-01  1.45559210E+00
  8    8    8      H    1   --   1.23722198E+02  1.74761370E+00  8.84304778E-01  1.74759510E+00
  9    9    9      H    1   --   1.17514334E+02  1.70288743E+00 -2.27596577E-01  1.70286863E+00
  10   10   10     H    1   --   7.47617418E+01  1.52767294E+00 -2.79569015E-01  1.52763010E+00
  11   11   11     H    1   --   6.82147067E+01  1.43198073E+00  9.53396845E-04  1.43196666E+00
  12   12   12     H    1   --   1.34139566E+02  1.74309414E+00  2.40321420E+00  1.74309007E+00
  13   13   13     H    1   --   1.14463065E+02  1.73966450E+00  4.08904633E-02  1.73965960E+00
  14   14   14     H    1   --   1.27731365E+02  1.74745266E+00 -6.88077855E-01  1.74742742E+00
  15   15   15     H    1   --   9.86483006E+01  1.68993396E+00  3.00657142E-01  1.68991593E+00
  16   16   16     H    1   --   9.80824499E+01  1.69878144E+00  5.93278229E-01  1.69876478E+00
  17   17   17     H    1   --   5.77421933E+01  1.44975174E+00  4.81912938E-01  1.44973358E+00
  18   18   18     H    1   --   5.82791873E+01  1.44579744E+00  6.63461796E-02  1.44578345E+00
  19   19   19     H    1   --   8.19378484E+01  1.48972881E+00  2.24983378E+00  1.48971976E+00
  20   20   20     H    1   --   9.47929817E+01  1.69358816E+00  6.73880012E-01  1.69356560E+00
  21   21   21     H    1   --   6.45236730E+01  1.48954592E+00  2.50051856E-01  1.48950807E+00
  22   22   22     H    1   --   9.71538688E+01  1.69821753E+00 -5.35068930E-01  1.69819628E+00
  23   23   23     H    1   --   9.45885475E+01  1.69142561E+00  3.07431614E-01  1.69140739E+00
  24   24   24     H    1   --   7.62509590E+01  1.47310904E+00  4.62410799E-01  1.47310078E+00
  25   25   25     H    1   --   6.96905588E+01  1.49935883E+00  1.04933276E+00  1.49932714E+00
  26   26   26     H    1   --   8.72714927E+01  1.47128715E+00 -1.72923698E+00  1.47068295E+00
  27   27   27     H    1   --   1.05134095E+02  1.72977187E+00 -4.42323708E-01  1.72975166E+00
  28   28   28     H    1   --   1.10995915E+02  1.73730356E+00  3.82819793E-02  1.73727481E+00
  29   29   29     Sc   21  --   7.57058153E+01  1.87772247E+01 -2.54620544E-01  9.14538825E+00
  30   30   30     Fe   26  --   8.13266991E+01  2.62759811E+01  8.10246569E-01  1.52734827E+01
  31   31   31     Co   27  --   8.36621673E+01  2.59379865E+01  2.43209261E-03  1.65628844E+01
  32   32   32     Ga   31  --   1.25937663E+02  2.89743337E+01 -8.28202755E-02  1.20372351E+01
  33   33   33     Cs   55  --   2.52147018E+02  5.26036974E+01 -1.77600806E+00  8.24572694E+00
  34   34   34     Cs   55  --   2.72313287E+02  5.25861131E+01 -1.59415894E+00  8.25317842E+00
  35   35   35     Cs   55  --   2.75152458E+02  5.26436153E+01 -5.37441366E-01  8.22949871E+00
  36   36   36     Cs   55  --   2.70776794E+02  5.25538905E+01 -1.32379531E+00  8.22526070E+00
  37   37   37     Cs   55  --   2.67128901E+02  5.76673183E+01  7.62985846E-01  8.22903469E+00
  38   38   38     Cs   55  --   2.68884887E+02  5.25756167E+01 -4.59720003E-02  8.23071354E+00
  39   39   39     Cs   55  --   2.58365373E+02  5.26946409E+01 -3.19251685E-01  8.23443863E+00
  40   40   40     Cs   55  --   2.55667468E+02  5.26795203E+01 -8.08483488E-01  8.24478421E+00
  41   41   41     Cs   55  --   2.57449036E+02  5.27095342E+01 -3.97550157E+00  8.23141585E+00
  42   42   42     Cs   55  --   2.40331803E+02  5.34925226E+01 -1.05501037E+00  8.25046650E+00
  43   43   43     Cs   55  --   2.64487701E+02  5.27674099E+01 -7.68450082E-01  8.23367275E+00
  44   44   44     Cs   55  --   2.48134500E+02  5.25274101E+01  1.93335389E+00  8.23939479E+00
  45   45   45     Cs   55  --   2.63499715E+02  5.25024339E+01  5.99570588E-01  8.21654236E+00
  46   46   46     Cs   55  --   2.42617864E+02  5.24920622E+01 -4.71419198E-01  8.24592458E+00
  47   47   47     Cs   55  --   2.60361345E+02  5.27900302E+01  1.24443392E+00  8.21562553E+00
  48   48   48     Cs   55  --   2.71348461E+02  5.26306151E+01  1.31736644E+00  8.22949560E+00
------------------------------------------------------------------------------------------------
  Sum                            7.08363450E+03  9.92110636E+02 -3.89159815E-11  2.29000000E+02
```

critic2 took 28.9 s, reading the grids included, with 16 threads (AMD EPYC).

The basins hold 229.000 of the cell's 229 valence electrons, and fill 1049.69 of its 1049.69 Å³. An atom's charge is the valence count that the calculation gives it, less the electrons N in its basin. Its radius is that of a sphere of the basin's volume.

The moments are sums of VASP's spin density in soft-edged spheres round the atoms, as large as can be without overlapping (radii Fe 0.73 Å). They miss the spin between the spheres, so they can lie below VASP's projected moments.

| Site | Atoms | Fractional position | Valence | N | Charge (e) | Volume (Å³) | Radius (Å) | Moment in a sphere (μB) |
| --- | --- | --- | --- | --- | --- | --- | --- | --- |
| Cs1 | 1 | 0.157 0.741 0.883 | 9 | 8.246 | +0.754 | 37.36 | 2.07 | 0.00 |
| Cs2 | 1 | 0.824 0.519 0.856 | 9 | 8.253 | +0.747 | 40.35 | 2.13 | 0.00 |
| Cs3 | 1 | 0.338 0.591 0.642 | 9 | 8.229 | +0.771 | 40.77 | 2.14 | 0.00 |
| Cs4 | 1 | 0.149 0.253 0.652 | 9 | 8.225 | +0.775 | 40.13 | 2.12 | 0.00 |
| Cs5 | 1 | 0.523 0.332 0.446 | 9 | 8.229 | +0.771 | 39.58 | 2.11 | 0.00 |
| Cs6 | 1 | 0.970 0.814 0.354 | 9 | 8.231 | +0.769 | 39.84 | 2.12 | 0.00 |
| Cs7 | 1 | 0.199 0.447 0.231 | 9 | 8.234 | +0.766 | 38.29 | 2.09 | 0.00 |
| Cs8 | 1 | 0.239 0.237 0.983 | 9 | 8.245 | +0.755 | 37.89 | 2.08 | 0.00 |
| Cs9 | 1 | 0.653 0.228 0.874 | 9 | 8.231 | +0.769 | 38.15 | 2.09 | 0.00 |
| Cs10 | 1 | 0.454 0.906 0.861 | 9 | 8.251 | +0.749 | 35.61 | 2.04 | 0.00 |
| Cs11 | 1 | 0.886 0.067 0.625 | 9 | 8.234 | +0.766 | 39.19 | 2.11 | 0.00 |
| Cs12 | 1 | 0.603 0.832 0.583 | 9 | 8.239 | +0.761 | 36.77 | 2.06 | 0.00 |
| Cs13 | 1 | 0.341 0.789 0.207 | 9 | 8.216 | +0.784 | 39.05 | 2.10 | 0.00 |
| Cs14 | 1 | 0.559 0.104 0.223 | 9 | 8.246 | +0.754 | 35.95 | 2.05 | 0.00 |
| Cs15 | 1 | 0.882 0.258 0.205 | 9 | 8.216 | +0.784 | 38.58 | 2.10 | 0.00 |
| Cs16 | 1 | 0.793 0.760 0.072 | 9 | 8.229 | +0.771 | 40.21 | 2.13 | 0.00 |
| Sc | 1 | 0.243 0.021 0.447 | 11 | 9.145 | +1.855 | 11.22 | 1.39 | 0.00 |
| Ga | 1 | 0.763 0.528 0.483 | 13 | 12.037 | +0.963 | 18.66 | 1.65 | 0.00 |
| Fe | 1 | 0.006 0.018 0.009 | 16 | 15.274 | +0.726 | 12.05 | 1.42 | +0.91 |
| Co | 1 | 0.510 0.503 0.031 | 17 | 16.563 | +0.437 | 12.40 | 1.44 | 0.00 |
| H1 | 1 | 0.824 0.409 0.423 | 1 | 1.433 | -0.433 | 14.11 | 1.50 | 0.00 |
| H2 | 1 | 0.875 0.529 0.563 | 1 | 1.468 | -0.468 | 14.44 | 1.51 | 0.00 |
| H3 | 1 | 0.978 0.198 0.931 | 1 | 1.505 | -0.505 | 11.51 | 1.40 | -0.02 |
| H4 | 1 | 0.048 0.834 0.090 | 1 | 1.514 | -0.514 | 10.74 | 1.37 | -0.01 |
| H5 | 1 | 0.863 0.027 0.092 | 1 | 1.509 | -0.509 | 10.88 | 1.37 | -0.01 |
| H6 | 1 | 0.707 0.693 0.375 | 1 | 1.445 | -0.445 | 13.91 | 1.49 | 0.00 |
| H7 | 1 | 0.605 0.587 0.043 | 1 | 1.456 | -0.456 | 12.24 | 1.43 | 0.00 |
| H8 | 1 | 0.415 0.259 0.721 | 1 | 1.748 | -0.748 | 18.33 | 1.64 | 0.00 |
| H9 | 1 | 0.115 0.894 0.501 | 1 | 1.703 | -0.703 | 17.41 | 1.61 | 0.00 |
| H10 | 1 | 0.943 0.000 0.899 | 1 | 1.528 | -0.528 | 11.08 | 1.38 | -0.01 |
| H11 | 1 | 0.501 0.423 0.177 | 1 | 1.432 | -0.432 | 10.11 | 1.34 | 0.00 |
| H12 | 1 | 0.754 0.844 0.784 | 1 | 1.743 | -0.743 | 19.88 | 1.68 | 0.00 |
| H13 | 1 | 0.017 0.500 0.026 | 1 | 1.740 | -0.740 | 16.96 | 1.59 | 0.00 |
| H14 | 1 | 0.231 0.542 0.442 | 1 | 1.747 | -0.747 | 18.93 | 1.65 | 0.00 |
| H15 | 1 | 0.242 0.118 0.259 | 1 | 1.690 | -0.690 | 14.62 | 1.52 | 0.00 |
| H16 | 1 | 0.277 0.930 0.636 | 1 | 1.699 | -0.699 | 14.53 | 1.51 | 0.00 |
| H17 | 1 | 0.641 0.370 0.034 | 1 | 1.450 | -0.450 | 8.56 | 1.27 | 0.00 |
| H18 | 1 | 0.382 0.632 0.039 | 1 | 1.446 | -0.446 | 8.64 | 1.27 | 0.00 |
| H19 | 1 | 0.516 0.586 0.877 | 1 | 1.490 | -0.490 | 12.14 | 1.43 | 0.00 |
| H20 | 1 | 0.084 0.197 0.440 | 1 | 1.694 | -0.694 | 14.05 | 1.50 | 0.00 |
| H21 | 1 | 0.069 0.033 0.119 | 1 | 1.490 | -0.490 | 9.56 | 1.32 | -0.01 |
| H22 | 1 | 0.398 0.853 0.427 | 1 | 1.698 | -0.698 | 14.40 | 1.51 | 0.00 |
| H23 | 1 | 0.370 0.131 0.450 | 1 | 1.691 | -0.691 | 14.02 | 1.50 | 0.00 |
| H24 | 1 | 0.413 0.417 0.020 | 1 | 1.473 | -0.473 | 11.30 | 1.39 | 0.00 |
| H25 | 1 | 0.153 0.005 0.933 | 1 | 1.499 | -0.499 | 10.33 | 1.35 | -0.01 |
| H26 | 1 | 0.640 0.485 0.579 | 1 | 1.471 | -0.471 | 12.93 | 1.46 | 0.00 |
| H27 | 1 | 0.517 0.990 0.048 | 1 | 1.730 | -0.730 | 15.58 | 1.55 | 0.00 |
| H28 | 1 | 0.743 0.055 0.428 | 1 | 1.737 | -0.737 | 16.45 | 1.58 | 0.00 |

For an error bar the charges were found again in r²SCAN+U with lighter settings: 500 eV, a 1×1×1 mesh, a grid of 144×144×162 points and no rVV10.

```
* Integrated atomic properties
# Integrable properties 1 to 4
# Id   cp   ncp   Name  Z   mult     Volume            Pop             Lap          electrons
  1    1    1      H    1   --   9.50450793E+01  1.42943611E+00 -2.20761244E+00  1.42879331E+00
  2    2    2      H    1   --   9.73031114E+01  1.46495652E+00  5.23806546E+00  1.46428792E+00
  3    3    3      H    1   --   7.76142313E+01  1.50271552E+00  2.06272900E+00  1.50288892E+00
  4    4    4      H    1   --   7.25062518E+01  1.51152072E+00 -6.45798107E-01  1.51163945E+00
  5    5    5      H    1   --   7.34242028E+01  1.50582445E+00 -3.12000036E-02  1.50579475E+00
  6    6    6      H    1   --   9.37666801E+01  1.44198830E+00  5.93942699E-01  1.44138383E+00
  7    7    7      H    1   --   8.24221995E+01  1.45366521E+00  7.99380803E-01  1.45366058E+00
  8    8    8      H    1   --   1.23753923E+02  1.74935775E+00  1.34598389E+00  1.74929254E+00
  9    9    9      H    1   --   1.17212914E+02  1.70310927E+00  5.47488577E-02  1.70291051E+00
  10   10   10     H    1   --   7.46835179E+01  1.52836416E+00  1.01538850E+00  1.52839888E+00
  11   11   11     H    1   --   6.81319520E+01  1.43040787E+00 -9.98404539E-01  1.43039192E+00
  12   12   12     H    1   --   1.33914640E+02  1.74049055E+00 -5.13790807E-01  1.74044881E+00
  13   13   13     H    1   --   1.14438594E+02  1.74419328E+00 -3.19968347E-01  1.74422489E+00
  14   14   14     H    1   --   1.27887582E+02  1.75227511E+00 -1.77577064E+00  1.75213702E+00
  15   15   15     H    1   --   9.86806636E+01  1.68977385E+00  7.32663018E-01  1.68962492E+00
  16   16   16     H    1   --   9.81696162E+01  1.70034798E+00 -4.65080116E+00  1.70014236E+00
  17   17   17     H    1   --   5.76235440E+01  1.44823010E+00  6.38473094E-01  1.44822859E+00
  18   18   18     H    1   --   5.81619105E+01  1.44451129E+00  3.57180135E-01  1.44448996E+00
  19   19   19     H    1   --   8.20453508E+01  1.48846764E+00  4.51336487E-01  1.48846105E+00
  20   20   20     H    1   --   9.47456570E+01  1.69486624E+00  1.02352183E+00  1.69466631E+00
  21   21   21     H    1   --   6.45022300E+01  1.48948844E+00 -1.10234894E-01  1.48947545E+00
  22   22   22     H    1   --   9.70113274E+01  1.69882743E+00 -1.01513282E+00  1.69862706E+00
  23   23   23     H    1   --   9.46345336E+01  1.69321481E+00 -1.95732948E-01  1.69306080E+00
  24   24   24     H    1   --   7.61943920E+01  1.47160100E+00 -4.48454981E-02  1.47158406E+00
  25   25   25     H    1   --   6.95414449E+01  1.49593226E+00 -4.57322583E+00  1.49589228E+00
  26   26   26     H    1   --   8.70014362E+01  1.46746104E+00  3.87287355E+00  1.46683744E+00
  27   27   27     H    1   --   1.05174481E+02  1.73366789E+00 -8.13476118E-01  1.73365149E+00
  28   28   28     H    1   --   1.11065157E+02  1.74060496E+00  8.89806508E-02  1.74046879E+00
  29   29   29     Sc   21  --   7.60688562E+01  1.91788328E+01 -3.45086666E-01  9.14821853E+00
  30   30   30     Fe   26  --   8.17857718E+01  2.45264590E+01  1.52750697E-01  1.52877795E+01
  31   31   31     Co   27  --   8.39871760E+01  2.54977857E+01 -3.09046685E-01  1.65788030E+01
  32   32   32     Ga   31  --   1.26690649E+02  3.60266323E+01  6.14832805E-01  1.20536059E+01
  33   33   33     Cs   55  --   2.52089985E+02  5.24296794E+01  4.01357162E+00  8.24309738E+00
  34   34   34     Cs   55  --   2.72417927E+02  5.20925183E+01 -3.78113995E+00  8.25169559E+00
  35   35   35     Cs   55  --   2.75375283E+02  5.48862003E+01  4.60517618E+00  8.22704375E+00
  36   36   36     Cs   55  --   2.70579037E+02  5.18319493E+01 -2.01185598E+00  8.22179144E+00
  37   37   37     Cs   55  --   2.67179690E+02  5.40141263E+01  2.89255855E+00  8.22626381E+00
  38   38   38     Cs   55  --   2.68868509E+02  5.19608765E+01 -3.25759474E-01  8.22807099E+00
  39   39   39     Cs   55  --   2.58378516E+02  5.19700038E+01  5.77960682E-01  8.23287032E+00
  40   40   40     Cs   55  --   2.55336158E+02  5.22725094E+01  1.44399346E+00  8.24008825E+00
  41   41   41     Cs   55  --   2.57309932E+02  5.25894273E+01  9.66896236E-01  8.22870207E+00
  42   42   42     Cs   55  --   2.40380030E+02  5.18690289E+01 -6.88603603E-01  8.25077972E+00
  43   43   43     Cs   55  --   2.64904468E+02  5.22838986E+01 -3.50333772E-01  8.23330078E+00
  44   44   44     Cs   55  --   2.48051395E+02  5.24566816E+01 -3.66392057E+00  8.23664398E+00
  45   45   45     Cs   55  --   2.63630780E+02  5.24635678E+01  5.61736938E-01  8.21511801E+00
  46   46   46     Cs   55  --   2.42564036E+02  5.27470763E+01 -7.54270598E-01  8.24525801E+00
  47   47   47     Cs   55  --   2.60329587E+02  5.31275603E+01 -4.61623350E+00  8.21405079E+00
  48   48   48     Cs   55  --   2.71050093E+02  5.25390211E+01  6.37499795E-01  8.22535997E+00
------------------------------------------------------------------------------------------------
  Sum                            7.08363450E+03  9.90979135E+02 -6.29674091E-12  2.29000006E+02
```

critic2 took 11.1 s, reading the grids included, with 16 threads (AMD EPYC).

Then they were found with those settings in the hybrid HSE06, with no U.

```
       N       E                     dE             d eps       ncg     rms          rms(c)
DAV:   1    -0.195535937430E+03   -0.19554E+03   -0.56671E+00  1008   0.123E+01    0.364E+01
DAV:   2    -0.195604584225E+03   -0.68647E-01   -0.39756E-01  1248   0.407E+00    0.406E+01
DAV:   3    -0.195602851389E+03    0.17328E-02   -0.28205E-02  1056   0.929E-01    0.317E+01
DAV:   4    -0.195601375067E+03    0.14763E-02   -0.11008E-02  1104   0.600E-01    0.250E+01
DAV:   5    -0.195601317819E+03    0.57248E-04   -0.36111E-03   736   0.351E-01    0.190E+01
DAV:   6    -0.195601467109E+03   -0.14929E-03   -0.14301E-03   688   0.360E-01    0.144E+01
DAV:   7    -0.195601651150E+03   -0.18404E-03   -0.11673E-03   624   0.292E-01    0.109E+01
DAV:   8    -0.195601794727E+03   -0.14358E-03   -0.56803E-04   416   0.328E-01    0.828E+00
DAV:   9    -0.195601929373E+03   -0.13465E-03   -0.84608E-04   448   0.267E-01    0.627E+00
DAV:  10    -0.195602053081E+03   -0.12371E-03   -0.72088E-04   448   0.300E-01    0.478E+00
DAV:  11    -0.195602190355E+03   -0.13727E-03   -0.94692E-04   544   0.236E-01    0.363E+00
DAV:  12    -0.195602283633E+03   -0.93278E-04   -0.36870E-04   416   0.271E-01    0.280E+00
DAV:  13    -0.195602343670E+03   -0.60037E-04   -0.31480E-04   416   0.210E-01    0.214E+00
DAV:  14    -0.195602391199E+03   -0.47529E-04   -0.29025E-04   416   0.221E-01
   1 F= -.19560239E+03 E0= -.19560239E+03  d E =-.100370E-20  mag=     1.0000
```

```
* Integrated atomic properties
# Integrable properties 1 to 4
# Id   cp   ncp   Name  Z   mult     Volume            Pop             Lap          electrons
  1    1    1      H    1   --   9.59528489E+01  1.43674866E+00 -2.11278514E+00  1.43648646E+00
  2    2    2      H    1   --   9.80586260E+01  1.47178566E+00  5.31363481E+00  1.47152188E+00
  3    3    3      H    1   --   7.74124226E+01  1.49447716E+00  1.77966150E+00  1.49434819E+00
  4    4    4      H    1   --   7.23967701E+01  1.50413579E+00 -5.30152382E-01  1.50396563E+00
  5    5    5      H    1   --   7.32803748E+01  1.49782591E+00 -9.10754458E-02  1.49765676E+00
  6    6    6      H    1   --   9.46439143E+01  1.44931501E+00  4.91526109E-01  1.44902555E+00
  7    7    7      H    1   --   8.24832225E+01  1.45295470E+00  7.82387279E-01  1.45277741E+00
  8    8    8      H    1   --   1.23955591E+02  1.74421341E+00  1.28166730E+00  1.74420148E+00
  9    9    9      H    1   --   1.17346327E+02  1.70561949E+00  8.68037347E-02  1.70582533E+00
  10   10   10     H    1   --   7.45610534E+01  1.52084466E+00  9.46149477E-01  1.52056510E+00
  11   11   11     H    1   --   6.82619381E+01  1.43080559E+00 -1.05645567E+00  1.43060133E+00
  12   12   12     H    1   --   1.34135330E+02  1.73708910E+00 -6.33143534E-01  1.73705656E+00
  13   13   13     H    1   --   1.14636214E+02  1.73891209E+00 -3.58583829E-01  1.73879135E+00
  14   14   14     H    1   --   1.28051937E+02  1.74731179E+00 -1.63881685E+00  1.74737069E+00
  15   15   15     H    1   --   9.89626087E+01  1.69274751E+00  6.57948223E-01  1.69269459E+00
  16   16   16     H    1   --   9.84218039E+01  1.70191797E+00 -4.44755092E+00  1.70188505E+00
  17   17   17     H    1   --   5.78525608E+01  1.44865260E+00  6.64065015E-01  1.44840664E+00
  18   18   18     H    1   --   5.84077636E+01  1.44525234E+00  2.61816945E-01  1.44498138E+00
  19   19   19     H    1   --   8.23485901E+01  1.48786683E+00  3.88048224E-01  1.48765034E+00
  20   20   20     H    1   --   9.49094245E+01  1.69713504E+00  9.08007675E-01  1.69721936E+00
  21   21   21     H    1   --   6.44134620E+01  1.48278538E+00 -7.75940300E-02  1.48250974E+00
  22   22   22     H    1   --   9.71107039E+01  1.70015866E+00 -9.63207780E-01  1.70021418E+00
  23   23   23     H    1   --   9.48433944E+01  1.69550629E+00 -1.71869632E-01  1.69546177E+00
  24   24   24     H    1   --   7.64113539E+01  1.47090659E+00 -5.45127507E-02  1.47066314E+00
  25   25   25     H    1   --   6.94415899E+01  1.48848578E+00 -4.31841291E+00  1.48830426E+00
  26   26   26     H    1   --   8.76793950E+01  1.47386490E+00  3.73172208E+00  1.47351563E+00
  27   27   27     H    1   --   1.05386844E+02  1.72911906E+00 -8.67374391E-01  1.72888692E+00
  28   28   28     H    1   --   1.11261981E+02  1.73529550E+00  1.28874341E-01  1.73525280E+00
  29   29   29     Sc   21  --   7.60827696E+01  1.91557710E+01 -2.88413166E-01  9.12649550E+00
  30   30   30     Fe   26  --   8.35033819E+01  2.45762708E+01  1.49040696E-01  1.53360215E+01
  31   31   31     Co   27  --   8.41930300E+01  2.55111203E+01 -2.92515898E-01  1.65921359E+01
  32   32   32     Ga   31  --   1.24492225E+02  3.59942339E+01  6.69505613E-01  1.20222439E+01
  33   33   33     Cs   55  --   2.51599654E+02  5.24291340E+01  3.82861466E+00  8.24225424E+00
  34   34   34     Cs   55  --   2.72078787E+02  5.20926757E+01 -3.85536698E+00  8.25180585E+00
  35   35   35     Cs   55  --   2.75324613E+02  5.48885829E+01  4.34458755E+00  8.22969460E+00
  36   36   36     Cs   55  --   2.70187500E+02  5.18331551E+01 -1.76366578E+00  8.22346599E+00
  37   37   37     Cs   55  --   2.66977366E+02  5.40173673E+01  2.45908457E+00  8.22972260E+00
  38   38   38     Cs   55  --   2.68565645E+02  5.19623591E+01 -3.09323509E-01  8.22998465E+00
  39   39   39     Cs   55  --   2.57984282E+02  5.19714860E+01  6.55835518E-01  8.23428355E+00
  40   40   40     Cs   55  --   2.54950448E+02  5.22751243E+01  1.23842200E+00  8.24225207E+00
  41   41   41     Cs   55  --   2.56843646E+02  5.25898262E+01  1.27543378E+00  8.22884245E+00
  42   42   42     Cs   55  --   2.40058617E+02  5.18711098E+01 -6.46199166E-01  8.25256991E+00
  43   43   43     Cs   55  --   2.64661727E+02  5.22865685E+01 -3.79901923E-01  8.23640174E+00
  44   44   44     Cs   55  --   2.47562319E+02  5.24592524E+01 -3.50419025E+00  8.23942368E+00
  45   45   45     Cs   55  --   2.63264158E+02  5.24649651E+01  5.58190118E-01  8.21630793E+00
  46   46   46     Cs   55  --   2.42095040E+02  5.27487429E+01 -6.35616731E-01  8.24671519E+00
  47   47   47     Cs   55  --   2.59842668E+02  5.31278423E+01 -4.16101529E+00  8.21414160E+00
  48   48   48     Cs   55  --   2.70738583E+02  5.25415426E+01  5.56716742E-01  8.22740329E+00
------------------------------------------------------------------------------------------------
  Sum                            7.08363450E+03  9.90978864E+02 -3.67829101E-11  2.29000006E+02
```

The error bar is the root of the sum of the squares of the two changes in each element's mean. It covers the settings and the choice between these two functionals, and not the choice of how to divide space.

| Element | First run (e) | Lighter settings (e) | HSE06 (e) | ± |
| --- | --- | --- | --- | --- |
| Cs | +0.765 | +0.767 | +0.766 | 0.003 |
| Sc | +1.855 | +1.852 | +1.873 | 0.022 |
| Ga | +0.963 | +0.946 | +0.978 | 0.035 |
| Fe | +0.726 | +0.712 | +0.664 | 0.050 |
| Co | +0.437 | +0.421 | +0.408 | 0.021 |
| H | -0.580 | -0.579 | -0.578 | 0.001 |

Hirshfeld's rule divides space otherwise. It shares the density at each point among the atoms in proportion to their free, neutral densities, and usually gives smaller charges. Here it was applied to the smooth valence density of the first run.

```
* Integrated atomic properties
# Integrable properties 1 to 4
# Id   cp   ncp   Name  Z   mult     Volume            Pop             Lap          electrons
  1    1    1      H    1   --   5.51119555E+01  1.11004818E+00  1.33044875E-01  1.10309153E+00
  2    2    2      H    1   --   5.53798471E+01  1.12635939E+00  1.00172913E-01  1.11965201E+00
  3    3    3      H    1   --   4.57011953E+01  1.16539123E+00  1.22690711E-01  1.16604197E+00
  4    4    4      H    1   --   4.40193296E+01  1.16831052E+00  9.96793095E-02  1.16862504E+00
  5    5    5      H    1   --   4.46033854E+01  1.16447468E+00  1.02255164E-01  1.16496817E+00
  6    6    6      H    1   --   5.48247685E+01  1.11435006E+00  1.11206133E-01  1.10753280E+00
  7    7    7      H    1   --   4.65168225E+01  1.14531574E+00  2.05791128E-01  1.14585563E+00
  8    8    8      H    1   --   6.54053844E+01  1.31179185E+00 -3.77028046E-01  1.31046975E+00
  9    9    9      H    1   --   5.60029899E+01  1.22607770E+00 -2.95834933E-01  1.22467942E+00
  10   10   10     H    1   --   4.48604284E+01  1.17470023E+00  1.02881309E-01  1.17506798E+00
  11   11   11     H    1   --   4.27035562E+01  1.15143269E+00  2.61881969E-01  1.15178037E+00
  12   12   12     H    1   --   6.55787642E+01  1.30897807E+00 -3.71152762E-01  1.30747984E+00
  13   13   13     H    1   --   6.25388430E+01  1.31577892E+00 -3.57897796E-01  1.31420969E+00
  14   14   14     H    1   --   6.71965561E+01  1.31605303E+00 -3.77004283E-01  1.31479503E+00
  15   15   15     H    1   --   5.18975056E+01  1.21820702E+00 -2.77658551E-01  1.21674190E+00
  16   16   16     H    1   --   5.24140126E+01  1.22066969E+00 -2.93785707E-01  1.21932960E+00
  17   17   17     H    1   --   3.94318241E+01  1.16739320E+00  2.63485538E-01  1.16726787E+00
  18   18   18     H    1   --   3.96416772E+01  1.16511064E+00  2.64972449E-01  1.16506719E+00
  19   19   19     H    1   --   4.69763556E+01  1.15392594E+00  1.31267114E-01  1.15431208E+00
  20   20   20     H    1   --   5.23102815E+01  1.23463088E+00 -2.64542934E-01  1.23306197E+00
  21   21   21     H    1   --   4.16431220E+01  1.16722546E+00  1.66072930E-01  1.16753845E+00
  22   22   22     H    1   --   5.24905923E+01  1.23445341E+00 -2.74133834E-01  1.23284180E+00
  23   23   23     H    1   --   5.10083457E+01  1.22236209E+00 -2.79869272E-01  1.22084068E+00
  24   24   24     H    1   --   4.50169245E+01  1.14983213E+00  1.83330841E-01  1.15028406E+00
  25   25   25     H    1   --   4.31367617E+01  1.16399691E+00  1.26923857E-01  1.16447700E+00
  26   26   26     H    1   --   5.13862004E+01  1.12863314E+00  1.07409779E-01  1.12178028E+00
  27   27   27     H    1   --   5.96068538E+01  1.31450659E+00 -3.44524573E-01  1.31269561E+00
  28   28   28     H    1   --   6.19698145E+01  1.31729545E+00 -3.55393075E-01  1.31567641E+00
  29   29   29     Sc   21  --   2.11665032E+02  2.03773569E+01  6.16991415E-01  1.07428472E+01
  30   30   30     Fe   26  --   1.39544053E+02  2.71811072E+01 -2.00153130E+00  1.61635829E+01
  31   31   31     Co   27  --   1.32048404E+02  2.66341269E+01 -2.60879952E+00  1.72456448E+01
  32   32   32     Ga   31  --   1.90263858E+02  2.97645028E+01 -1.29669478E+00  1.28520702E+01
  33   33   33     Cs   55  --   3.00042385E+02  5.30107612E+01  4.22011349E-01  8.65674066E+00
  34   34   34     Cs   55  --   3.19011492E+02  5.29896240E+01  4.23530002E-01  8.65976700E+00
  35   35   35     Cs   55  --   3.28369719E+02  5.30420470E+01  3.83014295E-01  8.63034641E+00
  36   36   36     Cs   55  --   3.22930372E+02  5.29565347E+01  4.02154425E-01  8.63032174E+00
  37   37   37     Cs   55  --   3.20316569E+02  5.80809643E+01  4.18871175E-01  8.64438529E+00
  38   38   38     Cs   55  --   3.22272822E+02  5.29841062E+01  4.22015872E-01  8.64194149E+00
  39   39   39     Cs   55  --   3.03996735E+02  5.31070446E+01  4.09777890E-01  8.65004649E+00
  40   40   40     Cs   55  --   3.02849050E+02  5.30935672E+01  4.12049554E-01  8.66169118E+00
  41   41   41     Cs   55  --   3.04591158E+02  5.31193129E+01  4.42057506E-01  8.64412966E+00
  42   42   42     Cs   55  --   2.92684647E+02  5.39298984E+01  4.40756937E-01  8.69078066E+00
  43   43   43     Cs   55  --   3.23488346E+02  5.31789012E+01  4.00080919E-01  8.64767966E+00
  44   44   44     Cs   55  --   3.04119484E+02  5.29372199E+01  4.06493010E-01  8.65192631E+00
  45   45   45     Cs   55  --   3.08330595E+02  5.29101516E+01  4.22130744E-01  8.62693683E+00
  46   46   46     Cs   55  --   2.88490031E+02  5.29133660E+01  4.12620906E-01  8.67089367E+00
  47   47   47     Cs   55  --   3.07063606E+02  5.32024806E+01  4.34305443E-01  8.63072598E+00
  48   48   48     Cs   55  --   3.22182047E+02  5.30402572E+01  4.23923898E-01  8.64137809E+00
------------------------------------------------------------------------------------------------
  Sum                            7.08363450E+03  9.92110636E+02  9.38891742E-11  2.29000000E+02
```

critic2 took 61.3 s, reading the grids included, with 16 threads (AMD EPYC).

| Element | Valence | Mean N | Hirshfeld charge (e) | Bader charge (e) |
| --- | --- | --- | --- | --- |
| Cs | 9 | 8.649 | +0.351 | +0.765 |
| Sc | 11 | 10.743 | +0.257 | +1.855 |
| Ga | 13 | 12.852 | +0.148 | +0.963 |
| Fe | 16 | 16.164 | -0.164 | +0.726 |
| Co | 17 | 17.246 | -0.246 | +0.437 |
| H | 1 | 1.201 | -0.201 | -0.580 |

The nominal charges are oxidation states that were assumed with the composition, and not calculated, so they need not be this structure's. Against them the mean Bader charges are Cs +0.77 for +1 (77%), Sc +1.85 for +3 (62%), Ga +0.96 for +3 (32%), Fe +0.73 for +3 (24%), Co +0.44 for +3 (15%) and H -0.58 for -1 (58%).

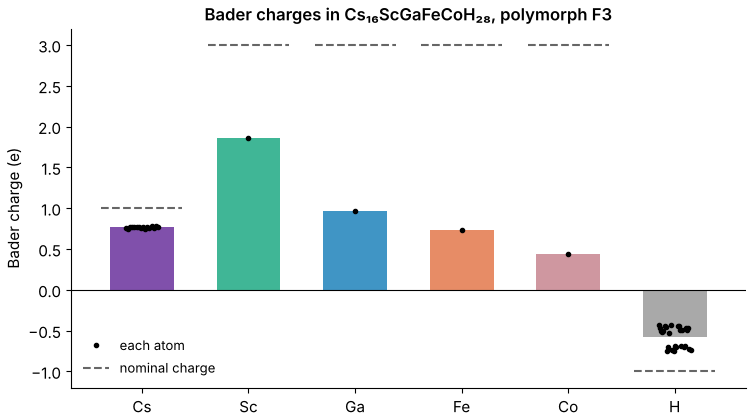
Ordering F3-2 (P1). The Bader charge of each atom (dots) and each element's mean (bars), with the assumed nominal charges (dashed).

Neighbours are pairs with no third atom in the sphere that they span, and within 1.2 times either atom's nearest distance, with each distance scaled by the two covalent radii. A contact with under a fifth of the density of the densest one between the same elements is left out, as is one whose line dips twice. Along each pair's straight line the density of all electrons was interpolated, and its least value found. That lies close to the bond critical point of an unbent bond. It is low where closed shells touch, and higher where electrons are shared. Its place divides the distance into two radii.

| Pair | Distance (Å) | In the cell | Least density (e/Å³) | First radius (Å) | Second radius (Å) |
| --- | --- | --- | --- | --- | --- |
| Ga–H1 | 1.577 | 1 | 0.769 | 0.96 | 0.62 |
| Ga–H6 | 1.587 | 1 | 0.750 | 0.97 | 0.62 |
| Ga–H2 | 1.595 | 1 | 0.734 | 0.97 | 0.62 |
| Ga–H26 | 1.595 | 1 | 0.732 | 0.97 | 0.62 |
| Co–H11 | 1.545 | 1 | 0.740 | 0.96 | 0.59 |
| Co–H18 | 1.552 | 1 | 0.729 | 0.96 | 0.59 |
| Co–H17 | 1.555 | 1 | 0.723 | 0.96 | 0.59 |
| Co–H7 | 1.569 | 1 | 0.700 | 0.97 | 0.60 |
| Co–H24 | 1.582 | 1 | 0.674 | 0.97 | 0.62 |
| Co–H19 | 1.612 | 1 | 0.621 | 0.98 | 0.63 |
| Fe–H21 | 1.601 | 1 | 0.679 | 0.98 | 0.62 |
| Fe–H3 | 1.615 | 1 | 0.649 | 0.99 | 0.63 |
| Fe–H25 | 1.618 | 1 | 0.646 | 0.99 | 0.63 |
| Fe–H5 | 1.631 | 1 | 0.626 | 0.99 | 0.64 |
| Fe–H10 | 1.631 | 1 | 0.627 | 0.99 | 0.64 |
| Fe–H4 | 1.638 | 1 | 0.617 | 1.00 | 0.64 |
| Sc–H15 | 1.974 | 1 | 0.383 | 1.16 | 0.81 |
| Sc–H20 | 1.975 | 1 | 0.386 | 1.17 | 0.81 |
| Sc–H22 | 1.996 | 1 | 0.367 | 1.16 | 0.84 |
| Sc–H9 | 2.001 | 1 | 0.360 | 1.16 | 0.84 |
| Sc–H23 | 2.006 | 1 | 0.353 | 1.16 | 0.84 |
| Sc–H16 | 2.029 | 1 | 0.337 | 1.18 | 0.85 |
| Cs1–H18 | 2.768 | 1 | 0.114 | 1.69 | 1.08 |
| Cs9–H17 | 2.814 | 1 | 0.106 | 1.69 | 1.13 |
| Cs11–H12 | 2.851 | 1 | 0.109 | 1.71 | 1.14 |
| Cs2–H17 | 2.857 | 1 | 0.103 | 1.71 | 1.14 |
| Cs5–H11 | 2.874 | 1 | 0.092 | 1.75 | 1.12 |
| Cs12–H28 | 2.893 | 1 | 0.106 | 1.71 | 1.19 |
| Cs12–H22 | 2.895 | 1 | 0.102 | 1.74 | 1.16 |
| Cs10–H27 | 2.901 | 1 | 0.104 | 1.71 | 1.19 |
| Cs1–H10 | 2.906 | 1 | 0.094 | 1.74 | 1.16 |
| Cs14–H27 | 2.909 | 1 | 0.102 | 1.72 | 1.19 |
| Cs8–H15 | 2.910 | 1 | 0.088 | 1.75 | 1.16 |
| Cs1–H4 | 2.914 | 1 | 0.093 | 1.72 | 1.19 |
| Cs11–H20 | 2.917 | 1 | 0.097 | 1.75 | 1.17 |
| Cs2–H13 | 2.921 | 1 | 0.101 | 1.72 | 1.20 |
| Cs2–H12 | 2.932 | 1 | 0.098 | 1.73 | 1.20 |
| Cs15–H21 | 2.933 | 1 | 0.085 | 1.76 | 1.17 |
| Cs10–H18 | 2.938 | 1 | 0.090 | 1.73 | 1.20 |
| Cs2–H3 | 2.942 | 1 | 0.084 | 1.77 | 1.18 |
| Cs8–H21 | 2.946 | 1 | 0.086 | 1.74 | 1.21 |
| Cs3–H22 | 2.949 | 1 | 0.092 | 1.74 | 1.21 |
| Cs6–H9 | 2.949 | 1 | 0.084 | 1.77 | 1.18 |
| Cs14–H11 | 2.959 | 1 | 0.086 | 1.75 | 1.21 |
| Cs13–H18 | 2.963 | 1 | 0.080 | 1.78 | 1.19 |
| Cs14–H17 | 2.964 | 1 | 0.085 | 1.75 | 1.22 |
| Cs5–H23 | 2.970 | 1 | 0.082 | 1.78 | 1.19 |
| Cs11–H28 | 2.975 | 1 | 0.091 | 1.76 | 1.22 |
| Cs3–H8 | 2.984 | 1 | 0.092 | 1.76 | 1.22 |
| Cs6–H21 | 2.988 | 1 | 0.083 | 1.76 | 1.23 |
| Cs16–H27 | 2.991 | 1 | 0.090 | 1.76 | 1.23 |
| Cs4–H20 | 2.995 | 1 | 0.085 | 1.77 | 1.23 |
| Cs4–H8 | 2.995 | 1 | 0.090 | 1.77 | 1.23 |
| Cs6–H5 | 2.995 | 1 | 0.081 | 1.77 | 1.23 |
| Cs6–H4 | 3.001 | 1 | 0.081 | 1.77 | 1.23 |
| Cs1–H13 | 3.006 | 1 | 0.088 | 1.77 | 1.23 |
| Cs2–H19 | 3.007 | 1 | 0.083 | 1.77 | 1.23 |
| Cs7–H11 | 3.010 | 1 | 0.079 | 1.78 | 1.23 |
| Cs10–H12 | 3.010 | 1 | 0.087 | 1.78 | 1.23 |
| Cs1–H25 | 3.014 | 1 | 0.080 | 1.78 | 1.24 |
| Cs2–H7 | 3.015 | 1 | 0.081 | 1.78 | 1.24 |
| Cs13–H27 | 3.015 | 1 | 0.087 | 1.78 | 1.24 |
| Cs3–H26 | 3.016 | 1 | 0.063 | 1.84 | 1.18 |
| Cs15–H17 | 3.017 | 1 | 0.073 | 1.81 | 1.21 |
| Cs7–H13 | 3.018 | 1 | 0.086 | 1.78 | 1.24 |
| Cs10–H25 | 3.022 | 1 | 0.075 | 1.81 | 1.21 |
| Cs9–H27 | 3.024 | 1 | 0.086 | 1.78 | 1.24 |
| Cs16–H4 | 3.024 | 1 | 0.077 | 1.78 | 1.24 |
| Cs3–H14 | 3.025 | 1 | 0.084 | 1.78 | 1.24 |
| Cs13–H21 | 3.026 | 1 | 0.074 | 1.79 | 1.24 |
| Cs8–H3 | 3.029 | 1 | 0.076 | 1.79 | 1.24 |
| Cs1–H16 | 3.035 | 1 | 0.075 | 1.79 | 1.24 |
| Cs11–H9 | 3.038 | 1 | 0.076 | 1.79 | 1.25 |
| Cs15–H28 | 3.045 | 1 | 0.083 | 1.80 | 1.25 |
| Cs10–H7 | 3.047 | 1 | 0.075 | 1.80 | 1.25 |
| Cs14–H28 | 3.052 | 1 | 0.083 | 1.80 | 1.25 |
| Cs8–H27 | 3.056 | 1 | 0.082 | 1.80 | 1.25 |
| Cs5–H14 | 3.057 | 1 | 0.082 | 1.77 | 1.28 |
| Cs15–H13 | 3.057 | 1 | 0.082 | 1.80 | 1.25 |
| Cs5–H28 | 3.063 | 1 | 0.082 | 1.78 | 1.29 |
| Cs12–H12 | 3.067 | 1 | 0.083 | 1.78 | 1.29 |
| Cs6–H14 | 3.072 | 1 | 0.078 | 1.78 | 1.29 |
| Cs10–H19 | 3.075 | 1 | 0.074 | 1.81 | 1.26 |
| Cs9–H10 | 3.076 | 1 | 0.071 | 1.81 | 1.26 |
| Cs11–H10 | 3.077 | 1 | 0.068 | 1.82 | 1.26 |
| Cs5–H8 | 3.078 | 1 | 0.078 | 1.79 | 1.29 |
| Cs7–H18 | 3.084 | 1 | 0.072 | 1.82 | 1.26 |
| Cs14–H24 | 3.084 | 1 | 0.073 | 1.79 | 1.30 |
| Cs8–H13 | 3.087 | 1 | 0.077 | 1.79 | 1.30 |
| Cs14–H23 | 3.088 | 1 | 0.074 | 1.82 | 1.27 |
| Cs7–H24 | 3.089 | 1 | 0.071 | 1.79 | 1.30 |
| Cs9–H5 | 3.089 | 1 | 0.070 | 1.82 | 1.27 |
| Cs13–H22 | 3.094 | 1 | 0.067 | 1.83 | 1.27 |
| Cs16–H13 | 3.095 | 1 | 0.077 | 1.80 | 1.30 |
| Cs9–H8 | 3.101 | 1 | 0.074 | 1.80 | 1.30 |
| Cs7–H20 | 3.104 | 1 | 0.069 | 1.83 | 1.27 |
| Cs8–H25 | 3.105 | 1 | 0.070 | 1.80 | 1.30 |
| Cs3–H9 | 3.106 | 1 | 0.069 | 1.80 | 1.30 |
| Cs12–H23 | 3.116 | 1 | 0.070 | 1.81 | 1.31 |
| Cs7–H14 | 3.121 | 1 | 0.073 | 1.81 | 1.31 |
| Cs6–H28 | 3.126 | 1 | 0.073 | 1.81 | 1.31 |
| Cs16–H10 | 3.132 | 1 | 0.066 | 1.82 | 1.32 |
| Cs16–H12 | 3.141 | 1 | 0.069 | 1.82 | 1.32 |
| Cs7–H15 | 3.149 | 1 | 0.065 | 1.83 | 1.32 |
| Cs4–H25 | 3.155 | 1 | 0.060 | 1.86 | 1.29 |
| Cs8–H24 | 3.158 | 1 | 0.058 | 1.86 | 1.29 |
| Cs16–H7 | 3.161 | 1 | 0.057 | 1.86 | 1.30 |
| Cs14–H15 | 3.172 | 1 | 0.063 | 1.84 | 1.33 |
| Cs11–H1 | 3.176 | 1 | 0.051 | 1.91 | 1.27 |
| Cs4–H2 | 3.177 | 1 | 0.049 | 1.91 | 1.27 |
| Cs16–H5 | 3.179 | 1 | 0.063 | 1.84 | 1.34 |
| Cs13–H14 | 3.183 | 1 | 0.068 | 1.85 | 1.34 |
| Cs10–H8 | 3.184 | 1 | 0.066 | 1.85 | 1.34 |
| Cs12–H16 | 3.200 | 1 | 0.062 | 1.86 | 1.34 |
| Cs4–H14 | 3.202 | 1 | 0.063 | 1.86 | 1.34 |
| Cs12–H6 | 3.213 | 1 | 0.055 | 1.86 | 1.35 |
| Cs4–H16 | 3.225 | 1 | 0.058 | 1.87 | 1.35 |
| Cs6–H2 | 3.229 | 1 | 0.051 | 1.91 | 1.32 |
| Cs5–H26 | 3.230 | 1 | 0.051 | 1.91 | 1.32 |
| Cs7–H23 | 3.250 | 1 | 0.056 | 1.88 | 1.37 |
| Cs8–H8 | 3.253 | 1 | 0.061 | 1.89 | 1.37 |
| Cs6–H6 | 3.256 | 1 | 0.050 | 1.92 | 1.33 |
| Cs14–H5 | 3.263 | 1 | 0.049 | 1.93 | 1.34 |
| Cs15–H5 | 3.264 | 1 | 0.054 | 1.86 | 1.40 |
| Cs9–H26 | 3.293 | 1 | 0.040 | 1.98 | 1.32 |
| Cs10–H16 | 3.293 | 1 | 0.050 | 1.91 | 1.38 |
| Cs13–H4 | 3.308 | 1 | 0.050 | 1.89 | 1.42 |
| Cs3–H16 | 3.314 | 1 | 0.053 | 1.89 | 1.43 |
| Cs16–H6 | 3.335 | 1 | 0.038 | 1.97 | 1.37 |
| Cs2–H2 | 3.341 | 1 | 0.038 | 1.97 | 1.37 |
| Cs5–H1 | 3.389 | 1 | 0.041 | 1.97 | 1.42 |
| Cs10–Cs12 | 3.643 | 1 | 0.067 | 1.82 | 1.82 |
| Cs1–Cs3 | 3.742 | 1 | 0.058 | 1.87 | 1.87 |
| Cs12–Cs2 | 3.759 | 1 | 0.054 | 1.88 | 1.88 |
| Cs14–Cs9 | 3.773 | 1 | 0.048 | 1.89 | 1.89 |
| Cs10–Cs13 | 3.789 | 1 | 0.048 | 1.89 | 1.89 |
| Cs15–Cs2 | 3.790 | 1 | 0.047 | 1.90 | 1.90 |
| Cs1–Cs7 | 3.845 | 1 | 0.043 | 1.92 | 1.92 |
| Cs2–Cs9 | 3.873 | 1 | 0.042 | 1.94 | 1.94 |
| Cs1–Cs10 | 3.879 | 1 | 0.041 | 1.94 | 1.94 |
| Cs12–Cs14 | 3.902 | 1 | 0.039 | 1.95 | 1.95 |
| Cs13–Cs6 | 3.902 | 1 | 0.038 | 1.95 | 1.95 |
| Cs11–Cs4 | 3.910 | 1 | 0.041 | 1.96 | 1.96 |
| Cs15–Cs6 | 3.954 | 1 | 0.035 | 1.98 | 1.98 |
| Cs1–Cs11 | 3.970 | 1 | 0.035 | 1.99 | 1.99 |
| Cs10–Cs4 | 3.985 | 1 | 0.033 | 1.99 | 1.99 |
| Cs5–Cs7 | 4.010 | 1 | 0.032 | 2.00 | 2.00 |
| Cs1–Cs16 | 4.027 | 1 | 0.031 | 2.01 | 2.01 |
| Cs4–Cs8 | 4.035 | 1 | 0.031 | 2.02 | 2.02 |
| Cs11–Cs9 | 4.040 | 1 | 0.032 | 2.02 | 2.02 |
| Cs10–Cs16 | 4.046 | 1 | 0.029 | 2.02 | 2.02 |
| Cs11–Cs5 | 4.048 | 1 | 0.030 | 2.02 | 2.02 |
| Cs13–Cs8 | 4.051 | 1 | 0.029 | 2.03 | 2.03 |
| Cs12–Cs3 | 4.055 | 1 | 0.030 | 2.03 | 2.03 |
| Cs14–Cs15 | 4.077 | 1 | 0.028 | 2.04 | 2.04 |
| Cs3–Cs5 | 4.087 | 1 | 0.028 | 2.04 | 2.04 |
| Cs10–Cs8 | 4.102 | 1 | 0.028 | 2.05 | 2.05 |
| Cs14–Cs5 | 4.112 | 1 | 0.028 | 2.06 | 2.06 |
| Cs14–Cs8 | 4.125 | 1 | 0.027 | 2.06 | 2.06 |
| Cs13–Cs7 | 4.130 | 1 | 0.026 | 2.06 | 2.06 |
| Cs15–Cs8 | 4.149 | 1 | 0.025 | 2.07 | 2.07 |
| Cs16–Cs2 | 4.167 | 1 | 0.024 | 2.08 | 2.08 |
| Cs16–Cs9 | 4.168 | 1 | 0.024 | 2.08 | 2.08 |
| Cs14–Cs7 | 4.202 | 1 | 0.023 | 2.10 | 2.10 |
| Cs3–Cs9 | 4.203 | 1 | 0.023 | 2.10 | 2.10 |
| Cs13–Cs5 | 4.216 | 1 | 0.022 | 2.11 | 2.11 |
| Cs7–Cs8 | 4.222 | 1 | 0.023 | 2.11 | 2.11 |
| Cs8–Cs9 | 4.224 | 1 | 0.023 | 2.11 | 2.11 |
| Cs3–Cs8 | 4.325 | 1 | 0.020 | 2.16 | 2.16 |
| Cs14–Cs6 | 4.328 | 1 | 0.020 | 2.16 | 2.16 |

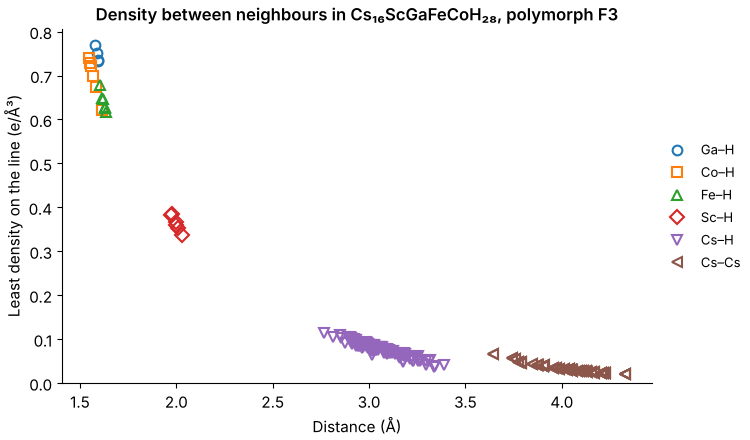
Ordering F3-2 (P1). The least electron density on the straight line between each pair of neighbours, against their distance.

This is the density in e/Å³ along the densest contact of each pair of elements, against the share of the way from the first atom to the second.

| Share | Ga–H, 1.58 Å | Co–H, 1.55 Å | Fe–H, 1.60 Å | Sc–H, 1.97 Å | Cs–H, 2.77 Å | Cs–Cs, 3.64 Å |
| --- | --- | --- | --- | --- | --- | --- |
| 0.15 | 66.9 | 34.6 | 29.7 | 12.7 | 23.8 | 7.2 |
| 0.20 | 39.9 | 23.8 | 20.4 | 7.92 | 6.75 | 2.13 |
| 0.25 | 20 | 15.3 | 13.4 | 5.78 | 2.52 | 1.11 |
| 0.30 | 9.44 | 8.67 | 7.68 | 3.65 | 1.41 | 0.603 |
| 0.35 | 4.53 | 4.7 | 4.2 | 2.13 | 0.878 | 0.309 |
| 0.40 | 2.35 | 2.6 | 2.33 | 1.22 | 0.536 | 0.157 |
| 0.45 | 1.4 | 1.55 | 1.39 | 0.727 | 0.32 | 0.0872 |
| 0.50 | 0.989 | 1.05 | 0.942 | 0.493 | 0.197 | 0.0665 |
| 0.55 | 0.82 | 0.826 | 0.745 | 0.401 | 0.134 | 0.0843 |
| 0.60 | 0.77 | 0.746 | 0.682 | 0.388 | 0.114 | 0.151 |
| 0.65 | 0.79 | 0.751 | 0.697 | 0.422 | 0.124 | 0.301 |
| 0.70 | 0.865 | 0.82 | 0.772 | 0.495 | 0.165 | 0.592 |
| 0.75 | 0.988 | 0.942 | 0.901 | 0.617 | 0.24 | 1.1 |
| 0.80 | 1.16 | 1.12 | 1.08 | 0.799 | 0.369 | 2.12 |
| 0.85 | 1.39 | 1.36 | 1.33 | 1.06 | 0.598 | 7.2 |

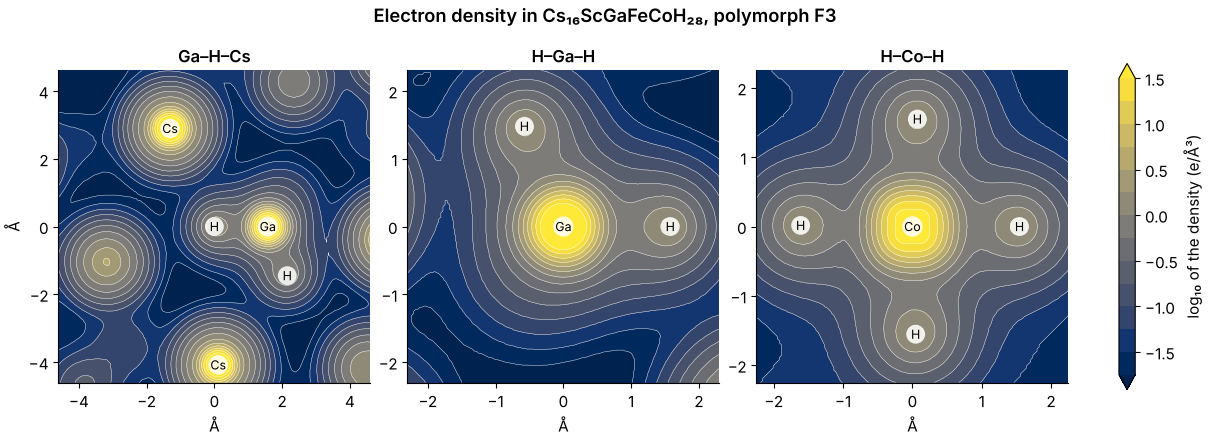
Ordering F3-2 (P1). The density of all electrons in planes through Ga–H–Cs, H–Ga–H and H–Co–H, with contours a quarter of a decade apart. Atoms within 0.35 Å of a plane are labelled.

The electron localisation function, ELF, is near 1 where electrons pair, 0.5 in a uniform gas, and near 0 between closed shells. It was found from the smooth valence orbitals, as the mean of the two spins', on a grid of 64×64×70 points, so it is only qualitative near a nucleus, and means nothing inside the cores. These are its values along the same lines.

| Share | Ga–H | Co–H | Fe–H | Sc–H | Cs–H | Cs–Cs |
| --- | --- | --- | --- | --- | --- | --- |
| 0.25 | 0.02 | 0.57 | 0.61 | 0.88 | 0.87 | 0.91 |
| 0.30 | 0.06 | 0.48 | 0.54 | 0.88 | 0.90 | 0.88 |
| 0.35 | 0.12 | 0.35 | 0.41 | 0.83 | 0.88 | 0.79 |
| 0.40 | 0.18 | 0.23 | 0.28 | 0.68 | 0.82 | 0.48 |
| 0.45 | 0.23 | 0.16 | 0.17 | 0.45 | 0.65 | 0.10 |
| 0.50 | 0.27 | 0.12 | 0.13 | 0.28 | 0.34 | 0.03 |
| 0.55 | 0.35 | 0.15 | 0.17 | 0.28 | 0.13 | 0.09 |
| 0.60 | 0.53 | 0.30 | 0.33 | 0.46 | 0.09 | 0.43 |
| 0.65 | 0.75 | 0.55 | 0.58 | 0.76 | 0.21 | 0.78 |
| 0.70 | 0.91 | 0.78 | 0.83 | 0.94 | 0.59 | 0.87 |
| 0.75 | 0.98 | 0.93 | 0.96 | 0.99 | 0.91 | 0.91 |

| Pair | Mean ELF where the density is least |
| --- | --- |
| Ga–H | 0.56 |
| Co–H | 0.37 |
| Fe–H | 0.36 |
| Sc–H | 0.37 |
| Cs–H | 0.07 |
| Cs–Cs | 0.01 |

Its maxima above 0.6 that lie over 0.45 Å from every nucleus mark bonding pairs, lone pairs, or the closed outer shell of an anion or a cation. One this close to a heavy atom can lie inside its core. In a void with almost no density the function is unreliable. Those over 0.5 Å beyond the nearest atom's covalent radius aren't listed. This is the highest beside each site.

| Nearest site | ELF | Fractional position | Distance (Å) | Next nearest | Its distance (Å) |
| --- | --- | --- | --- | --- | --- |
| Cs6 | 0.92 | 0.969 0.766 0.443 | 0.93 | H9 | 2.62 |
| Cs1 | 0.92 | 0.203 0.797 0.886 | 0.87 | H25 | 2.32 |
| Cs4 | 0.92 | 0.203 0.266 0.586 | 0.87 | H23 | 2.62 |
| Cs9 | 0.92 | 0.562 0.281 0.871 | 0.91 | H8 | 2.62 |
| Cs2 | 0.92 | 0.906 0.531 0.814 | 0.92 | H13 | 2.73 |
| Cs12 | 0.91 | 0.594 0.875 0.500 | 0.88 | H22 | 2.41 |
| Cs7 | 0.91 | 0.219 0.391 0.186 | 0.91 | H15 | 2.49 |
| Cs14 | 0.91 | 0.578 0.156 0.257 | 0.88 | H11 | 2.37 |
| Cs13 | 0.91 | 0.422 0.719 0.243 | 0.91 | H22 | 2.97 |
| Cs8 | 0.91 | 0.172 0.234 0.043 | 0.90 | H15 | 2.38 |
| Cs3 | 0.91 | 0.375 0.578 0.571 | 0.90 | H14 | 2.48 |
| Cs11 | 0.91 | 0.906 0.984 0.614 | 0.87 | H9 | 2.46 |
| Cs15 | 0.91 | 0.828 0.203 0.214 | 0.88 | H28 | 2.49 |
| Cs10 | 0.91 | 0.531 0.844 0.900 | 0.88 | H7 | 2.36 |
| Cs16 | 0.91 | 0.766 0.859 0.029 | 0.89 | H27 | 2.49 |
| Cs5 | 0.91 | 0.562 0.250 0.514 | 0.90 | H8 | 2.67 |
| Sc | 0.89 | 0.281 0.047 0.443 | 0.53 | H23 | 1.48 |
| Fe | 0.69 | 0.969 0.000 0.014 | 0.47 | H5 | 1.34 |

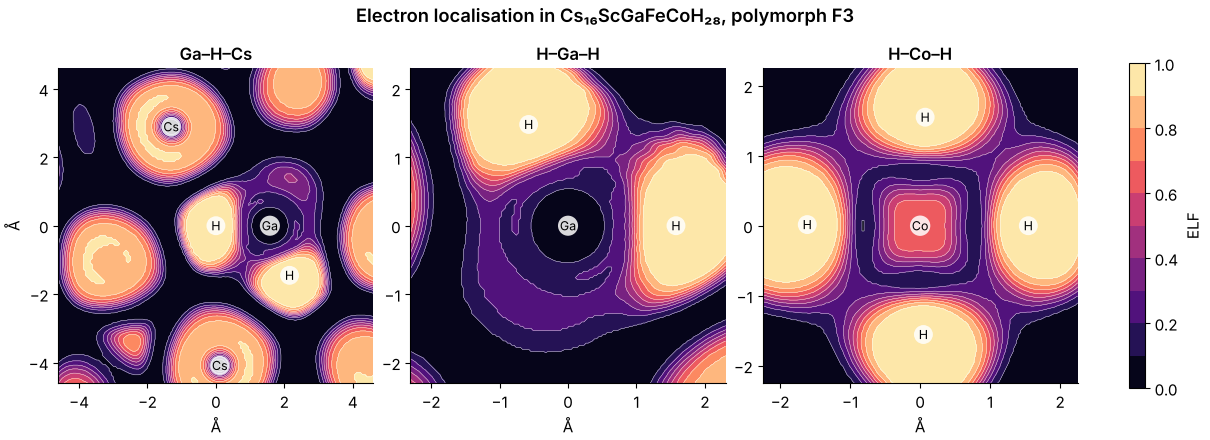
Ordering F3-2 (P1). The electron localisation function of the valence electrons in planes through Ga–H–Cs, H–Ga–H and H–Co–H. Atoms within 0.35 Å of a plane are labelled, and values inside their cores mean nothing. Any specks or ragged edges where the density is low are numerical noise.

VASP averages an electron's electrostatic energy in the smooth density over a small sphere round each nucleus. Between atoms of one element, a lower energy tends to bind the core electrons more tightly. It isn't a core level, which also feels exchange and correlation, and the true shape of the atom's own shells inside its sphere. So calculated core levels can split by more or less. These are VASP's values in eV, with the atoms in order of atomic number.

```
 average (electrostatic) potential at core
       1 -34.0990       2 -34.1234       3 -31.6564       4 -31.6673       5 -31.5885
       6 -34.0758       7 -31.5278       8 -30.5276       9 -31.6206      10 -31.6013
      11 -31.7645      12 -30.4794      13 -30.5058      14 -30.5519      15 -31.4539
      16 -31.5945      17 -31.6651      18 -31.6566      19 -31.4752      20 -31.5017
      21 -31.7055      22 -31.5517      23 -31.6309      24 -31.5215      25 -31.6747
      26 -34.1744      27 -30.4384      28 -30.6365      29-105.6450      30 -92.1011
      31 -92.0778      32-119.2499      33 -76.4620      34 -76.6063      35 -77.0724
      36 -76.8947      37 -76.9471      38 -76.6816      39 -76.4908      40 -76.4792
      41 -76.6097      42 -76.3732      43 -76.8603      44 -77.0752      45 -76.6078
      46 -76.3512      47 -76.5596      48 -76.5505
```

| Site | Energy at the core (eV) | Below the element's mean (eV) | Madelung potential of the Bader charges (V) | Of the nominal charges (V) |
| --- | --- | --- | --- | --- |
| Cs1 | -76.462 | -0.20 | -6.23 | -8.48 |
| Cs2 | -76.606 | -0.06 | -5.94 | -8.22 |
| Cs3 | -77.072 | +0.41 | -5.40 | -7.48 |
| Cs4 | -76.895 | +0.23 | -5.65 | -7.69 |
| Cs5 | -76.947 | +0.28 | -5.80 | -8.16 |
| Cs6 | -76.682 | +0.02 | -6.04 | -8.26 |
| Cs7 | -76.491 | -0.17 | -6.41 | -8.87 |
| Cs8 | -76.479 | -0.18 | -6.40 | -9.13 |
| Cs9 | -76.610 | -0.05 | -6.16 | -8.20 |
| Cs10 | -76.373 | -0.29 | -6.44 | -9.02 |
| Cs11 | -76.860 | +0.20 | -5.64 | -7.77 |
| Cs12 | -77.075 | +0.41 | -5.31 | -7.16 |
| Cs13 | -76.608 | -0.06 | -6.53 | -8.91 |
| Cs14 | -76.351 | -0.31 | -6.59 | -9.31 |
| Cs15 | -76.560 | -0.10 | -6.58 | -9.11 |
| Cs16 | -76.550 | -0.11 | -6.37 | -8.80 |
| Sc | -105.645 | 0.00 | -19.01 | -29.47 |
| Ga | -119.250 | 0.00 | -11.18 | -30.31 |
| Fe | -92.101 | 0.00 | -15.18 | -38.46 |
| Co | -92.078 | 0.00 | -13.42 | -40.24 |
| H1 | -34.099 | +2.37 | +5.87 | +15.98 |
| H2 | -34.123 | +2.39 | +6.67 | +16.65 |
| H3 | -31.656 | -0.07 | +3.20 | +11.89 |
| H4 | -31.667 | -0.06 | +3.18 | +11.50 |
| H5 | -31.588 | -0.14 | +3.03 | +11.41 |
| H6 | -34.076 | +2.34 | +6.05 | +16.00 |
| H7 | -31.528 | -0.20 | +1.35 | +11.15 |
| H8 | -30.528 | -1.20 | +6.30 | +7.74 |
| H9 | -31.621 | -0.11 | +7.60 | +11.16 |
| H10 | -31.601 | -0.13 | +3.53 | +12.15 |
| H11 | -31.765 | +0.03 | +1.36 | +11.47 |
| H12 | -30.479 | -1.25 | +5.96 | +7.51 |
| H13 | -30.506 | -1.23 | +6.14 | +7.65 |
| H14 | -30.552 | -1.18 | +6.15 | +7.62 |
| H15 | -31.454 | -0.28 | +6.98 | +10.34 |
| H16 | -31.595 | -0.14 | +7.60 | +11.27 |
| H17 | -31.665 | -0.07 | +1.69 | +11.94 |
| H18 | -31.657 | -0.07 | +1.59 | +11.82 |
| H19 | -31.475 | -0.26 | +2.16 | +11.79 |
| H20 | -31.502 | -0.23 | +7.59 | +11.22 |
| H21 | -31.706 | -0.03 | +2.75 | +11.32 |
| H22 | -31.552 | -0.18 | +7.65 | +11.34 |
| H23 | -31.631 | -0.10 | +7.36 | +10.85 |
| H24 | -31.521 | -0.21 | +1.75 | +11.44 |
| H25 | -31.675 | -0.06 | +3.00 | +11.57 |
| H26 | -34.174 | +2.44 | +6.72 | +16.68 |
| H27 | -30.438 | -1.29 | +5.83 | +7.27 |
| H28 | -30.637 | -1.09 | +6.33 | +7.85 |

The Madelung potentials are Ewald sums over point charges at the other nuclei. A higher one binds electrons more tightly, but it leaves out the atom's own charge and the shapes of its neighbours, so it need not follow small shifts. Their energy, E = ½ Σ qV, is -2.31 eV per atom with the Bader charges and -9.03 with the nominal ones.

### Means over the orderings

The weights are scaled to add to one: 0.638 and 0.362. The spread is the weighted standard deviation.

| Element | Bader charge (e) | Spread between orderings (e) | Volume (Å³) |
| --- | --- | --- | --- |
| Cs | +0.767 | 0.001 | 39.05 |
| Sc | +1.856 | 0.001 | 11.24 |
| Ga | +0.964 | 0.001 | 18.86 |
| Fe | +0.726 | 0.000 | 12.15 |
| Co | +0.437 | 0.000 | 12.34 |
| H | -0.581 | 0.001 | 13.74 |

| Pair | Distance (Å) | Least density (e/Å³) | Orderings that have it |
| --- | --- | --- | --- |
| Ga–H | 1.590 | 0.744 | F3-1 (P1) and F3-2 (P1) |
| Co–H | 1.571 | 0.694 | F3-1 (P1) and F3-2 (P1) |
| Fe–H | 1.621 | 0.643 | F3-1 (P1) and F3-2 (P1) |
| Sc–H | 1.998 | 0.363 | F3-1 (P1) and F3-2 (P1) |
| Cs–H | 3.074 | 0.075 | F3-1 (P1) and F3-2 (P1) |
| Cs–Cs | 4.035 | 0.033 | F3-1 (P1) and F3-2 (P1) |

## Thermal expansion and heat capacity of polymorph F3

The phonons here are calculated in the learned interatomic potential that was used for the structure search.

A harmonic crystal doesn't expand. A real one does because its frequencies change with strain, so that straining it can lower the phonons' free energy at the cost of some elastic energy. Two routes are taken. The first expands to first order about the static structure, which gives every direction. The second finds the least of the free energy over several volumes, which also gives the bulk modulus against temperature, but it keeps the static shape of the cell at each volume. Neither includes the change of frequency that the phonons' own amplitudes bring.

Polymorph F3 is an ensemble of orderings. The values are for ordering F3-1 (P1, 48 atoms) and ordering F3-2 (P1, 48 atoms), which stand for 64% and 36% of its weight at 300 K, each for itself and for any uncalculated orderings that are assigned to it. Its values are their averages with those weights, scaled to add up to one, at every temperature, and a spread is their weighted standard deviation. Each is a periodic ordering, so disorder within a crystal isn't included.

### Ordering F3-1

The ordering (P1, 48 atoms) was taken from DFT and relaxed again in the learned potential, since phonons need a structure at rest in the forces that are used. Its volume went from 22.346 to 22.273 Å³ per atom, a change of −0.3%, and the furthest that an atom moved within the cell was 0.203 Å. The conventional cell is then a = 10.344, b = 10.368 and c = 11.725 Å, with α = 64.1°, β = 80.9° and γ = 70.9°.

The force constants come from moving each of the 48 atoms of the primitive cell by ±0.02 Å along three axes, in a supercell of 288 atoms whose shortest repeat is 18.7 Å. On a mesh of 6×8×6 wave vectors, which avoids Γ, the frequencies reach 55.78 THz and average 15.54 THz. The lowest is 0.11 THz, so none is imaginary.

The mesh's modes are spread as follows, per atom of the crystal. Each mode is divided among the elements by their shares of its kinetic energy.

| Frequency (THz) | All | H | Sc | Fe | Co | Ga | Cs |
| --- | --- | --- | --- | --- | --- | --- | --- |
| 0.00 to 1.86 | 0.7264 | 0.0051 | 0.0045 | 0.0054 | 0.0055 | 0.0251 | 0.6808 |
| 1.86 to 3.72 | 0.3873 | 0.0063 | 0.0022 | 0.0170 | 0.0259 | 0.0339 | 0.3019 |
| 3.72 to 5.58 | 0.1363 | 0.0098 | 0.0503 | 0.0354 | 0.0261 | 0.0002 | 0.0145 |
| 5.58 to 7.44 | 0.0625 | 0.0612 | 0.0003 | 0.0000 | 0.0000 | 0.0003 | 0.0007 |
| 7.44 to 9.30 | 0.0208 | 0.0203 | 0.0003 | 0.0000 | 0.0000 | 0.0000 | 0.0002 |
| 9.30 to 11.16 | 0.0417 | 0.0413 | 0.0001 | 0.0000 | 0.0000 | 0.0000 | 0.0002 |
| 11.16 to 13.02 | 0.1052 | 0.1044 | 0.0002 | 0.0000 | 0.0003 | 0.0000 | 0.0003 |
| 13.02 to 14.88 | 0.1448 | 0.1437 | 0.0004 | 0.0001 | 0.0001 | 0.0000 | 0.0005 |
| 14.88 to 16.74 | 0.1043 | 0.1034 | 0.0005 | 0.0002 | 0.0000 | 0.0000 | 0.0002 |
| 16.74 to 18.60 | 0.1214 | 0.1201 | 0.0007 | 0.0003 | 0.0000 | 0.0000 | 0.0002 |
| 18.60 to 20.46 | 0.1285 | 0.1271 | 0.0006 | 0.0004 | 0.0001 | 0.0001 | 0.0002 |
| 20.46 to 22.32 | 0.1849 | 0.1822 | 0.0002 | 0.0011 | 0.0005 | 0.0008 | 0.0001 |
| 22.32 to 24.17 | 0.2481 | 0.2451 | 0.0001 | 0.0001 | 0.0014 | 0.0013 | 0.0001 |
| 24.17 to 26.03 | 0.0670 | 0.0668 | 0.0000 | 0.0001 | 0.0000 | 0.0000 | 0.0000 |
| 26.03 to 27.89 | 0.0621 | 0.0619 | 0.0000 | 0.0000 | 0.0001 | 0.0000 | 0.0000 |
| 27.89 to 29.75 | 0.0004 | 0.0004 | 0.0000 | 0.0000 | 0.0000 | 0.0000 | 0.0000 |
| 33.47 to 35.33 | 0.0625 | 0.0607 | 0.0017 | 0.0000 | 0.0000 | 0.0000 | 0.0000 |
| 35.33 to 37.19 | 0.0208 | 0.0207 | 0.0001 | 0.0000 | 0.0000 | 0.0000 | 0.0000 |
| 37.19 to 39.05 | 0.0208 | 0.0206 | 0.0002 | 0.0000 | 0.0000 | 0.0000 | 0.0000 |
| 39.05 to 40.91 | 0.0208 | 0.0202 | 0.0000 | 0.0006 | 0.0000 | 0.0000 | 0.0000 |
| 40.91 to 42.77 | 0.0713 | 0.0694 | 0.0000 | 0.0007 | 0.0011 | 0.0000 | 0.0000 |
| 42.77 to 44.63 | 0.0328 | 0.0318 | 0.0000 | 0.0001 | 0.0010 | 0.0000 | 0.0000 |
| 44.63 to 46.49 | 0.0208 | 0.0202 | 0.0000 | 0.0007 | 0.0000 | 0.0000 | 0.0000 |
| 46.49 to 48.35 | 0.0208 | 0.0208 | 0.0000 | 0.0000 | 0.0000 | 0.0000 | 0.0000 |
| 48.35 to 50.21 | 0.0625 | 0.0623 | 0.0000 | 0.0002 | 0.0000 | 0.0000 | 0.0000 |
| 50.21 to 52.07 | 0.0417 | 0.0416 | 0.0000 | 0.0000 | 0.0001 | 0.0000 | 0.0000 |
| 52.07 to 53.93 | 0.0417 | 0.0411 | 0.0000 | 0.0000 | 0.0000 | 0.0005 | 0.0000 |
| 53.93 to 55.79 | 0.0417 | 0.0414 | 0.0000 | 0.0000 | 0.0000 | 0.0003 | 0.0000 |

#### Heat capacity and entropy

With x = hν/kT, a mode adds k·x²eˣ/(eˣ − 1)² to the heat capacity, k[x/(eˣ − 1) − ln(1 − e⁻ˣ)] to the entropy, and hν/2 + kT ln(1 − e⁻ˣ) to the free energy. These are averaged over the mesh, and given per atom. The mean square frequency is 473.29 THz², which corresponds to a Debye temperature of (h/k)·√(5⟨ν²⟩/3) = 1348 K.

| T (K) | Free energy (meV) | Energy (meV) | Entropy (k) | Cv (k) | Cv (J/(g K)) |
| --- | --- | --- | --- | --- | --- |
| 0 | 96.42 | 96.42 | 0.0000 | 0.0000 | 0.0000 |
| 30 | 96.05 | 97.13 | 0.4161 | 0.6588 | 0.1103 |
| 40 | 95.60 | 97.77 | 0.6300 | 0.8254 | 0.1382 |
| 50 | 94.97 | 98.53 | 0.8272 | 0.9387 | 0.1571 |
| 75 | 92.72 | 100.76 | 1.2435 | 1.1085 | 0.1856 |
| 100 | 89.67 | 103.27 | 1.5779 | 1.2168 | 0.2037 |
| 125 | 85.96 | 105.99 | 1.8597 | 1.3117 | 0.2196 |
| 150 | 81.68 | 108.92 | 2.1072 | 1.4066 | 0.2354 |
| 200 | 71.65 | 115.39 | 2.5381 | 1.5978 | 0.2675 |
| 250 | 59.89 | 122.67 | 2.9143 | 1.7768 | 0.2974 |
| 300 | 46.59 | 130.67 | 3.2525 | 1.9340 | 0.3237 |
| 350 | 31.90 | 139.30 | 3.5610 | 2.0686 | 0.3463 |
| 400 | 15.94 | 148.47 | 3.8449 | 2.1831 | 0.3654 |
| 450 | −1.20 | 158.09 | 4.1078 | 2.2807 | 0.3818 |
| 500 | −19.43 | 168.10 | 4.3525 | 2.3640 | 0.3957 |
| 600 | −58.89 | 189.08 | 4.7959 | 2.4967 | 0.4179 |
| 700 | −101.94 | 211.04 | 5.1885 | 2.5953 | 0.4344 |
| 800 | −148.19 | 233.73 | 5.5401 | 2.6695 | 0.4469 |
| 900 | −197.33 | 256.99 | 5.8580 | 2.7262 | 0.4564 |
| 1000 | −249.07 | 280.68 | 6.1476 | 2.7702 | 0.4637 |

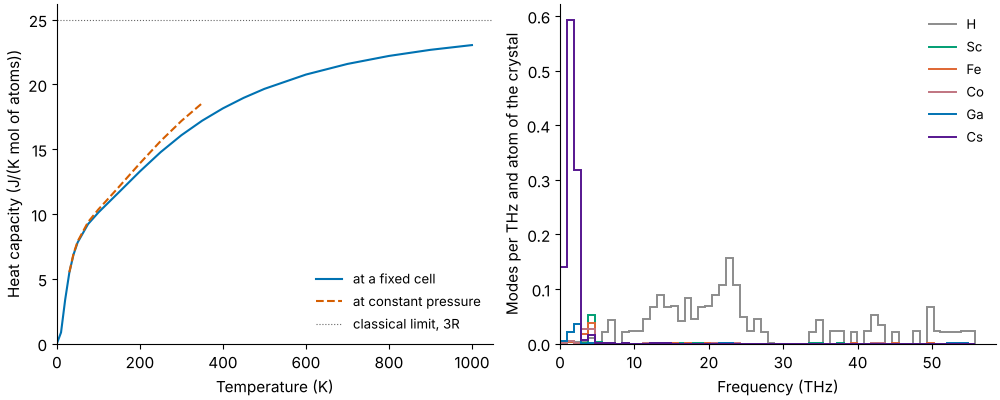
The lattice's heat capacity in ordering F3-1 (left), and the density of the phonons from which it comes, divided among the elements by their shares of each mode's kinetic energy (right). The curve at constant pressure ends before the strain from warming passes 1.7% in the mean or 3% in one direction.

#### Stiffness

The cell was strained by ±0.6% in each of the six Voigt directions, with shears as engineering strains, and its atoms were relaxed each time. x, y and z are the Cartesian axes in which the conventional cell's unit vectors are a = (1.000, 0.000, 0.001), b = (0.327, 0.945, 0.000), c = (0.157, 0.408, 0.899). Stresses are in GPa, and positive in tension.

| Strain | xx | yy | zz | yz | xz | xy | Energy (meV/atom) | Largest shift (Å) |
| --- | --- | --- | --- | --- | --- | --- | --- | --- |
| +xx | 0.127 | 0.049 | 0.036 | 0.001 | −0.002 | 0.011 | 0.053 | 0.033 |
| −xx | −0.135 | −0.054 | −0.042 | 0.001 | 0.005 | −0.015 | 0.056 | 0.030 |
| +yy | 0.049 | 0.127 | 0.045 | 0.000 | 0.003 | 0.005 | 0.053 | 0.045 |
| −yy | −0.054 | −0.134 | −0.050 | 0.000 | −0.001 | −0.006 | 0.055 | 0.038 |
| +zz | 0.035 | 0.044 | 0.105 | 0.001 | 0.006 | −0.006 | 0.045 | 0.081 |
| −zz | −0.042 | −0.050 | −0.117 | −0.001 | −0.002 | 0.002 | 0.049 | 0.065 |
| +yz | 0.000 | 0.000 | 0.001 | 0.042 | 0.003 | −0.003 | 0.017 | 0.016 |
| −yz | −0.001 | −0.001 | −0.003 | −0.041 | −0.002 | 0.002 | 0.017 | 0.017 |
| +xz | −0.005 | 0.001 | 0.002 | 0.003 | 0.036 | −0.005 | 0.015 | 0.034 |
| −xz | 0.002 | −0.002 | −0.005 | −0.002 | −0.034 | 0.003 | 0.014 | 0.036 |
| +xy | 0.010 | 0.004 | −0.006 | −0.002 | −0.003 | 0.045 | 0.019 | 0.036 |
| −xy | −0.016 | −0.007 | 0.001 | 0.003 | 0.005 | −0.048 | 0.020 | 0.032 |

Each column of the stiffness is the difference between two such stresses over 0.012. So C₁₁ = (0.127 − (−0.135))/0.012 = 21.8 GPa. Making the matrix symmetric and giving it the relaxed structure's symmetry changes no entry by more than 0.1 GPa.

| C (GPa) | xx | yy | zz | yz | xz | xy |
| --- | --- | --- | --- | --- | --- | --- |
| xx | 21.8 | 8.6 | 6.5 | 0.0 | −0.6 | 2.2 |
| yy | 8.6 | 21.7 | 7.9 | 0.0 | 0.3 | 0.9 |
| zz | 6.5 | 7.9 | 18.5 | 0.3 | 0.6 | −0.7 |
| yz | 0.0 | 0.0 | 0.3 | 6.9 | 0.4 | −0.4 |
| xz | −0.6 | 0.3 | 0.6 | 0.4 | 5.9 | −0.6 |
| xy | 2.2 | 0.9 | −0.7 | −0.4 | −0.6 | 7.7 |

Its least eigenvalue is 5.6 GPa, so it resists every strain. Its inverse is the compliance S, and one over the sum of S's upper left nine entries is the static bulk modulus under even pressure, 11.8 GPa.

#### Grüneisen parameters

The force constants were calculated again in each of the twelve strained cells. A mode with eigenvector e and angular frequency ω then has γᵢ = −⟨e|∂D/∂εᵢ|e⟩/(2ω²) = −∂ln ω/∂εᵢ, where D is the dynamical matrix, and its volume parameter is the mean of γ along x, y and z. The optical modes at Γ are these. Modes within 0.005 THz share their mean. No separate long-range electric term is added to the phonons, so the splitting of longitudinal from transverse optical modes is missing at Γ and rough near it.

| Mode | THz | Mostly | γ xx | γ yy | γ zz | γ volume |
| --- | --- | --- | --- | --- | --- | --- |
| 4 | 0.55 | Cs 91% | 1.97 | 4.48 | 4.22 | 3.56 |
| 5 | 0.77 | Cs 97% | 5.36 | 3.26 | 1.81 | 3.48 |
| 6 | 0.84 | Cs 88% | 4.66 | 4.74 | 9.18 | 6.19 |
| 7 | 0.95 | Cs 96% | 3.45 | 2.10 | 3.93 | 3.16 |
| 8 | 1.01 | Cs 96% | 1.47 | 2.93 | 2.89 | 2.43 |
| 9 | 1.06 | Cs 96% | 1.02 | 1.31 | 2.60 | 1.64 |
| 10 | 1.11 | Cs 92% | 2.10 | 2.85 | 2.29 | 2.41 |
| 11 | 1.12 | Cs 96% | 2.17 | 1.66 | 2.32 | 2.05 |
| 12 | 1.15 | Cs 94% | 1.80 | 0.92 | 1.24 | 1.32 |
| 13 | 1.23 | Cs 96% | 1.35 | 1.80 | 1.63 | 1.59 |
| 14 | 1.23 | Cs 89% | 1.47 | 2.21 | 1.74 | 1.81 |
| 15 | 1.28 | Cs 98% | 1.13 | 1.54 | 0.38 | 1.02 |
| 16 | 1.30 | Cs 94% | 1.42 | 1.18 | 1.90 | 1.50 |
| 17 | 1.32 | Cs 96% | 2.75 | 2.24 | 3.39 | 2.79 |
| 18 | 1.34 | Cs 95% | 2.41 | 3.34 | 2.17 | 2.64 |
| 19 | 1.37 | Cs 95% | 1.09 | 1.14 | 1.67 | 1.30 |
| 20 | 1.39 | Cs 96% | 1.07 | 1.17 | 0.42 | 0.89 |
| 21 | 1.42 | Cs 98% | 2.38 | 2.27 | 1.99 | 2.21 |
| 22 | 1.47 | Cs 96% | 0.82 | 1.45 | 2.22 | 1.49 |
| 23 | 1.49 | Cs 94% | 2.88 | 2.71 | 3.77 | 3.12 |
| 24 | 1.53 | Cs 96% | 1.03 | 1.83 | 1.47 | 1.44 |
| 25 | 1.55 | Cs 98% | 1.89 | 1.70 | 1.34 | 1.64 |
| 26 | 1.59 | Cs 89% | 1.27 | 1.66 | 1.02 | 1.32 |
| 27 | 1.62 | Cs 96% | 1.66 | 1.45 | 1.03 | 1.38 |
| 28 | 1.66 | Cs 93% | 1.41 | 2.12 | 0.84 | 1.46 |
| 29 | 1.68 | Cs 91% | 2.77 | 2.48 | 3.63 | 2.96 |
| 30 | 1.71 | Cs 95% | 3.13 | 3.11 | 2.67 | 2.97 |
| 31 | 1.73 | Cs 79% | 1.43 | 1.62 | 1.50 | 1.52 |
| 32 | 1.77 | Cs 97% | 0.68 | 1.22 | 0.57 | 0.82 |
| 33 | 1.79 | Cs 95% | 1.31 | 0.80 | 0.73 | 0.95 |
| 34 | 1.81 | Cs 97% | 1.09 | 1.12 | 1.35 | 1.19 |
| 35 | 1.85 | Cs 93% | 0.93 | 1.15 | 0.60 | 0.90 |
| 36 | 1.87 | Cs 86% | 1.71 | 1.16 | 1.34 | 1.41 |
| 37 | 1.88 | Cs 95% | 1.82 | 1.86 | 1.68 | 1.79 |
| 38 | 1.96 | Cs 98% | 0.93 | 1.18 | 0.64 | 0.92 |
| 39 | 2.00 | Cs 95% | 1.48 | 1.68 | 1.19 | 1.45 |
| 40 | 2.04 | Cs 95% | 1.03 | 0.51 | 0.56 | 0.70 |
| 41 | 2.04 | Cs 94% | 0.84 | 1.16 | 1.27 | 1.09 |
| 42 | 2.09 | Cs 98% | 0.83 | 1.05 | 1.41 | 1.10 |
| 43 | 2.13 | Cs 91% | 1.28 | 1.22 | 0.88 | 1.13 |
| 44 | 2.23 | Cs 98% | 1.40 | 1.55 | 1.49 | 1.48 |
| 45 | 2.26 | Cs 92% | 0.76 | 1.02 | 1.34 | 1.04 |
| 46 | 2.32 | Cs 76% | 1.94 | 2.38 | 1.66 | 2.00 |
| 47 | 2.33 | Cs 98% | 1.18 | 0.85 | 0.85 | 0.96 |
| 48 | 2.37 | Cs 80% | 0.95 | 0.98 | 1.34 | 1.09 |
| 49 | 2.39 | Cs 85% | 0.68 | 1.17 | 1.53 | 1.13 |
| 50 | 2.43 | Cs 66% | 1.88 | 2.19 | 1.25 | 1.77 |
| 51 | 2.63 | Cs 62% | 1.11 | 2.21 | 1.42 | 1.58 |
| 52 | 3.35 | Fe 55% | 1.33 | 1.18 | 1.18 | 1.23 |
| 53 | 3.58 | Co 67% | 2.62 | 0.93 | 0.28 | 1.28 |
| 54 | 3.65 | Co 56% | 1.37 | 0.79 | 1.02 | 1.06 |
| 55 | 3.86 | Fe 43% | 0.72 | 1.81 | 0.76 | 1.10 |
| 56 | 4.02 | Sc 72% | 1.60 | 1.87 | 1.14 | 1.54 |
| 57 | 4.22 | Sc 58% | 0.73 | 1.34 | 0.62 | 0.90 |
| 58 | 4.30 | Fe 49% | 0.95 | 1.01 | 0.51 | 0.82 |
| 59 | 4.35 | Co 51% | 0.80 | 1.64 | 0.69 | 1.04 |
| 60 | 4.54 | Sc 76% | 0.22 | 0.70 | 0.25 | 0.39 |
| 61 | 5.89 | H 98% | 1.54 | 3.60 | 0.36 | 1.83 |
| 62 | 6.67 | H 99% | 1.63 | 3.75 | 3.65 | 3.01 |
| 63 | 6.85 | H 98% | 2.52 | 2.90 | 2.18 | 2.53 |
| 64 | 8.82 | H 97% | 2.47 | 1.26 | 1.70 | 1.81 |
| 65 | 9.60 | H 99% | −0.52 | 0.72 | −1.02 | −0.27 |
| 66 | 10.65 | H 99% | 0.34 | 2.70 | −0.77 | 0.76 |
| 67 | 11.31 | H 99% | 2.27 | −0.60 | 1.02 | 0.89 |
| 68 | 11.81 | H 99% | −0.13 | 0.35 | 0.51 | 0.24 |
| 69 | 12.22 | H 99% | −0.11 | 1.04 | 0.54 | 0.49 |
| 70 | 12.36 | H 99% | 0.57 | 1.22 | 0.62 | 0.80 |
| 71 | 12.50 | H 99% | 1.51 | 1.79 | 2.58 | 1.96 |
| 72 | 13.04 | H 99% | 0.87 | 1.55 | 0.36 | 0.93 |
| 73 | 13.15 | H 99% | 0.92 | 0.86 | 1.26 | 1.01 |
| 74 | 13.32 | H 99% | 1.05 | 1.50 | 0.91 | 1.15 |
| 75 | 13.69 | H 99% | 0.91 | 2.54 | 1.02 | 1.49 |
| 76 | 13.87 | H 99% | 1.26 | 1.37 | 0.80 | 1.14 |
| 77 | 14.08 | H 99% | 0.66 | 2.08 | 0.23 | 0.99 |
| 78 | 14.59 | H 99% | 0.66 | 1.46 | −0.04 | 0.69 |
| 79 | 14.95 | H 99% | 0.53 | 0.44 | 1.17 | 0.72 |
| 80 | 15.09 | H 100% | 1.14 | 0.78 | 1.12 | 1.01 |
| 81 | 15.62 | H 99% | 0.05 | 0.46 | 0.02 | 0.18 |
| 82 | 15.73 | H 99% | 0.94 | 0.94 | 0.10 | 0.66 |
| 83 | 16.15 | H 99% | 1.46 | 0.94 | 0.77 | 1.05 |
| 84 | 16.88 | H 99% | 1.07 | 1.26 | 0.26 | 0.86 |
| 85 | 17.20 | H 99% | 1.65 | 1.77 | 1.13 | 1.52 |
| 86 | 17.50 | H 100% | 1.49 | 1.98 | 0.81 | 1.43 |
| 87 | 17.60 | H 99% | 0.53 | 0.87 | 0.74 | 0.71 |
| 88 | 17.68 | H 98% | 0.68 | 0.66 | 0.78 | 0.71 |
| 89 | 17.97 | H 99% | 1.33 | 1.64 | 0.60 | 1.19 |
| 90 | 18.70 | H 99% | 0.84 | 1.03 | 1.13 | 1.00 |
| 91 | 19.07 | H 100% | 1.17 | 0.69 | 1.26 | 1.04 |
| 92 | 19.44 | H 99% | 1.44 | 1.56 | 0.10 | 1.03 |
| 93 | 19.80 | H 99% | 0.80 | 0.60 | 0.76 | 0.72 |
| 94 | 19.99 | H 99% | 1.09 | 0.74 | 0.72 | 0.85 |
| 95 | 20.27 | H 98% | 0.70 | 0.75 | 0.22 | 0.56 |
| 96 | 20.73 | H 98% | 0.55 | 0.66 | 0.33 | 0.51 |
| 97 | 20.89 | H 98% | 0.55 | 0.53 | 0.27 | 0.45 |
| 98 | 21.16 | H 99% | 1.23 | 0.29 | 0.78 | 0.77 |
| 99 | 21.35 | H 99% | 0.91 | 0.19 | 0.34 | 0.48 |
| 100 | 21.48 | H 98% | 0.38 | 0.39 | −0.20 | 0.19 |
| 101 | 21.74 | H 99% | 0.68 | 0.56 | 1.17 | 0.80 |
| 102 | 21.97 | H 97% | 0.42 | 0.21 | 0.22 | 0.28 |
| 103 | 22.02 | H 99% | 0.53 | 0.00 | 0.51 | 0.34 |
| 104 | 22.33 | H 97% | 0.43 | 0.12 | 0.31 | 0.29 |
| 105 | 22.35 | H 98% | 0.46 | 0.22 | 0.23 | 0.31 |
| 106 | 22.48 | H 98% | 0.24 | 0.22 | 0.22 | 0.23 |
| 107 | 22.53 | H 98% | 0.25 | 0.54 | 0.33 | 0.37 |
| 108 | 22.64 | H 99% | 0.20 | 0.38 | 0.40 | 0.32 |
| 109 | 22.75 | H 99% | 0.38 | 0.31 | 0.46 | 0.38 |
| 110 | 22.90 | H 98% | 0.32 | 0.31 | 0.40 | 0.34 |
| 111 | 23.01 | H 99% | 0.35 | 1.16 | 0.98 | 0.83 |
| 112 | 23.36 | H 100% | 0.43 | 0.26 | 0.23 | 0.31 |
| 113 | 23.62 | H 99% | 0.50 | 0.17 | 0.20 | 0.29 |
| 114 | 23.82 | H 100% | 0.18 | 0.09 | 0.42 | 0.23 |
| 115 | 24.08 | H 98% | 0.75 | 0.66 | 0.78 | 0.73 |
| 116 | 24.16 | H 100% | 0.09 | −0.09 | −0.07 | −0.02 |
| 117 | 24.43 | H 99% | 0.31 | 0.43 | 0.17 | 0.30 |
| 118 | 24.64 | H 100% | 0.23 | 0.30 | 0.27 | 0.27 |
| 119 | 25.46 | H 100% | 0.28 | 0.21 | 0.22 | 0.24 |
| 120 | 26.24 | H 100% | 0.29 | 0.27 | 0.29 | 0.28 |
| 121 | 26.70 | H 100% | 0.05 | 0.18 | 0.21 | 0.15 |
| 122 | 27.92 | H 100% | 0.21 | 0.31 | −0.34 | 0.06 |
| 123 | 33.87 | H 98% | 0.07 | 0.07 | 1.64 | 0.59 |
| 124 | 34.59 | H 97% | 0.37 | 0.32 | 0.25 | 0.31 |
| 125 | 34.80 | H 97% | 0.57 | 0.60 | −0.22 | 0.32 |
| 126 | 36.38 | H 100% | 0.60 | 0.51 | 0.03 | 0.38 |
| 127 | 37.58 | H 99% | 0.03 | 0.35 | 0.53 | 0.30 |
| 128 | 39.41 | H 97% | 0.17 | 0.02 | 0.63 | 0.27 |
| 129 | 41.40 | H 100% | 0.12 | 0.27 | 0.36 | 0.25 |
| 130 | 42.09 | H 96% | 0.51 | 0.60 | 0.14 | 0.42 |
| 131 | 42.23 | H 96% | 0.61 | 0.57 | 0.14 | 0.44 |
| 132 | 42.58 | H 96% | 0.58 | 0.32 | 0.23 | 0.38 |
| 133 | 43.26 | H 97% | 0.59 | 0.32 | 0.62 | 0.51 |
| 134 | 45.28 | H 97% | 0.46 | 0.66 | 0.18 | 0.43 |
| 135 | 47.81 | H 100% | 0.67 | 0.42 | 0.02 | 0.37 |
| 136 | 49.48 | H 100% | 0.28 | 0.64 | 0.20 | 0.37 |
| 137 | 49.62 | H 99% | 0.25 | 0.16 | 0.75 | 0.39 |
| 138 | 49.80 | H 100% | 0.40 | 0.38 | 0.20 | 0.33 |
| 139 | 50.80 | H 100% | 0.28 | 0.41 | 0.19 | 0.29 |
| 140 | 51.19 | H 100% | 0.31 | 0.20 | 0.30 | 0.27 |
| 141 | 52.31 | H 99% | 0.12 | 0.10 | 0.21 | 0.14 |
| 142 | 53.28 | H 99% | 0.13 | 0.05 | 0.16 | 0.11 |
| 143 | 54.11 | H 99% | 0.10 | 0.09 | 0.08 | 0.09 |
| 144 | 55.75 | H 100% | 0.04 | 0.14 | −0.03 | 0.05 |

Over the whole mesh, with the branches numbered by frequency at each wave vector:

| Branch | Range (THz) | Mean γ | Its standard deviation | Heat capacity at 300 K (k) | Mostly |
| --- | --- | --- | --- | --- | --- |
| 1 | 0.11 to 0.59 | 2.62 | 1.46 | 1.000 | Cs 91% |
| 2 | 0.15 to 0.68 | 2.20 | 0.88 | 0.999 | Cs 91% |
| 3 | 0.24 to 0.72 | 2.81 | 1.26 | 0.999 | Cs 91% |
| 4 | 0.56 to 0.79 | 2.98 | 1.19 | 0.999 | Cs 93% |
| 5 | 0.74 to 0.84 | 3.29 | 1.13 | 0.999 | Cs 92% |
| 6 | 0.80 to 0.91 | 3.29 | 1.25 | 0.998 | Cs 93% |
| 7 | 0.86 to 0.95 | 2.65 | 1.04 | 0.998 | Cs 94% |
| 8 | 0.93 to 1.03 | 2.03 | 0.56 | 0.998 | Cs 94% |
| 9 | 0.99 to 1.06 | 1.99 | 0.69 | 0.998 | Cs 95% |
| 10 | 1.02 to 1.10 | 2.09 | 0.81 | 0.998 | Cs 95% |
| 11 | 1.06 to 1.14 | 1.93 | 0.76 | 0.997 | Cs 95% |
| 12 | 1.09 to 1.19 | 1.86 | 0.69 | 0.997 | Cs 95% |
| 13 | 1.14 to 1.23 | 1.80 | 0.53 | 0.997 | Cs 95% |
| 14 | 1.18 to 1.24 | 1.79 | 0.49 | 0.997 | Cs 95% |
| 15 | 1.22 to 1.27 | 1.80 | 0.49 | 0.997 | Cs 95% |
| 16 | 1.25 to 1.31 | 1.89 | 0.60 | 0.996 | Cs 94% |
| 17 | 1.28 to 1.34 | 1.96 | 0.59 | 0.996 | Cs 95% |
| 18 | 1.32 to 1.36 | 2.13 | 0.56 | 0.996 | Cs 95% |
| 19 | 1.34 to 1.39 | 1.78 | 0.37 | 0.996 | Cs 95% |
| 20 | 1.37 to 1.42 | 1.88 | 0.43 | 0.996 | Cs 96% |
| 21 | 1.40 to 1.45 | 2.19 | 0.59 | 0.996 | Cs 95% |
| 22 | 1.43 to 1.50 | 1.88 | 0.43 | 0.995 | Cs 93% |
| 23 | 1.46 to 1.55 | 1.96 | 0.56 | 0.995 | Cs 94% |
| 24 | 1.50 to 1.57 | 1.79 | 0.47 | 0.995 | Cs 94% |
| 25 | 1.53 to 1.59 | 1.66 | 0.45 | 0.995 | Cs 94% |
| 26 | 1.56 to 1.62 | 1.62 | 0.40 | 0.995 | Cs 93% |
| 27 | 1.59 to 1.63 | 1.63 | 0.60 | 0.994 | Cs 94% |
| 28 | 1.62 to 1.68 | 1.74 | 0.53 | 0.994 | Cs 94% |
| 29 | 1.65 to 1.71 | 1.86 | 0.63 | 0.994 | Cs 92% |
| 30 | 1.66 to 1.74 | 1.74 | 0.56 | 0.994 | Cs 91% |
| 31 | 1.70 to 1.77 | 1.62 | 0.60 | 0.994 | Cs 92% |
| 32 | 1.73 to 1.79 | 1.38 | 0.36 | 0.993 | Cs 93% |
| 33 | 1.77 to 1.82 | 1.38 | 0.37 | 0.993 | Cs 94% |
| 34 | 1.79 to 1.85 | 1.40 | 0.34 | 0.993 | Cs 94% |
| 35 | 1.83 to 1.88 | 1.36 | 0.33 | 0.993 | Cs 94% |
| 36 | 1.86 to 1.90 | 1.35 | 0.27 | 0.993 | Cs 93% |
| 37 | 1.88 to 1.95 | 1.32 | 0.30 | 0.992 | Cs 93% |
| 38 | 1.91 to 1.98 | 1.27 | 0.29 | 0.992 | Cs 95% |
| 39 | 1.95 to 2.02 | 1.25 | 0.22 | 0.992 | Cs 95% |
| 40 | 1.98 to 2.06 | 1.26 | 0.24 | 0.991 | Cs 95% |
| 41 | 2.01 to 2.09 | 1.17 | 0.17 | 0.991 | Cs 95% |
| 42 | 2.06 to 2.13 | 1.20 | 0.20 | 0.991 | Cs 95% |
| 43 | 2.09 to 2.15 | 1.12 | 0.15 | 0.990 | Cs 95% |
| 44 | 2.14 to 2.22 | 1.11 | 0.20 | 0.990 | Cs 95% |
| 45 | 2.18 to 2.26 | 1.07 | 0.13 | 0.990 | Cs 94% |
| 46 | 2.21 to 2.31 | 1.15 | 0.12 | 0.989 | Cs 92% |
| 47 | 2.28 to 2.35 | 1.27 | 0.13 | 0.989 | Cs 86% |
| 48 | 2.34 to 2.38 | 1.31 | 0.10 | 0.988 | Cs 86% |
| 49 | 2.40 to 2.44 | 1.61 | 0.19 | 0.988 | Cs 66% |
| 50 | 2.43 to 2.49 | 1.49 | 0.15 | 0.987 | Cs 71% |
| 51 | 2.63 to 2.65 | 1.61 | 0.06 | 0.985 | Cs 61% |
| 52 | 3.31 to 3.50 | 1.30 | 0.10 | 0.976 | Fe 58% |
| 53 | 3.57 to 3.68 | 1.12 | 0.09 | 0.973 | Co 68% |
| 54 | 3.64 to 3.80 | 1.15 | 0.07 | 0.971 | Co 54% |
| 55 | 3.86 to 4.02 | 1.03 | 0.11 | 0.967 | Fe 46% |
| 56 | 4.02 to 4.16 | 1.35 | 0.16 | 0.965 | Sc 56% |
| 57 | 4.17 to 4.37 | 0.95 | 0.12 | 0.962 | Sc 41% |
| 58 | 4.25 to 4.46 | 0.83 | 0.10 | 0.960 | Sc 41% |
| 59 | 4.34 to 4.54 | 0.79 | 0.13 | 0.959 | Fe 39% |
| 60 | 4.54 to 4.75 | 0.43 | 0.08 | 0.956 | Sc 65% |
| 61 | 5.89 to 5.97 | 1.84 | 0.03 | 0.929 | H 97% |
| 62 | 6.61 to 6.75 | 3.15 | 0.22 | 0.910 | H 98% |
| 63 | 6.81 to 6.92 | 2.39 | 0.20 | 0.906 | H 98% |
| 64 | 8.78 to 8.89 | 1.79 | 0.04 | 0.849 | H 97% |
| 65 | 9.58 to 9.61 | −0.26 | 0.01 | 0.825 | H 99% |
| 66 | 10.60 to 10.73 | 0.75 | 0.01 | 0.789 | H 99% |
| 67 | 11.30 to 11.32 | 0.90 | 0.01 | 0.767 | H 99% |
| 68 | 11.81 to 11.82 | 0.26 | 0.01 | 0.749 | H 99% |
| 69 | 12.16 to 12.22 | 0.56 | 0.09 | 0.735 | H 99% |
| 70 | 12.23 to 12.39 | 0.71 | 0.07 | 0.731 | H 99% |
| 71 | 12.50 to 12.82 | 1.77 | 0.11 | 0.718 | H 99% |
| 72 | 13.00 to 13.12 | 0.93 | 0.05 | 0.704 | H 99% |
| 73 | 13.13 to 13.17 | 1.01 | 0.02 | 0.700 | H 99% |
| 74 | 13.17 to 13.33 | 1.08 | 0.08 | 0.697 | H 99% |
| 75 | 13.62 to 14.01 | 1.44 | 0.05 | 0.678 | H 99% |
| 76 | 13.88 to 14.31 | 0.80 | 0.34 | 0.664 | H 99% |
| 77 | 14.09 to 14.56 | 0.71 | 0.25 | 0.656 | H 99% |
| 78 | 14.47 to 14.73 | 0.82 | 0.23 | 0.647 | H 99% |
| 79 | 14.92 to 15.38 | 0.88 | 0.16 | 0.628 | H 99% |
| 80 | 15.06 to 15.66 | 1.03 | 0.24 | 0.619 | H 99% |
| 81 | 15.57 to 15.90 | 0.35 | 0.29 | 0.608 | H 99% |
| 82 | 15.71 to 16.08 | 0.88 | 0.25 | 0.599 | H 99% |
| 83 | 16.03 to 16.43 | 1.29 | 0.17 | 0.587 | H 99% |
| 84 | 16.73 to 17.29 | 0.87 | 0.22 | 0.557 | H 99% |
| 85 | 17.18 to 17.47 | 1.32 | 0.26 | 0.548 | H 99% |
| 86 | 17.28 to 17.59 | 1.05 | 0.25 | 0.541 | H 99% |
| 87 | 17.50 to 17.93 | 0.76 | 0.22 | 0.535 | H 99% |
| 88 | 17.69 to 18.30 | 1.06 | 0.15 | 0.525 | H 99% |
| 89 | 17.89 to 18.71 | 0.99 | 0.13 | 0.510 | H 99% |
| 90 | 18.62 to 19.12 | 0.98 | 0.06 | 0.495 | H 99% |
| 91 | 18.82 to 19.28 | 0.97 | 0.08 | 0.484 | H 99% |
| 92 | 18.90 to 19.66 | 0.98 | 0.07 | 0.476 | H 99% |
| 93 | 19.62 to 19.93 | 0.73 | 0.07 | 0.461 | H 99% |
| 94 | 19.90 to 20.16 | 0.74 | 0.10 | 0.452 | H 99% |
| 95 | 20.21 to 20.46 | 0.56 | 0.11 | 0.444 | H 99% |
| 96 | 20.43 to 20.85 | 0.68 | 0.11 | 0.432 | H 99% |
| 97 | 20.86 to 20.94 | 0.31 | 0.07 | 0.424 | H 97% |
| 98 | 20.99 to 21.27 | 0.90 | 0.07 | 0.416 | H 99% |
| 99 | 21.35 to 21.36 | 0.47 | 0.01 | 0.410 | H 99% |
| 100 | 21.44 to 21.48 | 0.17 | 0.02 | 0.406 | H 98% |
| 101 | 21.69 to 21.92 | 0.63 | 0.12 | 0.396 | H 99% |
| 102 | 21.84 to 22.03 | 0.35 | 0.09 | 0.391 | H 98% |
| 103 | 22.02 to 22.08 | 0.35 | 0.02 | 0.389 | H 99% |
| 104 | 22.14 to 22.34 | 0.40 | 0.08 | 0.381 | H 98% |
| 105 | 22.32 to 22.44 | 0.32 | 0.04 | 0.378 | H 98% |
| 106 | 22.41 to 22.53 | 0.32 | 0.06 | 0.375 | H 98% |
| 107 | 22.52 to 22.59 | 0.33 | 0.02 | 0.372 | H 98% |
| 108 | 22.60 to 22.69 | 0.29 | 0.06 | 0.370 | H 98% |
| 109 | 22.70 to 22.77 | 0.33 | 0.03 | 0.368 | H 99% |
| 110 | 22.75 to 23.01 | 0.46 | 0.09 | 0.363 | H 99% |
| 111 | 23.00 to 23.22 | 0.52 | 0.11 | 0.356 | H 99% |
| 112 | 23.35 to 23.52 | 0.25 | 0.06 | 0.347 | H 100% |
| 113 | 23.59 to 23.92 | 0.38 | 0.06 | 0.338 | H 100% |
| 114 | 23.82 to 24.06 | 0.39 | 0.12 | 0.333 | H 100% |
| 115 | 24.07 to 24.13 | 0.66 | 0.09 | 0.329 | H 99% |
| 116 | 24.13 to 24.20 | 0.00 | 0.03 | 0.327 | H 100% |
| 117 | 24.42 to 24.44 | 0.30 | 0.01 | 0.319 | H 99% |
| 118 | 24.63 to 24.65 | 0.27 | 0.01 | 0.314 | H 100% |
| 119 | 25.46 to 25.49 | 0.23 | 0.00 | 0.292 | H 100% |
| 120 | 26.23 to 26.25 | 0.28 | 0.00 | 0.273 | H 100% |
| 121 | 26.70 to 26.72 | 0.15 | 0.00 | 0.262 | H 100% |
| 122 | 27.69 to 27.91 | 0.03 | 0.01 | 0.238 | H 100% |
| 123 | 33.84 to 34.04 | 0.59 | 0.01 | 0.130 | H 98% |
| 124 | 34.59 to 34.81 | 0.30 | 0.04 | 0.121 | H 97% |
| 125 | 34.81 to 35.06 | 0.32 | 0.04 | 0.117 | H 97% |
| 126 | 36.37 to 36.53 | 0.38 | 0.01 | 0.101 | H 100% |
| 127 | 37.49 to 37.67 | 0.31 | 0.00 | 0.089 | H 99% |
| 128 | 39.32 to 39.51 | 0.28 | 0.00 | 0.073 | H 97% |
| 129 | 41.33 to 41.47 | 0.25 | 0.00 | 0.059 | H 100% |
| 130 | 41.82 to 42.28 | 0.45 | 0.04 | 0.054 | H 96% |
| 131 | 42.21 to 42.53 | 0.39 | 0.04 | 0.052 | H 96% |
| 132 | 42.59 to 43.00 | 0.39 | 0.01 | 0.050 | H 96% |
| 133 | 43.26 to 43.67 | 0.50 | 0.01 | 0.047 | H 97% |
| 134 | 45.27 to 45.41 | 0.44 | 0.00 | 0.037 | H 97% |
| 135 | 47.43 to 47.79 | 0.36 | 0.00 | 0.029 | H 100% |
| 136 | 49.42 to 49.49 | 0.38 | 0.01 | 0.023 | H 100% |
| 137 | 49.48 to 49.62 | 0.39 | 0.01 | 0.023 | H 100% |
| 138 | 49.79 to 49.89 | 0.32 | 0.00 | 0.022 | H 100% |
| 139 | 50.36 to 50.78 | 0.31 | 0.01 | 0.020 | H 100% |
| 140 | 51.13 to 51.25 | 0.27 | 0.00 | 0.019 | H 100% |
| 141 | 52.32 to 52.40 | 0.15 | 0.00 | 0.016 | H 99% |
| 142 | 53.28 to 53.34 | 0.11 | 0.00 | 0.014 | H 99% |
| 143 | 54.10 to 54.16 | 0.09 | 0.00 | 0.013 | H 99% |
| 144 | 55.73 to 55.78 | 0.05 | 0.00 | 0.011 | H 100% |

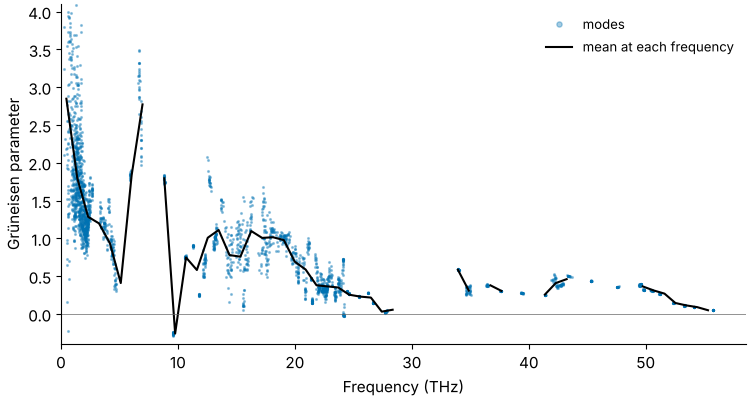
The volume Grüneisen parameters of 2,500 modes of ordering F3-1 picked at random from the mesh, of which 13 lie outside the plot. A positive one softens as the crystal swells. Modes with a negative one hold 1.2% of the heat capacity at 300 K.

#### Expansion to first order

Warming at a fixed cell builds up a thermal pressure, positive in compression, whose slope with temperature is Σ c·γᵢ/V over the modes, where c is a mode's heat capacity. Letting the cell yield turns that into α = S·Σ c·γ/V. At 300 K, Cv = 1.9340 k per atom and V = 22.273 Å³ per atom, so Cv/V = 1.1989 MPa/K.

| Direction | γ, weighted by heat capacity | Thermal pressure's slope (MPa/K) | α (10⁻⁶/K) |
| --- | --- | --- | --- |
| xx | 1.324 | 1.587 | 31.86 |
| yy | 1.492 | 1.789 | 49.06 |
| zz | 1.301 | 1.560 | 55.81 |
| yz | −0.191 | −0.228 | −29.44 |
| xz | −0.341 | −0.409 | −69.63 |
| xy | 0.321 | 0.384 | 32.64 |

The first three add up to a volume coefficient of 136.7×10⁻⁶/K, and the shears are engineering strains. The tensor's principal values are 6.4, 38.8, 91.6×10⁻⁶/K. Zero-point motion alone swells the static cell by 3.02% in volume. The heat capacity at constant pressure adds T·V·α·C·α, which is 0.1322 k per atom at 300 K.

| T (K) | γ = αBV/Cv | α along a (10⁻⁶/K) | along b | along c | α volume | Volume over the static one (%) | Cp (J/(K mol of atoms)) |
| --- | --- | --- | --- | --- | --- | --- | --- |
| 30 | 1.876 | 12.78 | 24.66 | 18.49 | 64.90 | 3.110 | 5.507 |
| 40 | 1.801 | 15.93 | 29.98 | 22.01 | 78.07 | 3.182 | 6.917 |
| 50 | 1.757 | 18.05 | 33.58 | 24.23 | 86.61 | 3.265 | 7.887 |
| 75 | 1.699 | 21.08 | 39.22 | 27.30 | 98.89 | 3.499 | 9.373 |
| 100 | 1.660 | 22.82 | 42.83 | 28.96 | 106.07 | 3.755 | 10.353 |
| 125 | 1.620 | 24.19 | 45.64 | 30.12 | 111.56 | 4.028 | 11.229 |
| 150 | 1.575 | 25.48 | 48.06 | 31.10 | 116.36 | 4.313 | 12.111 |
| 200 | 1.486 | 27.91 | 52.02 | 32.82 | 124.68 | 4.916 | 13.910 |
| 250 | 1.408 | 30.05 | 55.04 | 34.30 | 131.40 | 5.557 | 15.628 |
| 300 | 1.346 | 31.81 | 57.30 | 35.54 | 136.73 | 6.228 | 17.179 |
| 350 | 1.297 | 33.23 | 59.02 | 36.56 | 140.92 | 6.922 | 18.550 |

Under 30 K the mesh is too coarse for the few modes that count. By 400 K the strain from warming has passed 1.7% in the mean or 3% in one direction, and a theory of first order gives no value.

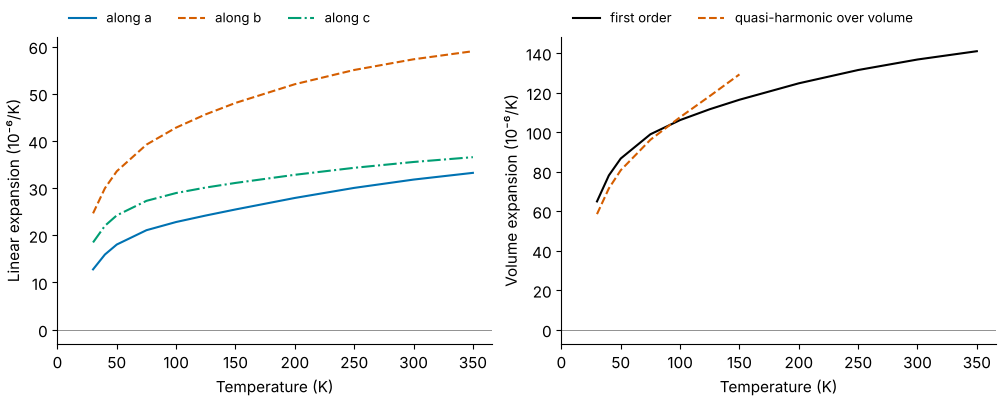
The coefficients of thermal expansion of ordering F3-1, along the conventional cell's axes to first order (left) and of its volume (right). The first-order curves end before the strain from warming passes 1.7% in the mean or 3% in one direction. The quasi-harmonic curve ends where its least free energy leaves the volumes in the fit, or at 1,000 K.

#### The quasi-harmonic approximation over volume

At each of these volumes the cell's shape and the atoms were relaxed in the static potential, and the phonons were calculated again. Energies are in meV per atom, the static one being measured from the static minimum.

| Change (%) | Volume (Å³/atom) | Static energy | Static pressure (GPa) | Lowest mode (THz) | Mean (THz) | Phonons' free energy at 0 K | 300 K | 600 K | 900 K | In the fit |
| --- | --- | --- | --- | --- | --- | --- | --- | --- | --- | --- |
| −3.5 | 21.493 | 1.06 | 0.442 | 0.11 | 15.805 | 98.05 | 49.32 | −54.49 | −191.10 | yes |
| −2.0 | 21.827 | 0.35 | 0.247 | 0.11 | 15.687 | 97.32 | 47.95 | −56.75 | −194.33 | yes |
| −1.0 | 22.050 | 0.09 | 0.125 | 0.11 | 15.618 | 96.89 | 47.42 | −57.53 | −195.39 | yes |
| 0.0 | 22.273 | 0.00 | 0.000 | 0.11 | 15.542 | 96.42 | 46.59 | −58.89 | −197.33 | yes |
| 1.0 | 22.495 | 0.08 | −0.110 | 0.10 | 15.461 | 95.91 | 45.47 | −60.82 | −200.12 | yes |
| 2.0 | 22.718 | 0.30 | −0.208 | 0.11 | 15.396 | 95.51 | 44.82 | −61.87 | −201.61 | yes |
| 3.5 | 23.052 | 0.88 | −0.347 | 0.10 | 15.287 | 94.83 | 43.44 | −64.23 | −204.99 | yes |
| 5.0 | 23.386 | 1.74 | −0.467 | 0.09 | 15.191 | 94.24 | 42.32 | −66.11 | −207.69 | yes |
| 7.0 | 23.832 | 3.24 | −0.612 | 0.09 | 15.065 | 93.45 | 40.48 | −69.31 | −212.34 | no |
| 9.5 | 24.389 | 5.62 | −0.757 | 0.09 | 14.943 | 92.70 | 38.98 | −71.86 | −216.00 | no |

Modes that are imaginary or under 0.1 THz are left out of the sums, and take their entropy with them. So the fit uses the longest run of volumes round the static one in which a real lowest mode keeps a third of its frequency, the share that is left out changes by under 0.05%, the cell relaxed, and the results lie on smooth curves.

The static energy is fitted by a third-order Birch–Murnaghan curve, which gives the calculated pressures within 0.01 GPa, and the phonons' free energy by a parabola, which misses it at 300 K by at most 0.150 meV per atom. Their sum F is least at the equilibrium volume. There B = V·∂²F/∂V², α = (∂s/∂V)/B with s the entropy, and Cp = Cv + T·V·B·α².

| T (K) | Volume (Å³/atom) | B (GPa) | α volume (10⁻⁶/K) | The same to first order | Cp (J/(K mol of atoms)) |
| --- | --- | --- | --- | --- | --- |
| 0 | 22.9561 | 10.0 | 0.0 | 0.0 | 0.000 |
| 50 | 23.0062 | 9.7 | 80.7 | 86.6 | 8.001 |
| 75 | 23.0574 | 9.5 | 96.1 | 98.9 | 9.436 |
| 100 | 23.1160 | 9.3 | 107.5 | 106.1 | 10.396 |
| 125 | 23.1814 | 9.0 | 118.2 | 111.6 | 11.275 |
| 150 | 23.2533 | 8.7 | 129.2 | 116.4 | 12.177 |

By 200 K the least free energy has left the volumes in the fit, and no value is given.

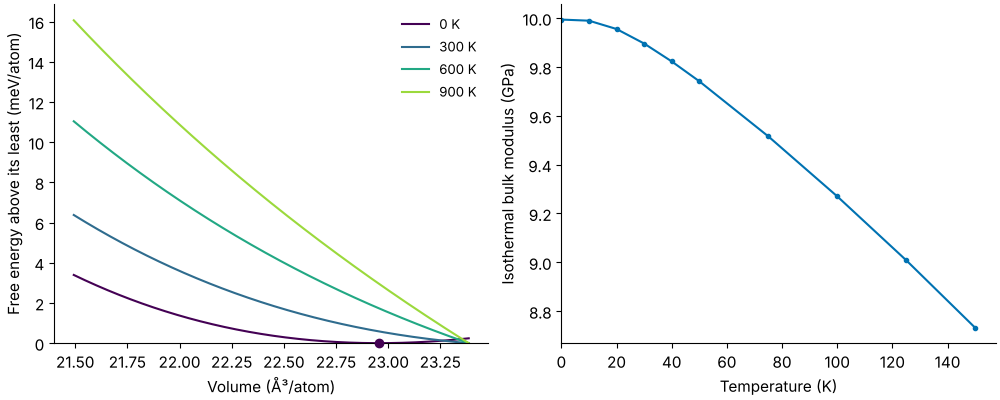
The fitted quasi-harmonic free energy of ordering F3-1 against volume, each curve measured from its own lowest value, with a dot on each minimum that lies inside the range (left). The bulk modulus is the curvature at the minimum (right).

#### Error bars

The first-order calculation was repeated with a supercell of 144 atoms, a mesh of 6×6×4 and strains of ±1.0%. Its lowest mode is 0.14 THz. At 300 K the two runs give the following.

| Run | α along a (10⁻⁶/K) | along b | along c | α volume | γ = αBV/Cv | Static B (GPa) | Cp (J/(K mol of atoms)) | Entropy (J/(K mol of atoms)) |
| --- | --- | --- | --- | --- | --- | --- | --- | --- |
| Main | 31.81 | 57.30 | 35.54 | 136.73 | 1.35 | 11.80 | 17.18 | 27.04 |
| Repeated | 23.60 | 54.99 | 20.15 | 110.36 | 1.07 | 11.63 | 16.76 | 27.08 |

The route over volume ends at 150 K, so the two theories' difference there is carried to 300 K in proportion to the temperature.

The potential was tested against r²SCAN+rVV10 (with parallel spins, and U = 1.50 eV on Fe, from the calculation of U) in a cell of 48 atoms of ordering F3-1, at rest and with every atom moved at random by about 0.06 Å along each axis, one way and then the opposite way. The part of the forces that changes sign is harmonic, and the part that keeps its sign is anharmonic.

| Part | DFT's rms force (eV/Å) | The potential's over DFT's, by least squares | Rms miss |
| --- | --- | --- | --- |
| Harmonic | 0.4272 | 1.02 | 4% |
| Anharmonic | 0.0689 | 1.04 | 8% |

Scaling each set of constants to match DFT gives a further row. The expansion goes as the cubic constants over the square of the harmonic ones, γ as their plain ratio, B as the harmonic ones, and the entropy as −1.5R times their logarithm.

| Value | Source | Arithmetic | Change |
| --- | --- | --- | --- |
| Volume expansion, first order (10⁻⁶/K) | supercell, mesh and strain | 110.36 − 136.73 | −26.37 |
| Volume expansion, first order (10⁻⁶/K) | the two theories | (129.19 − 116.36) × 300/150 | 25.66 |
| Volume expansion, first order (10⁻⁶/K) | the overall force ratio to DFT | 136.73 × (1.02²/1.04 − 1) | 0.05 |
| Grüneisen parameter, αBV/Cv | supercell, mesh and strain | 1.07 − 1.35 | −0.28 |
| Grüneisen parameter, αBV/Cv | the two theories | 25.66 × 0.0098, which is BV/Cv in 10⁶ K | 0.25 |
| Grüneisen parameter, αBV/Cv | the overall force ratio to DFT | 1.35 × (1.02/1.04 − 1) | −0.03 |
| Cp (J/(K mol of atoms)) | supercell, mesh and strain | 16.76 − 17.18 | −0.42 |
| Cp (J/(K mol of atoms)) | the expansion's bar | 2 × 36.79/136.73 × 1.10, which is Cp − Cv | 0.59 |
| Vibrational entropy (J/(K mol of atoms)) | supercell, mesh and strain | 27.08 − 27.04 | 0.04 |
| Vibrational entropy (J/(K mol of atoms)) | the overall force ratio to DFT | 1.5R × ln 1.02 | 0.25 |
| Static bulk modulus (GPa) | supercell, mesh and strain | 11.63 − 11.80 | −0.17 |
| Static bulk modulus (GPa) | the overall force ratio to DFT | 11.80 × (1/1.02 − 1) | −0.23 |

A value's bar is the root of the sum of the squares of its changes, and at least one in the last place that is printed.

### Ordering F3-2

The ordering (P1, 48 atoms) was taken from DFT and relaxed again in the learned potential, since phonons need a structure at rest in the forces that are used. Its volume went from 21.869 to 22.296 Å³ per atom, a change of 2.0%, and the furthest that an atom moved within the cell was 0.326 Å. The conventional cell is then a = 10.335, b = 10.351 and c = 11.783 Å, with α = 64.2°, β = 80.9° and γ = 70.6°.

The force constants come from moving each of the 48 atoms of the primitive cell by ±0.02 Å along three axes, in a supercell of 288 atoms whose shortest repeat is 18.8 Å. On a mesh of 8×8×6 wave vectors, which avoids Γ, the frequencies reach 55.95 THz and average 15.56 THz. The lowest is 0.09 THz, so none is imaginary.

The mesh's modes are spread as follows, per atom of the crystal. Each mode is divided among the elements by their shares of its kinetic energy.

| Frequency (THz) | All | H | Sc | Fe | Co | Ga | Cs |
| --- | --- | --- | --- | --- | --- | --- | --- |
| 0.00 to 1.87 | 0.7377 | 0.0052 | 0.0046 | 0.0054 | 0.0058 | 0.0256 | 0.6912 |
| 1.87 to 3.73 | 0.3677 | 0.0056 | 0.0019 | 0.0199 | 0.0166 | 0.0334 | 0.2904 |
| 3.73 to 5.60 | 0.1445 | 0.0102 | 0.0506 | 0.0323 | 0.0355 | 0.0002 | 0.0158 |
| 5.60 to 7.46 | 0.0625 | 0.0613 | 0.0003 | 0.0000 | 0.0000 | 0.0002 | 0.0006 |
| 7.46 to 9.33 | 0.0208 | 0.0204 | 0.0002 | 0.0000 | 0.0000 | 0.0000 | 0.0002 |
| 9.33 to 11.19 | 0.0625 | 0.0620 | 0.0001 | 0.0002 | 0.0000 | 0.0000 | 0.0002 |
| 11.19 to 13.06 | 0.1250 | 0.1242 | 0.0001 | 0.0002 | 0.0000 | 0.0000 | 0.0004 |
| 13.06 to 14.92 | 0.0980 | 0.0972 | 0.0004 | 0.0000 | 0.0000 | 0.0000 | 0.0003 |
| 14.92 to 16.79 | 0.0895 | 0.0888 | 0.0004 | 0.0001 | 0.0000 | 0.0000 | 0.0002 |
| 16.79 to 18.65 | 0.1503 | 0.1489 | 0.0008 | 0.0003 | 0.0000 | 0.0000 | 0.0002 |
| 18.65 to 20.52 | 0.1271 | 0.1257 | 0.0006 | 0.0005 | 0.0000 | 0.0001 | 0.0002 |
| 20.52 to 22.38 | 0.2185 | 0.2147 | 0.0002 | 0.0010 | 0.0015 | 0.0009 | 0.0001 |
| 22.38 to 24.25 | 0.1708 | 0.1690 | 0.0001 | 0.0001 | 0.0003 | 0.0011 | 0.0001 |
| 24.25 to 26.11 | 0.1042 | 0.1037 | 0.0000 | 0.0001 | 0.0003 | 0.0000 | 0.0000 |
| 26.11 to 27.98 | 0.0578 | 0.0578 | 0.0000 | 0.0000 | 0.0001 | 0.0000 | 0.0000 |
| 27.98 to 29.85 | 0.0047 | 0.0047 | 0.0000 | 0.0000 | 0.0000 | 0.0000 | 0.0000 |
| 31.71 to 33.58 | 0.0186 | 0.0182 | 0.0004 | 0.0000 | 0.0000 | 0.0000 | 0.0000 |
| 33.58 to 35.44 | 0.0439 | 0.0426 | 0.0014 | 0.0000 | 0.0000 | 0.0000 | 0.0000 |
| 35.44 to 37.31 | 0.0208 | 0.0207 | 0.0001 | 0.0000 | 0.0000 | 0.0000 | 0.0000 |
| 37.31 to 39.17 | 0.0208 | 0.0206 | 0.0002 | 0.0000 | 0.0000 | 0.0000 | 0.0000 |
| 39.17 to 41.04 | 0.0208 | 0.0202 | 0.0000 | 0.0000 | 0.0006 | 0.0000 | 0.0000 |
| 41.04 to 42.90 | 0.0890 | 0.0865 | 0.0000 | 0.0018 | 0.0006 | 0.0000 | 0.0000 |
| 42.90 to 44.77 | 0.0152 | 0.0147 | 0.0000 | 0.0003 | 0.0001 | 0.0000 | 0.0000 |
| 44.77 to 46.63 | 0.0208 | 0.0201 | 0.0000 | 0.0000 | 0.0007 | 0.0000 | 0.0000 |
| 46.63 to 48.50 | 0.0417 | 0.0416 | 0.0000 | 0.0001 | 0.0000 | 0.0000 | 0.0000 |
| 48.50 to 50.36 | 0.0417 | 0.0416 | 0.0000 | 0.0001 | 0.0000 | 0.0000 | 0.0000 |
| 50.36 to 52.23 | 0.0208 | 0.0207 | 0.0000 | 0.0000 | 0.0001 | 0.0000 | 0.0000 |
| 52.23 to 54.09 | 0.0625 | 0.0620 | 0.0000 | 0.0000 | 0.0000 | 0.0005 | 0.0000 |
| 54.09 to 55.96 | 0.0417 | 0.0414 | 0.0000 | 0.0000 | 0.0000 | 0.0003 | 0.0000 |

#### Heat capacity and entropy

With x = hν/kT, a mode adds k·x²eˣ/(eˣ − 1)² to the heat capacity, k[x/(eˣ − 1) − ln(1 − e⁻ˣ)] to the entropy, and hν/2 + kT ln(1 − e⁻ˣ) to the free energy. These are averaged over the mesh, and given per atom. The mean square frequency is 473.68 THz², which corresponds to a Debye temperature of (h/k)·√(5⟨ν²⟩/3) = 1348 K.

| T (K) | Free energy (meV) | Energy (meV) | Entropy (k) | Cv (k) | Cv (J/(g K)) |
| --- | --- | --- | --- | --- | --- |
| 0 | 96.50 | 96.50 | 0.0000 | 0.0000 | 0.0000 |
| 30 | 96.12 | 97.22 | 0.4218 | 0.6611 | 0.1107 |
| 40 | 95.67 | 97.86 | 0.6362 | 0.8265 | 0.1384 |
| 50 | 95.03 | 98.62 | 0.8335 | 0.9391 | 0.1572 |
| 75 | 92.77 | 100.85 | 1.2498 | 1.1079 | 0.1855 |
| 100 | 89.71 | 103.36 | 1.5839 | 1.2154 | 0.2035 |
| 125 | 85.98 | 106.08 | 1.8653 | 1.3097 | 0.2192 |
| 150 | 81.69 | 109.00 | 2.1124 | 1.4041 | 0.2350 |
| 200 | 71.64 | 115.46 | 2.5426 | 1.5952 | 0.2670 |
| 250 | 59.86 | 122.73 | 2.9182 | 1.7746 | 0.2971 |
| 300 | 46.55 | 130.72 | 3.2560 | 1.9322 | 0.3234 |
| 350 | 31.85 | 139.35 | 3.5643 | 2.0671 | 0.3460 |
| 400 | 15.87 | 148.51 | 3.8480 | 2.1820 | 0.3652 |
| 450 | −1.28 | 158.12 | 4.1108 | 2.2797 | 0.3816 |
| 500 | −19.53 | 168.13 | 4.3554 | 2.3632 | 0.3956 |
| 600 | −59.01 | 189.10 | 4.7987 | 2.4961 | 0.4178 |
| 700 | −102.09 | 211.05 | 5.1912 | 2.5948 | 0.4344 |
| 800 | −148.36 | 233.75 | 5.5428 | 2.6691 | 0.4468 |
| 900 | −197.52 | 257.01 | 5.8606 | 2.7259 | 0.4563 |
| 1000 | −249.29 | 280.69 | 6.1502 | 2.7699 | 0.4637 |

#### Stiffness

The cell was strained by ±0.6% in each of the six Voigt directions, with shears as engineering strains, and its atoms were relaxed each time. x, y and z are the Cartesian axes in which the conventional cell's unit vectors are a = (1.000, −0.001, −0.001), b = (0.333, 0.943, 0.000), c = (0.158, 0.406, 0.900). Stresses are in GPa, and positive in tension.

| Strain | xx | yy | zz | yz | xz | xy | Energy (meV/atom) | Largest shift (Å) |
| --- | --- | --- | --- | --- | --- | --- | --- | --- |
| +xx | 0.126 | 0.051 | 0.036 | 0.000 | −0.007 | 0.008 | 0.053 | 0.033 |
| −xx | −0.133 | −0.055 | −0.039 | 0.001 | 0.009 | −0.012 | 0.055 | 0.031 |
| +yy | 0.052 | 0.124 | 0.042 | −0.002 | 0.003 | 0.003 | 0.053 | 0.054 |
| −yy | −0.054 | −0.132 | −0.046 | 0.001 | −0.001 | −0.003 | 0.055 | 0.042 |
| +zz | 0.035 | 0.040 | 0.101 | −0.001 | 0.001 | −0.006 | 0.044 | 0.087 |
| −zz | −0.039 | −0.048 | −0.112 | 0.000 | 0.002 | 0.006 | 0.045 | 0.071 |
| +yz | 0.000 | −0.002 | 0.001 | 0.038 | 0.001 | −0.003 | 0.016 | 0.018 |
| −yz | 0.000 | 0.000 | −0.001 | −0.039 | 0.000 | 0.003 | 0.016 | 0.016 |
| +xz | −0.008 | 0.001 | 0.000 | 0.001 | 0.034 | −0.005 | 0.015 | 0.029 |
| −xz | 0.007 | −0.002 | 0.001 | 0.000 | −0.034 | 0.006 | 0.014 | 0.028 |
| +xy | 0.008 | 0.002 | −0.006 | −0.003 | −0.005 | 0.046 | 0.019 | 0.029 |
| −xy | −0.011 | −0.003 | 0.006 | 0.003 | 0.007 | −0.047 | 0.019 | 0.031 |

Each column of the stiffness is the difference between two such stresses over 0.012. So C₁₁ = (0.126 − (−0.133))/0.012 = 21.6 GPa. Making the matrix symmetric and giving it the relaxed structure's symmetry changes no entry by more than 0.2 GPa.

| C (GPa) | xx | yy | zz | yz | xz | xy |
| --- | --- | --- | --- | --- | --- | --- |
| xx | 21.6 | 8.9 | 6.2 | 0.0 | −1.3 | 1.6 |
| yy | 8.9 | 21.3 | 7.3 | −0.2 | 0.3 | 0.5 |
| zz | 6.2 | 7.3 | 17.7 | 0.0 | −0.1 | −1.0 |
| yz | 0.0 | −0.2 | 0.0 | 6.5 | 0.1 | −0.5 |
| xz | −1.3 | 0.3 | −0.1 | 0.1 | 5.7 | −1.0 |
| xy | 1.6 | 0.5 | −1.0 | −0.5 | −1.0 | 7.7 |

Its least eigenvalue is 5.2 GPa, so it resists every strain. Its inverse is the compliance S, and one over the sum of S's upper left nine entries is the static bulk modulus under even pressure, 11.5 GPa.

#### Grüneisen parameters

The force constants were calculated again in each of the twelve strained cells. A mode with eigenvector e and angular frequency ω then has γᵢ = −⟨e|∂D/∂εᵢ|e⟩/(2ω²) = −∂ln ω/∂εᵢ, where D is the dynamical matrix, and its volume parameter is the mean of γ along x, y and z. The optical modes at Γ are these. Modes within 0.005 THz share their mean. No separate long-range electric term is added to the phonons, so the splitting of longitudinal from transverse optical modes is missing at Γ and rough near it.

| Mode | THz | Mostly | γ xx | γ yy | γ zz | γ volume |
| --- | --- | --- | --- | --- | --- | --- |
| 4 | 0.56 | Cs 90% | 0.64 | 1.79 | 3.48 | 1.97 |
| 5 | 0.73 | Cs 94% | 8.93 | 7.51 | 7.33 | 7.92 |
| 6 | 0.78 | Cs 87% | 8.04 | 8.57 | 12.16 | 9.59 |
| 7 | 0.92 | Cs 96% | 5.47 | 2.28 | 6.16 | 4.64 |
| 8 | 0.99 | Cs 96% | 2.91 | 3.38 | 4.66 | 3.65 |
| 9 | 1.06 | Cs 96% | 1.77 | 2.58 | 2.37 | 2.24 |
| 10 | 1.09 | Cs 95% | 4.04 | 2.17 | 5.32 | 3.84 |
| 11 | 1.14 | Cs 90% | 1.76 | 2.71 | 2.29 | 2.25 |
| 12 | 1.14 | Cs 96% | 1.76 | 1.44 | 0.64 | 1.28 |
| 13 | 1.21 | Cs 91% | 2.27 | 2.43 | 3.45 | 2.72 |
| 14 | 1.23 | Cs 95% | 1.78 | 1.64 | 1.81 | 1.74 |
| 15 | 1.26 | Cs 93% | 1.99 | 1.75 | 3.23 | 2.32 |
| 16 | 1.28 | Cs 96% | 2.83 | 2.34 | 3.15 | 2.77 |
| 17 | 1.31 | Cs 97% | 1.82 | 2.10 | 1.76 | 1.89 |
| 18 | 1.34 | Cs 98% | 2.78 | 1.66 | 1.53 | 1.99 |
| 19 | 1.37 | Cs 95% | 1.34 | 1.56 | 1.53 | 1.48 |
| 20 | 1.39 | Cs 95% | 1.77 | 1.51 | 1.83 | 1.70 |
| 21 | 1.41 | Cs 98% | 1.29 | 1.28 | 0.84 | 1.14 |
| 22 | 1.44 | Cs 91% | 2.64 | 2.37 | 3.69 | 2.90 |
| 23 | 1.45 | Cs 97% | 2.64 | 2.37 | 3.69 | 2.90 |
| 24 | 1.51 | Cs 96% | 1.39 | 1.80 | 2.35 | 1.85 |
| 25 | 1.56 | Cs 99% | 1.74 | 1.57 | 1.28 | 1.53 |
| 26 | 1.58 | Cs 85% | 0.95 | 1.83 | 1.48 | 1.42 |
| 27 | 1.61 | Cs 97% | 2.25 | 1.76 | 1.55 | 1.85 |
| 28 | 1.64 | Cs 91% | 2.38 | 1.57 | 1.76 | 1.90 |
| 29 | 1.67 | Cs 92% | 0.82 | 1.54 | 0.97 | 1.11 |
| 30 | 1.70 | Cs 98% | 1.53 | 1.47 | 0.84 | 1.28 |
| 31 | 1.73 | Cs 81% | 1.25 | 1.43 | 1.00 | 1.23 |
| 32 | 1.75 | Cs 97% | 0.59 | 0.74 | 1.49 | 0.94 |
| 33 | 1.78 | Cs 96% | 1.01 | 0.82 | 0.41 | 0.75 |
| 34 | 1.82 | Cs 96% | 0.96 | 0.99 | 0.75 | 0.90 |
| 35 | 1.84 | Cs 92% | 0.97 | 1.13 | 0.69 | 0.93 |
| 36 | 1.86 | Cs 91% | 1.92 | 1.45 | 1.46 | 1.61 |
| 37 | 1.89 | Cs 97% | 1.67 | 1.32 | 1.28 | 1.42 |
| 38 | 1.96 | Cs 98% | 0.89 | 1.09 | 0.51 | 0.83 |
| 39 | 2.00 | Cs 97% | 1.25 | 1.18 | 1.10 | 1.18 |
| 40 | 2.04 | Cs 97% | 0.68 | 1.18 | 0.93 | 0.93 |
| 41 | 2.06 | Cs 97% | 0.96 | 0.92 | 1.25 | 1.04 |
| 42 | 2.07 | Cs 96% | 1.05 | 1.01 | 0.95 | 1.00 |
| 43 | 2.14 | Cs 92% | 1.17 | 1.11 | 0.71 | 0.99 |
| 44 | 2.23 | Cs 95% | 1.55 | 1.19 | 1.73 | 1.49 |
| 45 | 2.26 | Cs 94% | 0.68 | 1.01 | 1.73 | 1.14 |
| 46 | 2.32 | Cs 86% | 1.22 | 1.71 | 1.94 | 1.62 |
| 47 | 2.34 | Cs 96% | 0.99 | 0.92 | 0.75 | 0.88 |
| 48 | 2.39 | Cs 85% | 0.68 | 0.94 | 1.34 | 0.98 |
| 49 | 2.41 | Cs 81% | 0.79 | 1.14 | 1.30 | 1.08 |
| 50 | 2.45 | Cs 59% | 2.01 | 2.25 | 1.71 | 1.99 |
| 51 | 2.65 | Cs 52% | 1.34 | 2.37 | 1.21 | 1.64 |
| 52 | 3.44 | Fe 48% | 0.89 | 0.60 | 1.23 | 0.91 |
| 53 | 3.61 | Co 45% | 1.38 | 1.17 | 0.34 | 0.96 |
| 54 | 3.78 | Fe 62% | 1.62 | 1.34 | 0.72 | 1.23 |
| 55 | 3.81 | Fe 41% | 1.14 | 1.76 | 0.40 | 1.10 |
| 56 | 4.04 | Sc 64% | 1.24 | 1.30 | 0.26 | 0.93 |
| 57 | 4.19 | Co 39% | 0.81 | 1.20 | 0.68 | 0.90 |
| 58 | 4.26 | Co 38% | 0.89 | 0.96 | 0.52 | 0.79 |
| 59 | 4.30 | Sc 44% | 0.74 | 1.46 | 0.69 | 0.96 |
| 60 | 4.57 | Sc 80% | 0.13 | 0.69 | 0.41 | 0.41 |
| 61 | 5.95 | H 98% | 0.64 | 3.16 | −0.60 | 1.06 |
| 62 | 6.53 | H 98% | 1.48 | 6.24 | 6.27 | 4.66 |
| 63 | 6.98 | H 99% | 2.25 | 0.79 | −0.29 | 0.91 |
| 64 | 9.06 | H 98% | 2.75 | 0.82 | 0.30 | 1.29 |
| 65 | 9.91 | H 100% | −1.16 | 0.41 | −0.20 | −0.32 |
| 66 | 10.90 | H 99% | 0.50 | 2.49 | −0.65 | 0.78 |
| 67 | 11.05 | H 99% | 1.18 | 2.10 | 0.45 | 1.24 |
| 68 | 11.54 | H 99% | 0.43 | 0.00 | 1.00 | 0.48 |
| 69 | 12.44 | H 99% | 0.40 | 0.98 | 0.16 | 0.51 |
| 70 | 12.53 | H 99% | 1.34 | 1.25 | 1.75 | 1.45 |
| 71 | 12.58 | H 100% | 0.49 | 0.85 | 0.12 | 0.49 |
| 72 | 12.60 | H 99% | 1.27 | 1.32 | 2.36 | 1.65 |
| 73 | 13.04 | H 99% | 0.44 | 1.76 | −0.22 | 0.66 |
| 74 | 13.30 | H 99% | 1.08 | 1.16 | 0.27 | 0.84 |
| 75 | 13.72 | H 99% | 0.48 | 0.43 | 2.78 | 1.23 |
| 76 | 14.19 | H 99% | 1.63 | 1.81 | 0.45 | 1.30 |
| 77 | 14.44 | H 99% | 0.76 | 1.67 | −0.26 | 0.72 |
| 78 | 14.86 | H 99% | 1.15 | 1.66 | 0.76 | 1.19 |
| 79 | 15.02 | H 99% | 0.66 | 0.78 | 0.63 | 0.69 |
| 80 | 15.26 | H 100% | 1.06 | 1.31 | 0.46 | 0.94 |
| 81 | 15.98 | H 99% | 0.91 | 0.82 | 0.51 | 0.75 |
| 82 | 16.25 | H 99% | 1.71 | 0.96 | 0.87 | 1.18 |
| 83 | 16.97 | H 100% | 1.16 | 0.33 | 0.45 | 0.65 |
| 84 | 17.02 | H 98% | 0.72 | 1.94 | 1.13 | 1.26 |
| 85 | 17.27 | H 100% | 1.92 | 1.57 | 0.62 | 1.37 |
| 86 | 17.49 | H 99% | 1.24 | 1.83 | 0.87 | 1.32 |
| 87 | 17.68 | H 98% | 0.77 | 0.67 | 0.59 | 0.68 |
| 88 | 17.98 | H 99% | 0.97 | 0.57 | 0.38 | 0.64 |
| 89 | 18.12 | H 100% | 1.37 | 1.40 | 0.66 | 1.15 |
| 90 | 18.61 | H 99% | 0.85 | 0.87 | 1.15 | 0.96 |
| 91 | 19.03 | H 100% | 1.11 | 0.59 | 1.11 | 0.94 |
| 92 | 19.52 | H 99% | 1.25 | 0.98 | 0.61 | 0.95 |
| 93 | 19.67 | H 99% | 1.11 | 0.98 | 0.79 | 0.96 |
| 94 | 19.80 | H 99% | 1.28 | 0.66 | 1.07 | 1.00 |
| 95 | 20.17 | H 99% | 0.99 | 1.04 | 0.51 | 0.85 |
| 96 | 20.74 | H 100% | 0.17 | 0.52 | −0.02 | 0.22 |
| 97 | 20.82 | H 99% | 0.50 | 0.65 | 0.13 | 0.43 |
| 98 | 20.85 | H 99% | 1.45 | 0.46 | 1.00 | 0.97 |
| 99 | 21.05 | H 98% | 0.07 | 0.39 | 0.06 | 0.17 |
| 100 | 21.10 | H 98% | −0.15 | 0.02 | 0.06 | −0.02 |
| 101 | 21.46 | H 98% | 0.55 | 0.65 | 0.32 | 0.51 |
| 102 | 21.62 | H 99% | 0.62 | 0.51 | 0.79 | 0.64 |
| 103 | 21.83 | H 97% | 0.40 | 0.71 | 0.27 | 0.46 |
| 104 | 21.92 | H 96% | 0.28 | 0.44 | −0.08 | 0.21 |
| 105 | 21.98 | H 97% | 0.32 | 0.25 | 0.06 | 0.21 |
| 106 | 22.39 | H 98% | 0.40 | 0.28 | 0.18 | 0.29 |
| 107 | 22.50 | H 97% | 0.28 | 0.24 | 0.33 | 0.28 |
| 108 | 22.59 | H 99% | 0.36 | 0.50 | 0.55 | 0.47 |
| 109 | 22.85 | H 99% | 0.23 | 0.85 | 0.64 | 0.57 |
| 110 | 22.96 | H 99% | 0.23 | 0.20 | 0.30 | 0.24 |
| 111 | 23.11 | H 100% | 0.18 | 0.81 | 0.42 | 0.47 |
| 112 | 23.48 | H 100% | 0.95 | 0.22 | 0.37 | 0.52 |
| 113 | 24.14 | H 99% | 0.29 | 0.55 | 0.28 | 0.37 |
| 114 | 24.19 | H 100% | 0.13 | −0.04 | −0.04 | 0.02 |
| 115 | 24.41 | H 100% | 0.48 | 0.33 | 0.34 | 0.38 |
| 116 | 24.59 | H 100% | 0.08 | 0.27 | 0.24 | 0.20 |
| 117 | 24.65 | H 100% | 0.00 | 0.28 | 0.20 | 0.16 |
| 118 | 24.70 | H 99% | 0.31 | 0.67 | 0.04 | 0.34 |
| 119 | 24.77 | H 100% | 0.04 | 0.26 | 0.15 | 0.15 |
| 120 | 26.26 | H 100% | 0.22 | 0.09 | 0.10 | 0.14 |
| 121 | 26.50 | H 100% | 0.26 | 0.47 | 0.00 | 0.24 |
| 122 | 28.08 | H 100% | 0.25 | −0.07 | 0.32 | 0.16 |
| 123 | 33.42 | H 98% | 0.00 | 0.08 | 1.75 | 0.61 |
| 124 | 34.56 | H 97% | 0.37 | 0.33 | 0.27 | 0.32 |
| 125 | 34.91 | H 97% | 0.64 | 0.66 | 0.02 | 0.44 |
| 126 | 36.45 | H 100% | 0.55 | 0.47 | 0.00 | 0.34 |
| 127 | 37.71 | H 99% | 0.03 | 0.32 | 0.51 | 0.29 |
| 128 | 40.15 | H 97% | −0.02 | −0.10 | 0.29 | 0.06 |
| 129 | 41.45 | H 100% | 0.10 | 0.27 | 0.37 | 0.25 |
| 130 | 41.53 | H 96% | 0.23 | 0.35 | 0.28 | 0.29 |
| 131 | 42.08 | H 96% | 0.62 | 0.32 | 0.39 | 0.44 |
| 132 | 42.45 | H 96% | 0.86 | 0.54 | 0.03 | 0.48 |
| 133 | 42.82 | H 97% | 0.69 | 0.31 | 0.69 | 0.56 |
| 134 | 46.06 | H 97% | 0.36 | 0.61 | 0.17 | 0.38 |
| 135 | 47.82 | H 100% | 0.38 | 0.66 | 0.27 | 0.44 |
| 136 | 48.19 | H 100% | 0.48 | 0.42 | 0.26 | 0.39 |
| 137 | 49.24 | H 100% | 0.43 | 0.28 | 0.32 | 0.34 |
| 138 | 49.45 | H 100% | 0.61 | 0.35 | 0.06 | 0.34 |
| 139 | 50.96 | H 99% | 0.15 | 0.09 | 0.75 | 0.33 |
| 140 | 52.28 | H 99% | 0.12 | 0.08 | 0.19 | 0.13 |
| 141 | 52.51 | H 100% | 0.30 | 0.51 | 0.14 | 0.32 |
| 142 | 53.24 | H 99% | 0.15 | 0.04 | 0.17 | 0.12 |
| 143 | 54.15 | H 99% | 0.12 | 0.08 | 0.10 | 0.10 |
| 144 | 55.92 | H 100% | 0.09 | 0.18 | −0.05 | 0.07 |

Over the whole mesh, with the branches numbered by frequency at each wave vector:

| Branch | Range (THz) | Mean γ | Its standard deviation | Heat capacity at 300 K (k) | Mostly |
| --- | --- | --- | --- | --- | --- |
| 1 | 0.09 to 0.60 | 3.04 | 2.85 | 0.994 | Cs 90% |
| 2 | 0.13 to 0.65 | 4.84 | 2.80 | 0.999 | Cs 91% |
| 3 | 0.20 to 0.71 | 4.65 | 3.37 | 0.999 | Cs 92% |
| 4 | 0.56 to 0.75 | 4.63 | 2.76 | 0.999 | Cs 92% |
| 5 | 0.71 to 0.82 | 5.06 | 2.29 | 0.999 | Cs 91% |
| 6 | 0.76 to 0.90 | 4.89 | 2.70 | 0.999 | Cs 93% |
| 7 | 0.84 to 0.95 | 3.24 | 1.48 | 0.998 | Cs 93% |
| 8 | 0.91 to 1.03 | 3.22 | 1.51 | 0.998 | Cs 94% |
| 9 | 0.98 to 1.06 | 2.68 | 1.00 | 0.998 | Cs 95% |
| 10 | 1.01 to 1.10 | 2.63 | 0.80 | 0.998 | Cs 95% |
| 11 | 1.05 to 1.13 | 2.51 | 0.97 | 0.997 | Cs 94% |
| 12 | 1.08 to 1.19 | 2.35 | 0.95 | 0.997 | Cs 94% |
| 13 | 1.11 to 1.21 | 2.15 | 0.70 | 0.997 | Cs 94% |
| 14 | 1.17 to 1.24 | 2.14 | 0.71 | 0.997 | Cs 94% |
| 15 | 1.21 to 1.27 | 2.09 | 0.63 | 0.997 | Cs 95% |
| 16 | 1.24 to 1.29 | 2.13 | 0.59 | 0.997 | Cs 95% |
| 17 | 1.27 to 1.33 | 2.06 | 0.53 | 0.996 | Cs 95% |
| 18 | 1.30 to 1.35 | 2.13 | 0.56 | 0.996 | Cs 95% |
| 19 | 1.32 to 1.38 | 1.99 | 0.46 | 0.996 | Cs 95% |
| 20 | 1.35 to 1.41 | 2.31 | 0.65 | 0.996 | Cs 96% |
| 21 | 1.38 to 1.44 | 2.07 | 0.69 | 0.996 | Cs 95% |
| 22 | 1.42 to 1.49 | 1.94 | 0.48 | 0.996 | Cs 93% |
| 23 | 1.45 to 1.52 | 2.13 | 0.61 | 0.995 | Cs 93% |
| 24 | 1.49 to 1.56 | 1.86 | 0.68 | 0.995 | Cs 94% |
| 25 | 1.52 to 1.59 | 1.77 | 0.54 | 0.995 | Cs 93% |
| 26 | 1.55 to 1.61 | 1.76 | 0.55 | 0.995 | Cs 94% |
| 27 | 1.58 to 1.63 | 1.66 | 0.51 | 0.995 | Cs 93% |
| 28 | 1.61 to 1.66 | 1.67 | 0.56 | 0.994 | Cs 93% |
| 29 | 1.64 to 1.69 | 1.51 | 0.46 | 0.994 | Cs 93% |
| 30 | 1.66 to 1.74 | 1.37 | 0.39 | 0.994 | Cs 93% |
| 31 | 1.69 to 1.77 | 1.20 | 0.26 | 0.994 | Cs 93% |
| 32 | 1.72 to 1.80 | 1.17 | 0.21 | 0.993 | Cs 94% |
| 33 | 1.76 to 1.82 | 1.16 | 0.22 | 0.993 | Cs 95% |
| 34 | 1.78 to 1.84 | 1.19 | 0.21 | 0.993 | Cs 95% |
| 35 | 1.81 to 1.87 | 1.22 | 0.20 | 0.993 | Cs 94% |
| 36 | 1.84 to 1.90 | 1.22 | 0.19 | 0.993 | Cs 94% |
| 37 | 1.88 to 1.93 | 1.18 | 0.20 | 0.992 | Cs 95% |
| 38 | 1.91 to 1.97 | 1.11 | 0.19 | 0.992 | Cs 95% |
| 39 | 1.95 to 2.02 | 1.10 | 0.19 | 0.992 | Cs 95% |
| 40 | 1.98 to 2.05 | 1.08 | 0.17 | 0.991 | Cs 95% |
| 41 | 2.00 to 2.10 | 1.08 | 0.15 | 0.991 | Cs 96% |
| 42 | 2.05 to 2.13 | 1.06 | 0.13 | 0.991 | Cs 96% |
| 43 | 2.08 to 2.17 | 0.95 | 0.12 | 0.990 | Cs 96% |
| 44 | 2.14 to 2.22 | 1.04 | 0.19 | 0.990 | Cs 95% |
| 45 | 2.19 to 2.27 | 0.98 | 0.12 | 0.989 | Cs 93% |
| 46 | 2.22 to 2.31 | 1.11 | 0.18 | 0.989 | Cs 94% |
| 47 | 2.29 to 2.37 | 1.17 | 0.15 | 0.989 | Cs 91% |
| 48 | 2.34 to 2.40 | 1.16 | 0.09 | 0.988 | Cs 88% |
| 49 | 2.40 to 2.46 | 1.66 | 0.25 | 0.987 | Cs 64% |
| 50 | 2.45 to 2.51 | 1.52 | 0.22 | 0.987 | Cs 69% |
| 51 | 2.65 to 2.67 | 1.60 | 0.03 | 0.985 | Cs 50% |
| 52 | 3.40 to 3.60 | 0.98 | 0.07 | 0.974 | Fe 47% |
| 53 | 3.61 to 3.75 | 0.98 | 0.08 | 0.972 | Co 40% |
| 54 | 3.72 to 3.89 | 1.17 | 0.10 | 0.970 | Fe 53% |
| 55 | 3.82 to 4.00 | 0.88 | 0.14 | 0.968 | Co 47% |
| 56 | 4.04 to 4.16 | 1.02 | 0.08 | 0.965 | Sc 52% |
| 57 | 4.16 to 4.39 | 0.89 | 0.10 | 0.963 | Sc 33% |
| 58 | 4.24 to 4.44 | 0.82 | 0.08 | 0.961 | Sc 42% |
| 59 | 4.30 to 4.56 | 0.74 | 0.09 | 0.960 | Sc 34% |
| 60 | 4.57 to 4.79 | 0.42 | 0.05 | 0.955 | Sc 71% |
| 61 | 5.93 to 6.00 | 1.09 | 0.04 | 0.928 | H 97% |
| 62 | 6.48 to 6.57 | 4.82 | 0.08 | 0.914 | H 98% |
| 63 | 6.96 to 7.05 | 0.94 | 0.07 | 0.902 | H 99% |
| 64 | 9.03 to 9.10 | 1.24 | 0.02 | 0.842 | H 98% |
| 65 | 9.91 to 9.92 | −0.32 | 0.02 | 0.814 | H 100% |
| 66 | 10.84 to 10.99 | 0.74 | 0.04 | 0.781 | H 99% |
| 67 | 11.04 to 11.06 | 1.31 | 0.05 | 0.776 | H 99% |
| 68 | 11.53 to 11.57 | 0.49 | 0.02 | 0.758 | H 99% |
| 69 | 12.29 to 12.45 | 0.59 | 0.12 | 0.729 | H 99% |
| 70 | 12.51 to 12.55 | 1.20 | 0.07 | 0.723 | H 99% |
| 71 | 12.58 to 12.63 | 0.47 | 0.04 | 0.720 | H 100% |
| 72 | 12.61 to 12.90 | 1.63 | 0.11 | 0.715 | H 99% |
| 73 | 13.01 to 13.05 | 0.72 | 0.05 | 0.705 | H 99% |
| 74 | 13.16 to 13.34 | 0.90 | 0.11 | 0.696 | H 99% |
| 75 | 13.63 to 14.08 | 1.34 | 0.08 | 0.677 | H 99% |
| 76 | 14.20 to 14.52 | 0.71 | 0.36 | 0.656 | H 99% |
| 77 | 14.44 to 14.68 | 0.64 | 0.23 | 0.648 | H 99% |
| 78 | 14.77 to 15.13 | 0.84 | 0.42 | 0.636 | H 99% |
| 79 | 15.03 to 15.58 | 1.15 | 0.28 | 0.622 | H 99% |
| 80 | 15.26 to 16.00 | 1.28 | 0.23 | 0.610 | H 99% |
| 81 | 15.97 to 16.20 | 0.97 | 0.20 | 0.593 | H 99% |
| 82 | 16.23 to 16.62 | 1.39 | 0.12 | 0.580 | H 99% |
| 83 | 16.87 to 17.03 | 0.70 | 0.15 | 0.559 | H 99% |
| 84 | 16.99 to 17.37 | 1.30 | 0.28 | 0.553 | H 99% |
| 85 | 17.21 to 17.60 | 1.24 | 0.26 | 0.546 | H 99% |
| 86 | 17.33 to 17.94 | 0.97 | 0.25 | 0.535 | H 99% |
| 87 | 17.71 to 18.17 | 0.73 | 0.13 | 0.525 | H 99% |
| 88 | 17.95 to 18.46 | 0.88 | 0.18 | 0.519 | H 99% |
| 89 | 18.07 to 18.72 | 0.97 | 0.13 | 0.508 | H 99% |
| 90 | 18.58 to 19.05 | 0.98 | 0.08 | 0.496 | H 99% |
| 91 | 18.88 to 19.24 | 0.89 | 0.11 | 0.486 | H 99% |
| 92 | 18.92 to 19.65 | 0.96 | 0.11 | 0.475 | H 99% |
| 93 | 19.44 to 19.80 | 0.85 | 0.10 | 0.466 | H 99% |
| 94 | 19.71 to 20.02 | 0.88 | 0.08 | 0.458 | H 99% |
| 95 | 19.94 to 20.26 | 0.83 | 0.05 | 0.451 | H 99% |
| 96 | 20.34 to 20.75 | 0.76 | 0.19 | 0.435 | H 99% |
| 97 | 20.68 to 20.83 | 0.31 | 0.18 | 0.429 | H 100% |
| 98 | 20.79 to 21.03 | 0.66 | 0.18 | 0.423 | H 99% |
| 99 | 21.03 to 21.07 | 0.10 | 0.05 | 0.419 | H 98% |
| 100 | 21.09 to 21.19 | 0.13 | 0.14 | 0.418 | H 98% |
| 101 | 21.46 to 21.49 | 0.48 | 0.01 | 0.406 | H 98% |
| 102 | 21.57 to 21.80 | 0.59 | 0.06 | 0.399 | H 99% |
| 103 | 21.77 to 21.84 | 0.44 | 0.05 | 0.395 | H 97% |
| 104 | 21.83 to 21.97 | 0.23 | 0.06 | 0.392 | H 97% |
| 105 | 21.93 to 22.07 | 0.22 | 0.05 | 0.390 | H 97% |
| 106 | 22.10 to 22.45 | 0.39 | 0.06 | 0.380 | H 98% |
| 107 | 22.40 to 22.57 | 0.32 | 0.05 | 0.374 | H 98% |
| 108 | 22.57 to 22.75 | 0.29 | 0.06 | 0.370 | H 98% |
| 109 | 22.75 to 23.03 | 0.45 | 0.08 | 0.364 | H 99% |
| 110 | 22.98 to 23.17 | 0.46 | 0.05 | 0.357 | H 99% |
| 111 | 23.10 to 23.41 | 0.44 | 0.04 | 0.353 | H 99% |
| 112 | 23.47 to 24.04 | 0.53 | 0.02 | 0.338 | H 100% |
| 113 | 24.13 to 24.14 | 0.37 | 0.00 | 0.327 | H 99% |
| 114 | 24.17 to 24.22 | 0.02 | 0.01 | 0.326 | H 100% |
| 115 | 24.40 to 24.43 | 0.37 | 0.01 | 0.320 | H 100% |
| 116 | 24.59 to 24.61 | 0.20 | 0.00 | 0.315 | H 100% |
| 117 | 24.65 to 24.66 | 0.17 | 0.01 | 0.313 | H 100% |
| 118 | 24.69 to 24.70 | 0.30 | 0.03 | 0.312 | H 99% |
| 119 | 24.77 to 24.78 | 0.16 | 0.01 | 0.310 | H 100% |
| 120 | 26.26 to 26.27 | 0.14 | 0.00 | 0.272 | H 100% |
| 121 | 26.50 to 26.51 | 0.24 | 0.00 | 0.267 | H 100% |
| 122 | 27.89 to 28.07 | 0.18 | 0.01 | 0.234 | H 100% |
| 123 | 33.40 to 33.60 | 0.61 | 0.01 | 0.136 | H 98% |
| 124 | 34.56 to 34.80 | 0.32 | 0.02 | 0.121 | H 97% |
| 125 | 34.92 to 35.19 | 0.43 | 0.02 | 0.116 | H 97% |
| 126 | 36.43 to 36.60 | 0.35 | 0.01 | 0.100 | H 100% |
| 127 | 37.63 to 37.81 | 0.29 | 0.00 | 0.088 | H 99% |
| 128 | 40.15 to 40.39 | 0.06 | 0.01 | 0.066 | H 97% |
| 129 | 41.39 to 41.52 | 0.25 | 0.02 | 0.058 | H 99% |
| 130 | 41.46 to 41.82 | 0.28 | 0.01 | 0.057 | H 97% |
| 131 | 42.00 to 42.42 | 0.43 | 0.01 | 0.054 | H 97% |
| 132 | 42.46 to 42.64 | 0.48 | 0.02 | 0.051 | H 96% |
| 133 | 42.81 to 43.37 | 0.54 | 0.02 | 0.049 | H 97% |
| 134 | 46.04 to 46.21 | 0.39 | 0.00 | 0.034 | H 97% |
| 135 | 47.64 to 47.84 | 0.46 | 0.01 | 0.028 | H 100% |
| 136 | 47.85 to 48.18 | 0.42 | 0.01 | 0.027 | H 100% |
| 137 | 48.79 to 49.22 | 0.33 | 0.00 | 0.024 | H 100% |
| 138 | 49.41 to 49.47 | 0.34 | 0.00 | 0.023 | H 100% |
| 139 | 50.94 to 51.07 | 0.33 | 0.00 | 0.019 | H 99% |
| 140 | 52.29 to 52.36 | 0.13 | 0.00 | 0.016 | H 99% |
| 141 | 52.48 to 52.59 | 0.31 | 0.00 | 0.016 | H 100% |
| 142 | 53.24 to 53.31 | 0.12 | 0.00 | 0.014 | H 99% |
| 143 | 54.15 to 54.20 | 0.10 | 0.00 | 0.013 | H 99% |
| 144 | 55.90 to 55.95 | 0.08 | 0.00 | 0.010 | H 100% |

#### Expansion to first order

Warming at a fixed cell builds up a thermal pressure, positive in compression, whose slope with temperature is Σ c·γᵢ/V over the modes, where c is a mode's heat capacity. Letting the cell yield turns that into α = S·Σ c·γ/V. At 300 K, Cv = 1.9322 k per atom and V = 22.296 Å³ per atom, so Cv/V = 1.1965 MPa/K.

| Direction | γ, weighted by heat capacity | Thermal pressure's slope (MPa/K) | α (10⁻⁶/K) |
| --- | --- | --- | --- |
| xx | 1.444 | 1.728 | 33.40 |
| yy | 1.528 | 1.828 | 44.88 |
| zz | 1.513 | 1.810 | 75.49 |
| yz | −0.048 | −0.058 | −2.01 |
| xz | −0.215 | −0.257 | −27.83 |
| xy | 0.445 | 0.533 | 65.62 |

The first three add up to a volume coefficient of 153.8×10⁻⁶/K, and the shears are engineering strains. The tensor's principal values are 4.4, 64.8, 84.6×10⁻⁶/K. Zero-point motion alone swells the static cell by 3.09% in volume. The heat capacity at constant pressure adds T·V·α·C·α, which is 0.1544 k per atom at 300 K.

| T (K) | γ = αBV/Cv | α along a (10⁻⁶/K) | along b | along c | α volume | Volume over the static one (%) | Cp (J/(K mol of atoms)) |
| --- | --- | --- | --- | --- | --- | --- | --- |
| 30 | 2.280 | 15.32 | 30.79 | 43.70 | 81.27 | 3.209 | 5.539 |
| 40 | 2.132 | 18.50 | 36.21 | 49.81 | 95.02 | 3.297 | 6.946 |
| 50 | 2.048 | 20.51 | 39.82 | 53.44 | 103.72 | 3.397 | 7.917 |
| 75 | 1.941 | 23.17 | 45.48 | 58.10 | 115.95 | 3.673 | 9.410 |
| 100 | 1.876 | 24.62 | 49.13 | 60.45 | 122.98 | 3.973 | 10.398 |
| 125 | 1.818 | 25.84 | 52.01 | 62.04 | 128.37 | 4.287 | 11.283 |
| 150 | 1.758 | 27.05 | 54.49 | 63.35 | 133.14 | 4.614 | 12.176 |
| 200 | 1.645 | 29.47 | 58.62 | 65.58 | 141.51 | 5.301 | 14.005 |
| 250 | 1.550 | 31.60 | 61.80 | 67.42 | 148.35 | 6.027 | 15.760 |
| 300 | 1.476 | 33.35 | 64.22 | 68.91 | 153.77 | 6.782 | 17.349 |
| 350 | 1.418 | 34.75 | 66.06 | 70.11 | 158.06 | 7.562 | 18.758 |

Under 30 K the mesh is too coarse for the few modes that count. By 400 K the strain from warming has passed 1.7% in the mean or 3% in one direction, and a theory of first order gives no value.

#### The quasi-harmonic approximation over volume

At each of these volumes the cell's shape and the atoms were relaxed in the static potential, and the phonons were calculated again. Energies are in meV per atom, the static one being measured from the static minimum.

| Change (%) | Volume (Å³/atom) | Static energy | Static pressure (GPa) | Lowest mode (THz) | Mean (THz) | Phonons' free energy at 0 K | 300 K | 600 K | 900 K | In the fit |
| --- | --- | --- | --- | --- | --- | --- | --- | --- | --- | --- |
| −3.5 | 21.516 | 1.06 | 0.444 | 0.10 | 15.828 | 98.19 | 49.51 | −54.16 | −190.62 | no |
| −2.0 | 21.850 | 0.34 | 0.250 | 0.10 | 15.713 | 97.48 | 48.24 | −56.26 | −193.61 | no |
| −1.0 | 22.073 | 0.08 | 0.122 | 0.10 | 15.639 | 97.01 | 47.62 | −57.19 | −194.89 | no |
| 0.0 | 22.296 | 0.00 | 0.000 | 0.09 | 15.556 | 96.50 | 46.55 | −59.01 | −197.52 | yes |
| 1.0 | 22.519 | 0.08 | −0.106 | 0.07 | 15.476 | 96.01 | 45.47 | −60.86 | −200.19 | yes |
| 2.0 | 22.742 | 0.29 | −0.202 | 0.09 | 15.410 | 95.59 | 44.77 | −62.01 | −201.82 | yes |
| 3.5 | 23.077 | 0.86 | −0.336 | 0.08 | 15.308 | 94.97 | 43.61 | −63.95 | −204.59 | yes |
| 5.0 | 23.411 | 1.70 | −0.462 | 0.08 | 15.212 | 94.37 | 42.40 | −65.99 | −207.53 | yes |
| 7.0 | 23.857 | 3.19 | −0.610 | 0.06 | 15.085 | 93.58 | 40.75 | −68.82 | −211.62 | yes |
| 9.5 | 24.414 | 5.55 | −0.738 | 0.04 | 14.974 | 92.89 | 39.12 | −71.66 | −215.71 | yes |

Modes that are imaginary or under 0.1 THz are left out of the sums, and take their entropy with them. So the fit uses the longest run of volumes round the static one in which a real lowest mode keeps a third of its frequency, the share that is left out changes by under 0.05%, the cell relaxed, and the results lie on smooth curves.

The static energy is fitted by a third-order Birch–Murnaghan curve, which gives the calculated pressures within 0.02 GPa, and the phonons' free energy by a parabola, which misses it at 300 K by at most 0.138 meV per atom. Their sum F is least at the equilibrium volume. There B = V·∂²F/∂V², α = (∂s/∂V)/B with s the entropy, and Cp = Cv + T·V·B·α².

| T (K) | Volume (Å³/atom) | B (GPa) | α volume (10⁻⁶/K) | The same to first order | Cp (J/(K mol of atoms)) |
| --- | --- | --- | --- | --- | --- |
| 0 | 22.9777 | 10.7 | 0.0 | 0.0 | 0.000 |
| 50 | 23.0233 | 10.5 | 71.3 | 103.7 | 7.990 |
| 75 | 23.0678 | 10.4 | 83.0 | 116.0 | 9.407 |
| 100 | 23.1181 | 10.2 | 90.7 | 123.0 | 10.345 |
| 125 | 23.1726 | 10.1 | 97.1 | 128.4 | 11.196 |
| 150 | 23.2303 | 9.9 | 103.1 | 133.1 | 12.061 |
| 200 | 23.3569 | 9.7 | 114.0 | 141.5 | 13.822 |
| 250 | 23.4962 | 9.4 | 123.4 | 148.3 | 15.486 |
| 300 | 23.6465 | 9.1 | 131.2 | 153.8 | 16.970 |
| 350 | 23.8059 | 8.9 | 137.7 | 158.1 | 18.267 |
| 400 | 23.9738 | 8.6 | 143.2 | none | 19.397 |
| 450 | 24.1491 | 8.4 | 147.9 | none | 20.384 |
| 500 | 24.3307 | 8.1 | 151.8 | none | 21.250 |

By 600 K the least free energy has left the volumes in the fit, and no value is given.

#### Error bars

The first-order calculation was repeated with a supercell of 144 atoms, a mesh of 6×6×4 and strains of ±1.0%. Its lowest mode is 0.13 THz. At 300 K the two runs give the following.

| Run | α along a (10⁻⁶/K) | along b | along c | α volume | γ = αBV/Cv | Static B (GPa) | Cp (J/(K mol of atoms)) | Entropy (J/(K mol of atoms)) |
| --- | --- | --- | --- | --- | --- | --- | --- | --- |
| Main | 33.35 | 64.22 | 68.91 | 153.77 | 1.48 | 11.48 | 17.35 | 27.07 |
| Repeated | 31.32 | 53.39 | 42.76 | 125.06 | 1.19 | 11.36 | 16.87 | 27.11 |

The fit over volume was repeated without an outer volume.

| Fit | B (GPa) | α volume (10⁻⁶/K) |
| --- | --- | --- |
| All volumes | 9.12 | 131.17 |
| Without the smallest | 8.48 | 141.23 |
| Without the largest | 8.37 | 148.57 |

The potential was tested against r²SCAN+rVV10 (with parallel spins, and U = 1.50 eV on Fe, from the calculation of U) in a cell of 48 atoms of ordering F3-2, at rest and with every atom moved at random by about 0.06 Å along each axis, one way and then the opposite way. The part of the forces that changes sign is harmonic, and the part that keeps its sign is anharmonic.

| Part | DFT's rms force (eV/Å) | The potential's over DFT's, by least squares | Rms miss |
| --- | --- | --- | --- |
| Harmonic | 0.4227 | 1.03 | 4% |
| Anharmonic | 0.0902 | 1.03 | 6% |

Scaling each set of constants to match DFT gives a further row. The expansion goes as the cubic constants over the square of the harmonic ones, γ as their plain ratio, B as the harmonic ones, and the entropy as −1.5R times their logarithm.

| Value | Source | Arithmetic | Change |
| --- | --- | --- | --- |
| Volume expansion, first order (10⁻⁶/K) | supercell, mesh and strain | 125.06 − 153.77 | −28.71 |
| Volume expansion, first order (10⁻⁶/K) | the two theories | 131.17 − 153.77 | −22.60 |
| Volume expansion, first order (10⁻⁶/K) | the overall force ratio to DFT | 153.77 × (1.03²/1.03 − 1) | 4.61 |
| Volume expansion, quasi-harmonic over volume (10⁻⁶/K) | the two theories | 153.77 − 131.17 | 22.60 |
| Volume expansion, quasi-harmonic over volume (10⁻⁶/K) | the fit's range | 148.57 − 131.17 | 17.40 |
| Volume expansion, quasi-harmonic over volume (10⁻⁶/K) | the overall force ratio to DFT | 131.17 × (1.03²/1.03 − 1) | 3.94 |
| Grüneisen parameter, αBV/Cv | supercell, mesh and strain | 1.19 − 1.48 | −0.29 |
| Grüneisen parameter, αBV/Cv | the two theories | −22.60 × 0.0096, which is BV/Cv in 10⁶ K | −0.22 |
| Grüneisen parameter, αBV/Cv | the overall force ratio to DFT | 1.48 × (1.03/1.03 − 1) | 0.00 |
| Cp (J/(K mol of atoms)) | supercell, mesh and strain | 16.87 − 17.35 | −0.48 |
| Cp (J/(K mol of atoms)) | the expansion's bar | 2 × 36.83/153.77 × 1.28, which is Cp − Cv | 0.61 |
| Vibrational entropy (J/(K mol of atoms)) | supercell, mesh and strain | 27.11 − 27.07 | 0.04 |
| Vibrational entropy (J/(K mol of atoms)) | the overall force ratio to DFT | 1.5R × ln 1.03 | 0.37 |
| Static bulk modulus (GPa) | supercell, mesh and strain | 11.36 − 11.48 | −0.12 |
| Static bulk modulus (GPa) | the overall force ratio to DFT | 11.48 × (1/1.03 − 1) | −0.33 |
| Bulk modulus, quasi-harmonic over volume (GPa) | the fit's range | 8.37 − 9.12 | −0.75 |
| Bulk modulus, quasi-harmonic over volume (GPa) | the overall force ratio to DFT | 9.12 × (1/1.03 − 1) | −0.27 |

A value's bar is the root of the sum of the squares of its changes, and at least one in the last place that is printed.

### The polymorph's values

| At 300 K | Value | Error bar | The bar covers | Spread among orderings |
| --- | --- | --- | --- | --- |
| Volume expansion, first order (10⁻⁶/K) | 142.9 | ±36.8 | supercell, mesh and strain; the two theories; the overall force ratio to DFT | 8.2 |
| Grüneisen parameter, αBV/Cv | 1.39 | ±0.37 | supercell, mesh and strain; the two theories; the overall force ratio to DFT | 0.06 |
| Cp (J/(K mol of atoms)) | 17.24 | ±0.74 | supercell, mesh and strain; the expansion's bar | 0.08 |
| Vibrational entropy (J/(K mol of atoms)) | 27.05 | ±0.30 | supercell, mesh and strain; the overall force ratio to DFT | 0.01 |
| Static bulk modulus (GPa) | 11.7 | ±0.3 | supercell, mesh and strain; the overall force ratio to DFT | 0.2 |
| Cp (J/(g K)) | 0.347 | ±0.015 | supercell, mesh and strain; the expansion's bar | 0.002 |
| Debye temperature of the hot limit, from the mean square frequency (K) | 1348 | not calculated | nothing | 0 |

The linear expansion of ordering F3-1 at 300 K, to first order and in 10⁻⁶/K, is:

| Run | Along a | Along b | Along c | Least principal value | Middle | Greatest |
| --- | --- | --- | --- | --- | --- | --- |
| Main | 31.8 | 57.3 | 35.5 | 6.4 | 38.8 | 91.6 |
| Repeated with other settings | 23.6 | 55.0 | 20.1 | 7.1 | 39.9 | 63.4 |

As a test, six supercells were drawn from the harmonic phonons' own distribution of displacements, with zero-point motion. This is the rms force that the harmonic constants miss in them, as a share of the whole, at the first of 100, 300 and 600 K where it passes 40%. A large share need not shift an element's mean frequency much.

| T (K) | All atoms of ordering F3-1 | H | Sc | Fe | Co | Ga | Cs |
| --- | --- | --- | --- | --- | --- | --- | --- |
| 100 | 39% | 38% | 41% | 34% | 40% | 40% | 48% |
| 300 | 47% | 48% | 44% | 47% | 35% | 56% | 48% |

| T (K) | All atoms of ordering F3-2 | H | Sc | Fe | Co | Ga | Cs |
| --- | --- | --- | --- | --- | --- | --- | --- |
| 100 | 45% | 44% | 40% | 37% | 58% | 35% | 46% |

Each error bar is the weighted mean of the orderings' own. No bar covers anharmonicity beyond the quasi-harmonic level or the functional's error. The test against DFT enters only as overall ratios of the forces in a fixed cell, and strains nothing, so the potential's error can be far over these bars, most of all in the bulk modulus. The potential has no spins, so magnetic order, its heat capacity and its coupling to the lattice are left out. For these phonons DFT's structure of ordering F3-2 was relaxed afresh in the learned potential, which changed it by 2.0% in volume and up to 0.33 Å in an atom's place. The phonons are those of the result, which can differ from the search's structure too. In ordering F3-1 47% of the rms force at 300 K isn't harmonic, so its values at that temperature and above are rough. For Cs in ordering F3-1 48% of the rms force isn't harmonic at 100 K, so that element's motion is rough from there. In ordering F3-2 45% of the rms force at 100 K isn't harmonic, so its values at that temperature and above are rough. No separate long-range electric term is added to the phonons, so the splitting of longitudinal from transverse optical modes is missing at Γ and rough near it. Values above room temperature assume that the phase survives.

## Inelastic neutron scattering of polymorph F3

The phonons here are calculated in the learned interatomic potential that was used for the structure search.

A neutron that creates a phonon loses that phonon's energy, so the scattering at each momentum transfer Q maps the spectrum. For one mode of angular frequency ω and eigenvector e, the strength is |Σ b·exp(−Q·U·Q/2)·(Q·e)/√m|²·(n + 1)·ħ/(2ω). Σ runs over the primitive cell's N atoms, b is the natural element's coherent scattering length in pymatgen's table, U the atom's mean square displacement, m its mass and n the mode's occupation. The dynamical matrix is taken at Q with the atoms' positions in its phases, so e already holds the phase factor through which the atoms interfere. S(Q, E) is the sum of the strengths in an energy bin, averaged over the directions of Q, and divided by N and by the bin's width. Modes under 0.1 THz are left out.

Polymorph F3 is an ensemble of orderings. This covers ordering F3-1 (P1, 48 atoms) and ordering F3-2 (P1, 48 atoms), which stand for 64% and 36% of its weight at 300 K, each for itself and for any uncalculated orderings that are assigned to it.

### Ordering F3-1

The phonons are the learned potential's, from a supercell of 288 atoms. In each of 40 shells of Q, 0.25 1/Å thick, 100 vectors were drawn at random. The table gives S(Q, E) in thousandths of fm² per meV and atom, averaged over ranges of Q in 1/Å. Empty rows are skipped. Below the optical modes the scattering comes from few of the vectors, and is the least sure. Warming fills the low modes, but its thermal factor also weakens every one-phonon line, so the warm spectrum can lie under the cold one at high energies.

| Energy (meV) | 20 K, Q 0 to 2 | 20 K, Q 2 to 4 | 20 K, Q 4 to 6 | 20 K, Q 6 to 8 | 20 K, Q 8 to 10 | 300 K, Q 2 to 10 |
| --- | --- | --- | --- | --- | --- | --- |
| 0.0 to 2.6 | 6.5 | 46.9 | 87.4 | 148.0 | 196.9 | 311.8 |
| 2.6 to 5.2 | 10.4 | 68.8 | 142.3 | 245.7 | 329.0 | 321.2 |
| 5.2 to 7.8 | 8.2 | 58.4 | 124.1 | 217.3 | 303.6 | 194.8 |
| 7.8 to 10.4 | 3.5 | 30.4 | 61.8 | 113.4 | 147.5 | 75.5 |
| 10.4 to 13.0 | 0.2 | 3.5 | 5.6 | 12.0 | 12.5 | 5.5 |
| 13.0 to 15.6 | 0.8 | 17.0 | 24.0 | 51.2 | 53.1 | 32.6 |
| 15.6 to 18.3 | 2.9 | 33.3 | 68.2 | 113.1 | 151.9 | 71.0 |
| 18.3 to 20.9 | 1.5 | 13.4 | 32.3 | 52.3 | 68.7 | 29.9 |
| 23.5 to 26.1 | 1.9 | 19.3 | 26.2 | 19.0 | 9.2 | 5.8 |
| 26.1 to 28.7 | 2.9 | 35.6 | 49.9 | 37.1 | 19.4 | 11.3 |
| 33.9 to 36.5 | 0.3 | 5.0 | 8.1 | 6.7 | 3.9 | 2.7 |
| 36.5 to 39.1 | 0.6 | 8.3 | 13.0 | 12.2 | 7.0 | 4.5 |
| 39.1 to 41.7 | 0.4 | 13.6 | 21.2 | 23.4 | 15.6 | 9.0 |
| 41.7 to 44.3 | 1.3 | 11.0 | 18.3 | 16.1 | 10.9 | 6.6 |
| 44.3 to 46.9 | 0.4 | 13.7 | 18.6 | 20.6 | 17.1 | 9.4 |
| 46.9 to 49.5 | 0.4 | 13.4 | 17.8 | 21.9 | 15.4 | 9.1 |
| 49.5 to 52.2 | 2.1 | 25.6 | 37.5 | 35.7 | 25.0 | 15.2 |
| 52.2 to 54.8 | 2.5 | 31.3 | 51.2 | 52.1 | 38.2 | 20.7 |
| 54.8 to 57.4 | 2.1 | 15.9 | 22.8 | 21.8 | 13.4 | 8.9 |
| 57.4 to 60.0 | 3.2 | 18.5 | 29.5 | 27.0 | 16.4 | 11.0 |
| 60.0 to 62.6 | 2.5 | 15.5 | 24.3 | 21.4 | 13.0 | 9.3 |
| 62.6 to 65.2 | 2.8 | 19.5 | 31.1 | 29.1 | 18.9 | 11.8 |
| 65.2 to 67.8 | 2.3 | 15.2 | 24.3 | 22.5 | 14.4 | 9.0 |
| 67.8 to 70.4 | 0.7 | 3.8 | 5.8 | 5.1 | 3.3 | 2.3 |
| 70.4 to 73.0 | 4.4 | 23.5 | 39.4 | 39.5 | 25.0 | 15.7 |
| 73.0 to 75.6 | 2.2 | 11.6 | 19.7 | 19.4 | 12.6 | 8.0 |
| 75.6 to 78.2 | 2.2 | 10.1 | 17.5 | 17.8 | 12.1 | 7.1 |
| 78.2 to 80.8 | 2.5 | 13.1 | 22.7 | 21.6 | 15.1 | 9.3 |
| 80.8 to 83.5 | 2.8 | 13.1 | 23.4 | 21.7 | 15.3 | 8.7 |
| 83.5 to 86.1 | 2.6 | 11.9 | 20.2 | 21.1 | 14.1 | 7.6 |
| 86.1 to 88.7 | 3.8 | 17.9 | 31.1 | 32.7 | 22.6 | 12.0 |
| 88.7 to 91.3 | 4.7 | 21.9 | 38.3 | 36.1 | 25.4 | 12.4 |
| 91.3 to 93.9 | 6.7 | 26.4 | 46.5 | 45.0 | 30.5 | 15.1 |
| 93.9 to 96.5 | 4.0 | 15.2 | 27.9 | 28.9 | 20.3 | 10.1 |
| 96.5 to 99.1 | 4.0 | 12.5 | 25.6 | 24.6 | 17.1 | 8.4 |
| 99.1 to 101.7 | 4.1 | 17.0 | 31.4 | 31.6 | 22.5 | 10.1 |
| 101.7 to 104.3 | 1.1 | 4.4 | 6.3 | 5.7 | 2.9 | 0.9 |
| 104.3 to 106.9 | 1.7 | 4.4 | 10.9 | 9.7 | 7.5 | 3.8 |
| 106.9 to 109.5 | 1.5 | 4.4 | 10.1 | 11.1 | 6.8 | 3.8 |
| 109.5 to 112.1 | 1.4 | 4.4 | 10.1 | 10.8 | 7.8 | 3.9 |
| 112.1 to 114.7 | 0.6 | 1.6 | 3.4 | 3.6 | 2.6 | 1.0 |
| 114.7 to 117.4 | 0.8 | 2.4 | 5.8 | 5.0 | 4.0 | 1.6 |
| 138.2 to 140.8 | 0.5 | 4.1 | 6.7 | 8.1 | 6.1 | 2.5 |
| 140.8 to 143.4 | 0.3 | 2.0 | 3.4 | 3.8 | 3.3 | 1.4 |
| 143.4 to 146.0 | 0.9 | 6.1 | 10.5 | 12.8 | 9.6 | 4.2 |
| 148.6 to 151.3 | 0.3 | 3.7 | 7.2 | 8.0 | 6.2 | 2.8 |
| 153.9 to 156.5 | 0.3 | 3.6 | 6.7 | 7.4 | 5.9 | 2.5 |
| 161.7 to 164.3 | 0.4 | 3.4 | 6.3 | 7.8 | 7.0 | 2.5 |
| 169.5 to 172.1 | 1.1 | 3.1 | 5.8 | 6.8 | 5.5 | 2.2 |
| 172.1 to 174.7 | 0.4 | 2.9 | 6.3 | 7.0 | 7.5 | 2.6 |
| 174.7 to 177.3 | 0.6 | 5.8 | 11.6 | 13.4 | 12.2 | 5.0 |
| 177.3 to 179.9 | 0.4 | 3.4 | 6.5 | 8.4 | 7.5 | 3.0 |
| 179.9 to 182.6 | 0.1 | 0.6 | 1.1 | 1.6 | 1.5 | 0.5 |
| 185.2 to 187.8 | 0.4 | 2.9 | 6.3 | 7.1 | 7.2 | 2.5 |
| 187.8 to 190.4 | 0.0 | 0.1 | 0.2 | 0.2 | 0.3 | 0.1 |
| 195.6 to 198.2 | 0.6 | 2.5 | 5.2 | 6.2 | 5.2 | 2.0 |
| 203.4 to 206.0 | 0.9 | 7.0 | 11.9 | 15.0 | 13.9 | 5.0 |
| 206.0 to 208.6 | 0.9 | 3.3 | 7.4 | 7.8 | 7.0 | 2.9 |
| 208.6 to 211.2 | 0.4 | 1.7 | 3.4 | 3.9 | 3.7 | 1.4 |
| 211.2 to 213.8 | 0.7 | 2.6 | 5.7 | 7.4 | 6.8 | 2.5 |
| 213.8 to 216.5 | 0.1 | 0.9 | 1.5 | 1.5 | 1.3 | 0.3 |
| 216.5 to 219.1 | 0.2 | 1.6 | 3.0 | 3.2 | 2.3 | 0.5 |
| 219.1 to 221.7 | 0.3 | 2.5 | 4.6 | 4.5 | 3.8 | 0.9 |
| 221.7 to 224.3 | 0.4 | 2.3 | 4.4 | 4.5 | 3.9 | 0.8 |
| 229.5 to 232.1 | 0.8 | 2.0 | 3.9 | 4.4 | 3.2 | 0.7 |

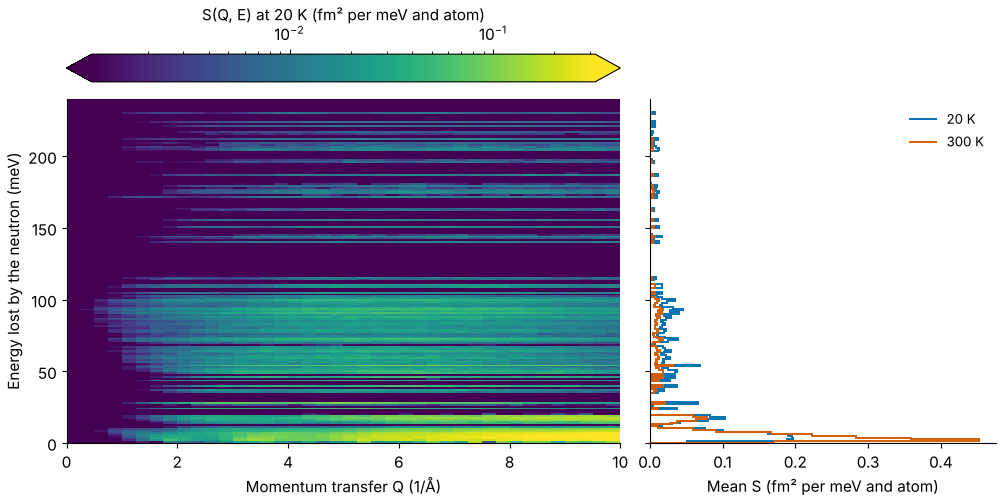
The coherent one-phonon scattering by a powder of ordering F3-1 at 20 K (left, on a logarithmic scale), and its mean over Q from 2 to 10 1/Å at two temperatures (right). The speckle comes from sampling 100 vectors in each shell of Q.

These are the peaks of the mean spectrum at 20 K. A peak is a bin, 1.30 meV wide, that stands over three combined standard errors above the dip between it and any higher one. The search starts after the first bin that lies wholly above 0.1 THz, and at most the ten highest are listed. The spectrum is highest at 3.3 meV, with S = 0.1971 ±0.0028, but that bin doesn't pass this test, so the table omits it.

| Energy (meV) | THz | S (fm² per meV and atom) | Standard error of S over ten batches of directions |
| --- | --- | --- | --- |
| 17.6 | 4.26 | 0.1030 | ±0.0010 |
| 24.1 | 5.83 | 0.0369 | ±0.0007 |
| 28.0 | 6.78 | 0.0668 | ±0.0006 |
| 39.8 | 9.62 | 0.0369 | ±0.0008 |
| 46.3 | 11.19 | 0.0347 | ±0.0008 |
| 50.2 | 12.14 | 0.0369 | ±0.0008 |
| 54.1 | 13.08 | 0.0689 | ±0.0011 |
| 72.4 | 17.50 | 0.0385 | ±0.0006 |
| 90.6 | 21.91 | 0.0409 | ±0.0005 |
| 93.2 | 22.54 | 0.0464 | ±0.0005 |

### Ordering F3-2

The phonons are the learned potential's, from a supercell of 288 atoms. In each of 40 shells of Q, 0.25 1/Å thick, 100 vectors were drawn at random. The table gives S(Q, E) in thousandths of fm² per meV and atom, averaged over ranges of Q in 1/Å. Empty rows are skipped. Below the optical modes the scattering comes from few of the vectors, and is the least sure. Warming fills the low modes, but its thermal factor also weakens every one-phonon line, so the warm spectrum can lie under the cold one at high energies.

| Energy (meV) | 20 K, Q 0 to 2 | 20 K, Q 2 to 4 | 20 K, Q 4 to 6 | 20 K, Q 6 to 8 | 20 K, Q 8 to 10 | 300 K, Q 2 to 10 |
| --- | --- | --- | --- | --- | --- | --- |
| 0.0 to 2.6 | 7.0 | 51.0 | 95.0 | 152.0 | 213.6 | 330.6 |
| 2.6 to 5.2 | 10.5 | 70.3 | 144.3 | 248.6 | 332.4 | 317.6 |
| 5.2 to 7.8 | 8.3 | 59.1 | 125.7 | 220.4 | 305.9 | 195.8 |
| 7.8 to 10.4 | 3.6 | 29.9 | 61.7 | 113.3 | 148.2 | 75.1 |
| 10.4 to 12.9 | 0.2 | 4.1 | 6.5 | 13.6 | 13.9 | 6.1 |
| 12.9 to 15.5 | 0.6 | 15.0 | 20.8 | 44.2 | 48.7 | 28.9 |
| 15.5 to 18.1 | 2.9 | 35.5 | 69.9 | 117.3 | 149.9 | 74.3 |
| 18.1 to 20.7 | 1.7 | 14.0 | 35.3 | 55.0 | 76.4 | 32.6 |
| 23.3 to 25.9 | 1.9 | 19.4 | 26.4 | 19.2 | 9.4 | 5.7 |
| 25.9 to 28.5 | 1.7 | 18.3 | 25.8 | 17.2 | 9.3 | 5.0 |
| 28.5 to 31.1 | 1.3 | 17.9 | 24.3 | 19.1 | 9.9 | 5.9 |
| 36.2 to 38.8 | 0.9 | 13.3 | 21.3 | 18.7 | 11.2 | 7.4 |
| 38.8 to 41.4 | 0.3 | 13.1 | 20.7 | 23.5 | 15.8 | 8.9 |
| 44.0 to 46.6 | 1.6 | 24.9 | 37.9 | 36.9 | 27.3 | 15.7 |
| 46.6 to 49.2 | 0.5 | 13.5 | 18.4 | 19.9 | 14.4 | 8.9 |
| 49.2 to 51.8 | 1.2 | 10.6 | 16.5 | 15.3 | 10.0 | 6.6 |
| 51.8 to 54.3 | 3.0 | 45.2 | 67.0 | 71.1 | 53.1 | 28.5 |
| 54.3 to 56.9 | 1.8 | 15.1 | 23.4 | 21.6 | 12.0 | 8.6 |
| 56.9 to 59.5 | 1.9 | 10.3 | 15.4 | 15.2 | 9.5 | 6.1 |
| 59.5 to 62.1 | 3.4 | 20.0 | 33.0 | 29.3 | 18.4 | 12.3 |
| 62.1 to 64.7 | 2.2 | 14.0 | 22.6 | 20.8 | 12.4 | 8.8 |
| 64.7 to 67.3 | 1.7 | 12.1 | 19.4 | 17.3 | 11.4 | 7.1 |
| 67.3 to 69.9 | 1.1 | 7.2 | 11.5 | 11.0 | 7.0 | 4.6 |
| 69.9 to 72.5 | 3.9 | 23.2 | 38.4 | 38.3 | 24.5 | 15.8 |
| 72.5 to 75.0 | 3.1 | 19.1 | 34.3 | 32.1 | 22.9 | 13.4 |
| 75.0 to 77.6 | 2.6 | 12.4 | 20.9 | 21.7 | 14.6 | 8.7 |
| 77.6 to 80.2 | 2.5 | 12.4 | 21.5 | 21.0 | 14.7 | 8.8 |
| 80.2 to 82.8 | 4.0 | 17.1 | 30.0 | 29.0 | 20.4 | 11.7 |
| 82.8 to 85.4 | 2.1 | 9.6 | 16.7 | 17.2 | 10.9 | 6.6 |
| 85.4 to 88.0 | 4.3 | 27.4 | 45.7 | 46.1 | 33.1 | 16.5 |
| 88.0 to 90.6 | 5.2 | 17.3 | 32.2 | 32.8 | 21.4 | 10.8 |
| 90.6 to 93.2 | 5.2 | 19.0 | 30.4 | 29.0 | 18.7 | 9.2 |
| 93.2 to 95.8 | 4.7 | 17.3 | 31.9 | 30.0 | 20.0 | 10.2 |
| 95.8 to 98.3 | 1.8 | 6.6 | 12.5 | 12.3 | 8.1 | 4.4 |
| 98.3 to 100.9 | 3.1 | 12.1 | 22.1 | 21.4 | 15.1 | 6.5 |
| 100.9 to 103.5 | 6.2 | 22.8 | 46.8 | 47.9 | 33.1 | 14.9 |
| 106.1 to 108.7 | 1.5 | 4.3 | 10.0 | 10.5 | 7.9 | 3.3 |
| 108.7 to 111.3 | 1.5 | 4.2 | 10.6 | 9.7 | 7.9 | 3.1 |
| 113.9 to 116.5 | 1.6 | 4.3 | 8.9 | 8.3 | 5.9 | 3.1 |
| 137.2 to 139.7 | 0.5 | 4.1 | 6.9 | 8.3 | 6.3 | 2.6 |
| 142.3 to 144.9 | 0.9 | 6.2 | 10.3 | 11.9 | 10.1 | 4.4 |
| 144.9 to 147.5 | 0.3 | 2.0 | 3.7 | 5.0 | 3.1 | 1.5 |
| 150.1 to 152.7 | 0.3 | 3.7 | 7.2 | 8.0 | 6.2 | 2.8 |
| 155.3 to 157.9 | 0.4 | 3.6 | 6.8 | 7.6 | 6.0 | 2.5 |
| 165.6 to 168.2 | 0.4 | 3.4 | 6.2 | 8.1 | 7.3 | 2.5 |
| 170.8 to 173.4 | 1.5 | 6.1 | 12.7 | 14.3 | 13.4 | 5.0 |
| 173.4 to 176.0 | 0.5 | 4.4 | 8.8 | 9.6 | 9.4 | 3.7 |
| 176.0 to 178.6 | 0.6 | 4.6 | 9.4 | 11.7 | 10.1 | 3.9 |
| 178.6 to 181.2 | 0.1 | 0.5 | 1.1 | 1.4 | 1.3 | 0.4 |
| 188.9 to 191.5 | 0.4 | 3.1 | 6.3 | 7.6 | 7.6 | 2.7 |
| 196.7 to 199.3 | 1.2 | 6.1 | 11.5 | 13.6 | 12.1 | 4.8 |
| 199.3 to 201.9 | 0.0 | 0.1 | 0.3 | 0.5 | 0.3 | 0.1 |
| 201.9 to 204.4 | 0.9 | 4.0 | 8.5 | 9.9 | 9.2 | 3.4 |
| 204.4 to 207.0 | 0.3 | 1.2 | 2.2 | 3.3 | 2.6 | 1.0 |
| 209.6 to 212.2 | 0.6 | 2.8 | 5.4 | 6.7 | 5.9 | 1.9 |
| 214.8 to 217.4 | 0.9 | 5.2 | 10.1 | 10.7 | 9.8 | 3.0 |
| 217.4 to 220.0 | 0.0 | 0.3 | 0.4 | 0.7 | 0.4 | 0.2 |
| 220.0 to 222.6 | 0.3 | 2.5 | 4.6 | 4.5 | 3.8 | 0.9 |
| 222.6 to 225.1 | 0.5 | 2.4 | 4.4 | 4.5 | 3.9 | 0.8 |
| 230.3 to 232.9 | 0.7 | 2.1 | 4.0 | 4.4 | 3.1 | 0.6 |

These are the peaks of the mean spectrum at 20 K. A peak is a bin, 1.29 meV wide, that stands over three combined standard errors above the dip between it and any higher one. The search starts after the first bin that lies wholly above 0.1 THz, and at most the ten highest are listed. The spectrum is highest at 1.9 meV, with S = 0.2034 ±0.0043, but that bin doesn't pass this test, so the table omits it.

| Energy (meV) | THz | S (fm² per meV and atom) | Standard error of S over ten batches of directions |
| --- | --- | --- | --- |
| 17.5 | 4.22 | 0.1243 | ±0.0009 |
| 26.5 | 6.41 | 0.0334 | ±0.0008 |
| 29.1 | 7.04 | 0.0356 | ±0.0004 |
| 40.8 | 9.86 | 0.0366 | ±0.0007 |
| 45.9 | 11.11 | 0.0378 | ±0.0007 |
| 52.4 | 12.67 | 0.0822 | ±0.0008 |
| 74.4 | 17.99 | 0.0369 | ±0.0006 |
| 87.3 | 21.12 | 0.0410 | ±0.0005 |
| 89.9 | 21.74 | 0.0340 | ±0.0005 |
| 101.6 | 24.56 | 0.0597 | ±0.0006 |

### Limits

As a test, six supercells were drawn from the harmonic phonons' own distribution of displacements, with zero-point motion. This is the rms force that the harmonic constants miss in them, as a share of the whole, at the first of 100, 300 and 600 K where it passes 40%. A large share need not shift an element's mean frequency much.

| T (K) | All atoms of ordering F3-1 | H | Sc | Fe | Co | Ga | Cs |
| --- | --- | --- | --- | --- | --- | --- | --- |
| 100 | 39% | 38% | 41% | 34% | 40% | 40% | 48% |
| 300 | 47% | 48% | 44% | 47% | 35% | 56% | 48% |

| T (K) | All atoms of ordering F3-2 | H | Sc | Fe | Co | Ga | Cs |
| --- | --- | --- | --- | --- | --- | --- | --- |
| 100 | 45% | 44% | 40% | 37% | 58% | 35% | 46% |

The bars cover the sampling alone. Incoherent scattering, absorption, scattering by several phonons and the modes' widths are left out, as is which Q and E an instrument can reach. For these phonons DFT's structure of ordering F3-2 was relaxed afresh in the learned potential, which changed it by 2.0% in volume and up to 0.33 Å in an atom's place. The phonons are those of the result, which can differ from the search's structure too. In ordering F3-1 47% of the rms force at 300 K isn't harmonic, so its values at that temperature and above are rough. For Cs in ordering F3-1 48% of the rms force isn't harmonic at 100 K, so that element's motion is rough from there. In ordering F3-2 45% of the rms force at 100 K isn't harmonic, so its values at that temperature and above are rough. No separate long-range electric term is added to the phonons, so the splitting of longitudinal from transverse optical modes is missing at Γ and rough near it. The potential has no spins, and magnetic scattering is left out. Ordinary hydrogen scatters mostly incoherently, so a measured spectrum would follow its own motion instead.

## Powder patterns and thermal motion of polymorph F3

DFT here is VASP in r²SCAN+rVV10.

The phonons here are calculated in the learned interatomic potential that was used for the structure search.

A powder pattern is how a laboratory would recognise the phase. The lines' places follow from the cell by Bragg's law, λ = 2d sin θ, and their strengths from the structure factor F = Σ f·exp(−2π² g·U·g)·exp(2πi g·r), summed over the atoms. Here g is the reciprocal vector of length 1/d, r an atom's place, U its tensor of mean square displacements, and f its scattering strength. For X-rays f starts at the atomic number and falls with sin θ/λ, and for neutrons it's a fixed length, which doesn't grow with the atomic number. Both come from standard tables for neutral, natural atoms. The wavelength is set to λ = 1.5406 Å (copper Kα₁) throughout.

Polymorph F3 is an ensemble of orderings. Patterns were simulated for ordering F3-1 (P1, 48 atoms) and ordering F3-2 (P1, 48 atoms), which stand for 64% and 36% of its weight at 300 K, each for itself and for any uncalculated orderings that are assigned to it. The drawn pattern is their sum with those weights. Each is a periodic ordering, so disorder within a crystal isn't included.

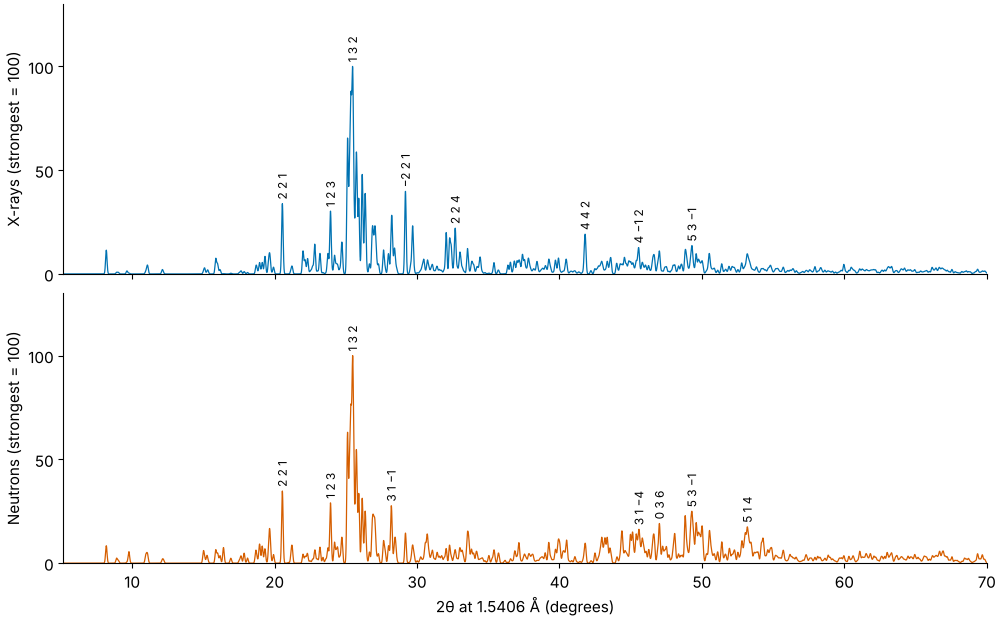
The calculated powder pattern of ordering F3-1 and ordering F3-2, added by their weights as separate crystallites, for X-rays (top) and neutrons (bottom). Lines are given a full width of 0.12°, and some strong peaks are labelled, in the conventional cell of ordering F3-1, by the reflection that adds the most at their top.

### Ordering F3-1

DFT's static cell, in P1, has a = 10.343, b = 10.400 and c = 11.738 Å, with α = 64.0°, β = 81.0° and γ = 70.9°. The thermal strain comes from the learned potential's phonons in twelve strained cells. To first order it is the elastic compliance times Σ E·γ/V, where E is a mode's energy with its zero-point part, γ its Grüneisen tensor and V the volume. At 300 K that gives 1.72%, 2.46% and 1.64% along a, b and c. The cell then has a = 10.522, b = 10.656 and c = 11.931 Å, with α = 64.7°, β = 82.0° and γ = 70.5°, which is 6.3% larger in volume. The fractional coordinates are left as DFT's.

#### Thermal motion

An atom of mass m has U = Σ E·e·e*/(m·ω²), averaged over the mesh's wave vectors and summed over the branches, where E is a mode's energy with its zero-point part and e the atom's part of its eigenvector. These come from the learned potential's harmonic phonons, on a mesh of 6×8×6. A finite mesh misses a little of the longest waves' motion. At 300 K the distinct sites have the following, in Å², with B = 8π²U for the mean.

| Element and Wyckoff letter | x | y | z | Least U | Middle | Greatest | Mean U | B |
| --- | --- | --- | --- | --- | --- | --- | --- | --- |
| H a | 0.8225 | 0.4101 | 0.4228 | 0.0409 | 0.1666 | 0.2444 | 0.1506 | 11.89 |
| H a | 0.8754 | 0.5237 | 0.5654 | 0.0539 | 0.1170 | 0.1547 | 0.1085 | 8.57 |
| H a | 0.9725 | 0.1913 | 0.9357 | 0.0301 | 0.0588 | 0.0656 | 0.0515 | 4.06 |
| H a | 0.0505 | 0.8414 | 0.0877 | 0.0319 | 0.0427 | 0.0490 | 0.0412 | 3.25 |
| H a | 0.8678 | 0.0310 | 0.0829 | 0.0308 | 0.0482 | 0.0555 | 0.0448 | 3.54 |
| H a | 0.7119 | 0.6923 | 0.3777 | 0.0513 | 0.1000 | 0.1150 | 0.0887 | 7.01 |
| H a | 0.6042 | 0.5967 | 0.0374 | 0.0302 | 0.0671 | 0.0753 | 0.0575 | 4.54 |
| H a | 0.4135 | 0.2596 | 0.7218 | 0.0430 | 0.0471 | 0.0696 | 0.0532 | 4.20 |
| H a | 0.1162 | 0.8934 | 0.5014 | 0.0311 | 0.0608 | 0.1634 | 0.0851 | 6.72 |
| H a | 0.9456 | 0.0073 | 0.9016 | 0.0298 | 0.0484 | 0.0634 | 0.0472 | 3.73 |
| H a | 0.4898 | 0.4240 | 0.1786 | 0.0334 | 0.0678 | 0.0705 | 0.0572 | 4.52 |
| H a | 0.7553 | 0.8444 | 0.7831 | 0.0397 | 0.0573 | 0.0738 | 0.0570 | 4.50 |
| H a | 0.0189 | 0.5010 | 0.0247 | 0.0403 | 0.0449 | 0.0698 | 0.0517 | 4.08 |
| H a | 0.2290 | 0.5419 | 0.4429 | 0.0466 | 0.0512 | 0.0645 | 0.0541 | 4.27 |
| H a | 0.2397 | 0.1164 | 0.2611 | 0.0336 | 0.0693 | 0.0986 | 0.0671 | 5.30 |
| H a | 0.2772 | 0.9300 | 0.6373 | 0.0319 | 0.0679 | 0.1171 | 0.0723 | 5.71 |
| H a | 0.6441 | 0.3687 | 0.0332 | 0.0303 | 0.0464 | 0.0640 | 0.0469 | 3.70 |
| H a | 0.3816 | 0.6345 | 0.0413 | 0.0296 | 0.0545 | 0.0646 | 0.0496 | 3.91 |
| H a | 0.5225 | 0.5862 | 0.8717 | 0.0361 | 0.0581 | 0.0587 | 0.0510 | 4.02 |
| H a | 0.0874 | 0.1934 | 0.4423 | 0.0350 | 0.0481 | 0.0746 | 0.0526 | 4.15 |
| H a | 0.0722 | 0.0273 | 0.1167 | 0.0287 | 0.0463 | 0.0505 | 0.0418 | 3.30 |
| H a | 0.3979 | 0.8541 | 0.4276 | 0.0352 | 0.0477 | 0.0599 | 0.0476 | 3.76 |
| H a | 0.3711 | 0.1287 | 0.4499 | 0.0308 | 0.0597 | 0.0634 | 0.0513 | 4.05 |
| H a | 0.4163 | 0.4092 | 0.0198 | 0.0301 | 0.0604 | 0.0668 | 0.0524 | 4.14 |
| H a | 0.1533 | 0.0031 | 0.9407 | 0.0303 | 0.0453 | 0.0585 | 0.0447 | 3.53 |
| H a | 0.6397 | 0.4868 | 0.5781 | 0.0429 | 0.1210 | 0.1571 | 0.1070 | 8.45 |
| H a | 0.5183 | 0.9902 | 0.0476 | 0.0391 | 0.0454 | 0.0542 | 0.0462 | 3.65 |
| H a | 0.7446 | 0.0562 | 0.4258 | 0.0431 | 0.0452 | 0.0584 | 0.0489 | 3.86 |
| Sc a | 0.2440 | 0.0191 | 0.4486 | 0.0199 | 0.0229 | 0.0275 | 0.0234 | 1.85 |
| Fe a | 0.5096 | 0.5039 | 0.0291 | 0.0195 | 0.0227 | 0.0253 | 0.0225 | 1.78 |
| Co a | 0.0100 | 0.0170 | 0.0102 | 0.0192 | 0.0200 | 0.0231 | 0.0207 | 1.64 |
| Ga a | 0.7637 | 0.5268 | 0.4838 | 0.0325 | 0.0363 | 0.0607 | 0.0432 | 3.41 |
| Cs a | 0.1560 | 0.7464 | 0.8848 | 0.0245 | 0.0279 | 0.0488 | 0.0337 | 2.66 |
| Cs a | 0.8271 | 0.5192 | 0.8552 | 0.0286 | 0.0302 | 0.0387 | 0.0325 | 2.57 |
| Cs a | 0.3382 | 0.5909 | 0.6441 | 0.0247 | 0.0377 | 0.0614 | 0.0413 | 3.26 |
| Cs a | 0.1480 | 0.2499 | 0.6555 | 0.0298 | 0.0403 | 0.0476 | 0.0393 | 3.10 |
| Cs a | 0.5215 | 0.3322 | 0.4455 | 0.0279 | 0.0330 | 0.0445 | 0.0351 | 2.77 |
| Cs a | 0.9712 | 0.8147 | 0.3517 | 0.0274 | 0.0326 | 0.0461 | 0.0354 | 2.79 |
| Cs a | 0.1978 | 0.4446 | 0.2325 | 0.0288 | 0.0313 | 0.0376 | 0.0326 | 2.57 |
| Cs a | 0.2398 | 0.2334 | 0.9840 | 0.0257 | 0.0281 | 0.0295 | 0.0278 | 2.19 |
| Cs a | 0.6584 | 0.2263 | 0.8733 | 0.0284 | 0.0316 | 0.0412 | 0.0337 | 2.66 |
| Cs a | 0.4548 | 0.9084 | 0.8601 | 0.0261 | 0.0303 | 0.0368 | 0.0311 | 2.45 |
| Cs a | 0.8860 | 0.0676 | 0.6223 | 0.0257 | 0.0349 | 0.0827 | 0.0478 | 3.77 |
| Cs a | 0.6042 | 0.8322 | 0.5829 | 0.0245 | 0.0367 | 0.0397 | 0.0336 | 2.66 |
| Cs a | 0.3389 | 0.7908 | 0.2067 | 0.0271 | 0.0369 | 0.0479 | 0.0373 | 2.94 |
| Cs a | 0.5580 | 0.1039 | 0.2228 | 0.0234 | 0.0294 | 0.0340 | 0.0289 | 2.28 |
| Cs a | 0.8902 | 0.2518 | 0.2028 | 0.0257 | 0.0381 | 0.0666 | 0.0435 | 3.43 |
| Cs a | 0.7950 | 0.7658 | 0.0678 | 0.0267 | 0.0302 | 0.0408 | 0.0326 | 2.57 |

| T (K) | Mean U of H | Mean U of Sc | Mean U of Fe | Mean U of Co | Mean U of Ga | Mean U of Cs |
| --- | --- | --- | --- | --- | --- | --- |
| 0 | 0.0284 | 0.0032 | 0.0028 | 0.0027 | 0.0042 | 0.0028 |
| 100 | 0.0361 | 0.0085 | 0.0081 | 0.0075 | 0.0149 | 0.0121 |
| 200 | 0.0479 | 0.0159 | 0.0152 | 0.0140 | 0.0289 | 0.0237 |
| 300 | 0.0617 | 0.0234 | 0.0225 | 0.0207 | 0.0432 | 0.0354 |
| 400 | 0.0766 | 0.0311 | 0.0299 | 0.0275 | 0.0574 | 0.0471 |
| 600 | 0.1080 | 0.0465 | 0.0446 | 0.0412 | 0.0860 | 0.0706 |
| 900 | 0.1570 | 0.0696 | 0.0669 | 0.0616 | 0.1290 | 0.1059 |

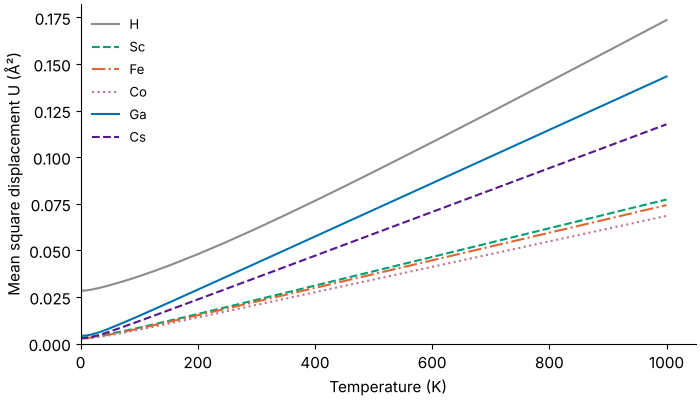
The harmonic mean square displacement along one direction in ordering F3-1, averaged over directions and over each element's atoms. What remains at 0 K is zero-point motion.

#### The strongest X-ray line, worked through

For −1 1 3, d = 3.5092 Å, so 2θ = 25.36° and sin θ/λ = 0.1425 per Å. Each element's sum is over its atoms in the calculated cell of 48, and holds their phases and thermal factors.

| Element | f (electrons) | Sum, real part | Imaginary part |
| --- | --- | --- | --- |
| H | 0.74 | −4.279 | −1.801 |
| Sc | 16.89 | 0.697 | 0.661 |
| Fe | 22.10 | 0.838 | 0.471 |
| Co | 23.17 | 0.939 | 0.226 |
| Ga | 27.06 | 0.204 | 0.904 |
| Cs | 47.80 | 9.873 | 5.927 |

Adding f times each sum gives |F| = 623.0 electrons. The line's strength is |F|² times the number of equivalent reflections, 2, times the Lorentz and polarisation factor (1 + cos²2θ)/(sin²θ·cos θ) = 38.6. Neutrons have the same form without the factor 1 + cos²2θ.

#### Lines

From 2θ = 3.1° to 70°, 480 distinct reflections reach 1% of the strongest for X-rays or for neutrons. These are the 150 strongest. Reflections that overlap are listed apart.

| h k l | d (Å) | 2θ (°) | Equivalents | X-ray F (electrons) | X-ray strength (strongest = 100) | Neutron F (fm) | Neutron strength (strongest = 100) |
| --- | --- | --- | --- | --- | --- | --- | --- |
| 0 0 1 | 10.7882 | 8.19 | 2 | 65.9 | 11.3 | 10.8 | 8.5 |
| 0 1 1 | 9.0407 | 9.78 | 2 | 3.9 | 0.0 | 10.8 | 6.0 |
| 1 1 0 | 8.0767 | 10.95 | 2 | 29.7 | 1.3 | 10.8 | 4.8 |
| 1 1 1 | 7.9706 | 11.09 | 2 | 55.9 | 4.4 | 10.5 | 4.5 |
| 1 −1 0 | 5.8984 | 15.01 | 2 | 35.2 | 0.9 | 14.9 | 4.9 |
| 1 1 −1 | 5.5812 | 15.87 | 2 | 126.1 | 10.8 | 22.6 | 10.1 |
| 1 1 2 | 5.4771 | 16.17 | 2 | 68.1 | 3.0 | 17.4 | 5.8 |
| 0 0 2 | 5.3941 | 16.42 | 2 | 14.7 | 0.1 | 21.0 | 8.2 |
| 2 0 0 | 4.9608 | 17.87 | 2 | 55.4 | 1.6 | 20.4 | 6.6 |
| 1 0 −2 | 4.7447 | 18.69 | 2 | 74.8 | 2.7 | 22.5 | 7.3 |
| 1 −1 1 | 4.6817 | 18.94 | 2 | 110.3 | 5.8 | 28.4 | 11.3 |
| −1 1 2 | 4.6357 | 19.13 | 2 | 102.0 | 4.8 | 22.0 | 6.6 |
| 0 2 0 | 4.5878 | 19.33 | 2 | 153.6 | 10.7 | 24.7 | 8.2 |
| 0 2 2 | 4.5203 | 19.62 | 2 | 92.7 | 3.8 | 29.8 | 11.6 |
| 2 0 −1 | 4.5121 | 19.66 | 2 | 139.0 | 8.5 | 29.7 | 11.5 |
| 2 2 1 | 4.3214 | 20.54 | 2 | 286.2 | 32.8 | 55.5 | 36.9 |
| 2 1 2 | 4.1808 | 21.23 | 2 | 110.4 | 4.6 | 31.2 | 10.9 |
| 2 2 0 | 4.0383 | 21.99 | 2 | 217.2 | 16.4 | 25.7 | 6.9 |
| 2 2 2 | 3.9853 | 22.29 | 2 | 75.5 | 1.9 | 22.3 | 5.1 |
| −1 2 1 | 3.9793 | 22.32 | 2 | 163.5 | 9.0 | 8.2 | 0.7 |
| 2 −1 0 | 3.8947 | 22.81 | 2 | 246.9 | 19.6 | 26.0 | 6.6 |
| 1 2 −1 | 3.7996 | 23.39 | 2 | 57.3 | 1.0 | 22.0 | 4.5 |
| 1 2 3 | 3.7181 | 23.91 | 2 | 279.2 | 22.7 | 59.2 | 31.2 |
| −1 2 2 | 3.7164 | 23.93 | 2 | 240.4 | 16.8 | 26.1 | 6.0 |
| 0 2 −1 | 3.7120 | 23.95 | 2 | 157.9 | 7.2 | 37.2 | 12.3 |
| 2 0 −2 | 3.6567 | 24.32 | 2 | 140.8 | 5.6 | 30.3 | 7.9 |
| 0 2 3 | 3.6411 | 24.43 | 2 | 105.3 | 3.1 | 28.0 | 6.7 |
| 0 0 3 | 3.5961 | 24.74 | 2 | 240.6 | 15.7 | 40.5 | 13.7 |
| 1 −1 2 | 3.5424 | 25.12 | 2 | 603.8 | 95.8 | 111.0 | 100.0 |
| 1 3 1 | 3.5163 | 25.31 | 2 | 288.2 | 21.5 | 53.8 | 23.2 |
| −1 1 3 | 3.5092 | 25.36 | 2 | 623.0 | 100.0 | 107.2 | 91.6 |
| 1 3 2 | 3.4921 | 25.49 | 2 | 502.7 | 64.4 | 100.1 | 79.1 |
| 2 −1 1 | 3.4740 | 25.62 | 2 | 148.3 | 5.5 | 28.3 | 6.3 |
| 3 1 0 | 3.4672 | 25.67 | 2 | 302.8 | 23.0 | 57.0 | 25.3 |
| −2 1 2 | 3.4584 | 25.74 | 2 | 215.4 | 11.6 | 50.4 | 19.7 |
| 3 1 1 | 3.4565 | 25.75 | 2 | 523.1 | 68.3 | 88.0 | 59.8 |
| 2 2 −1 | 3.4046 | 26.15 | 2 | 535.3 | 69.2 | 80.2 | 48.4 |
| 1 0 3 | 3.3778 | 26.36 | 2 | 230.1 | 12.6 | 21.6 | 3.4 |
| 2 2 3 | 3.3415 | 26.66 | 2 | 172.3 | 6.9 | 32.2 | 7.5 |
| 0 3 1 | 3.3189 | 26.84 | 2 | 255.3 | 14.9 | 47.4 | 16.0 |
| 3 0 0 | 3.3072 | 26.94 | 2 | 226.9 | 11.7 | 49.2 | 17.2 |
| 2 1 3 | 3.2961 | 27.03 | 2 | 302.2 | 20.6 | 55.4 | 21.6 |
| 2 3 2 | 3.2886 | 27.09 | 2 | 213.7 | 10.2 | 22.3 | 3.5 |
| 1 −2 1 | 3.2242 | 27.65 | 2 | 279.7 | 16.8 | 49.5 | 16.6 |
| 1 3 0 | 3.2118 | 27.75 | 2 | 141.3 | 4.3 | 37.0 | 9.2 |
| 3 1 −1 | 3.1646 | 28.18 | 2 | 163.0 | 5.5 | 52.6 | 18.0 |
| 3 0 −1 | 3.1645 | 28.18 | 2 | 170.4 | 6.0 | 38.6 | 9.7 |
| 1 3 3 | 3.1573 | 28.24 | 2 | 246.8 | 12.5 | 36.5 | 8.6 |
| 3 2 2 | 3.1552 | 28.26 | 2 | 226.6 | 10.5 | 9.1 | 0.5 |
| 3 1 2 | 3.1403 | 28.40 | 2 | 237.9 | 11.5 | 35.0 | 7.9 |
| 0 3 0 | 3.0585 | 29.17 | 2 | 187.8 | 6.7 | 18.3 | 2.0 |
| −2 2 1 | 3.0573 | 29.19 | 2 | 525.1 | 52.7 | 58.2 | 20.6 |
| 1 2 −2 | 2.9953 | 29.80 | 2 | 99.1 | 1.8 | 28.0 | 4.6 |
| 0 1 4 | 2.9309 | 30.47 | 2 | 216.7 | 8.2 | 10.8 | 0.7 |
| 1 1 −3 | 2.9210 | 30.58 | 2 | 83.3 | 1.2 | 46.4 | 12.0 |
| −2 1 3 | 2.9083 | 30.72 | 2 | 157.3 | 4.2 | 35.7 | 7.1 |
| 0 2 4 | 2.8976 | 30.83 | 2 | 146.5 | 3.6 | 32.5 | 5.8 |
| −1 3 1 | 2.8747 | 31.09 | 2 | 184.4 | 5.7 | 40.3 | 8.8 |
| 2 2 −2 | 2.7906 | 32.05 | 2 | 432.9 | 29.3 | 46.3 | 11.0 |
| 1 3 −1 | 2.7716 | 32.27 | 2 | 203.3 | 6.4 | 39.0 | 7.7 |
| 2 2 4 | 2.7385 | 32.67 | 2 | 401.9 | 24.2 | 38.5 | 7.3 |
| 3 1 −2 | 2.7348 | 32.72 | 2 | 220.7 | 7.3 | 23.3 | 2.7 |
| 1 3 4 | 2.7136 | 32.98 | 2 | 212.8 | 6.7 | 34.9 | 5.9 |
| 3 1 3 | 2.7087 | 33.04 | 2 | 187.9 | 5.2 | 30.6 | 4.5 |
| 1 −3 0 | 2.7000 | 33.15 | 2 | 12.6 | 0.0 | 38.7 | 7.2 |
| 3 3 0 | 2.6922 | 33.25 | 2 | 39.2 | 0.2 | 30.6 | 4.5 |
| 2 −2 1 | 2.6713 | 33.52 | 2 | 111.7 | 1.8 | 32.5 | 5.0 |
| 0 3 −1 | 2.6707 | 33.53 | 2 | 127.6 | 2.3 | 35.8 | 6.0 |
| −1 3 3 | 2.6704 | 33.53 | 2 | 229.4 | 7.5 | 25.9 | 3.2 |
| 3 −1 1 | 2.6687 | 33.55 | 2 | 201.4 | 5.7 | 30.8 | 4.4 |
| −3 1 2 | 2.6631 | 33.63 | 2 | 110.8 | 1.7 | 45.3 | 9.6 |
| −2 2 3 | 2.6484 | 33.82 | 2 | 151.8 | 3.2 | 30.7 | 4.4 |
| 1 0 −4 | 2.6045 | 34.41 | 2 | 206.3 | 5.7 | 14.8 | 1.0 |
| 2 4 1 | 2.5584 | 35.05 | 2 | 68.3 | 0.6 | 36.4 | 5.7 |
| 2 4 3 | 2.5330 | 35.41 | 2 | 211.4 | 5.6 | 38.9 | 6.4 |
| 4 2 2 | 2.5138 | 35.69 | 2 | 130.0 | 2.1 | 32.9 | 4.5 |
| 4 1 −1 | 2.4678 | 36.38 | 2 | 231.4 | 6.4 | 13.2 | 0.7 |
| 0 4 1 | 2.4567 | 36.55 | 2 | 224.1 | 5.9 | 20.6 | 1.7 |
| 3 0 −3 | 2.4378 | 36.84 | 2 | 215.4 | 5.4 | 29.5 | 3.4 |
| 3 2 4 | 2.4187 | 37.14 | 2 | 79.2 | 0.7 | 38.6 | 5.8 |
| 4 3 1 | 2.4038 | 37.38 | 2 | 224.6 | 5.6 | 7.7 | 0.2 |
| 1 4 0 | 2.4016 | 37.42 | 2 | 271.6 | 8.2 | 8.9 | 0.3 |
| 0 1 −4 | 2.3422 | 38.40 | 2 | 233.6 | 5.7 | 11.9 | 0.5 |
| 2 2 −3 | 2.3079 | 38.99 | 2 | 174.9 | 3.1 | 44.3 | 7.0 |
| 0 4 0 | 2.2939 | 39.24 | 2 | 271.8 | 7.4 | 55.8 | 11.0 |
| 2 2 5 | 2.2686 | 39.70 | 2 | 243.0 | 5.8 | 36.9 | 4.7 |
| 0 4 4 | 2.2602 | 39.85 | 2 | 91.5 | 0.8 | 38.6 | 5.1 |
| 4 0 −2 | 2.2560 | 39.93 | 2 | 329.9 | 10.5 | 64.5 | 14.2 |
| 4 0 2 | 2.2511 | 40.02 | 2 | 97.9 | 0.9 | 50.6 | 8.7 |
| −1 1 5 | 2.2244 | 40.52 | 2 | 96.3 | 0.9 | 43.4 | 6.3 |
| 4 4 2 | 2.1607 | 41.77 | 2 | 363.4 | 11.5 | 42.6 | 5.7 |
| 0 0 5 | 2.1576 | 41.83 | 2 | 337.8 | 9.9 | 36.9 | 4.3 |
| 3 3 −2 | 2.1251 | 42.50 | 2 | 81.6 | 0.6 | 38.7 | 4.6 |
| 3 −1 3 | 2.1038 | 42.96 | 2 | 95.7 | 0.8 | 59.4 | 10.6 |
| −1 3 5 | 2.0934 | 43.18 | 2 | 34.4 | 0.1 | 54.4 | 8.8 |
| 3 3 5 | 2.0849 | 43.36 | 2 | 295.3 | 7.0 | 61.5 | 11.2 |
| 0 4 −1 | 2.0780 | 43.52 | 2 | 228.0 | 4.1 | 44.5 | 5.8 |
| −1 4 4 | 2.0738 | 43.61 | 2 | 330.4 | 8.7 | 35.2 | 3.6 |
| 0 4 5 | 2.0406 | 44.36 | 2 | 176.7 | 2.4 | 64.1 | 11.7 |
| 4 0 3 | 2.0391 | 44.39 | 2 | 167.5 | 2.1 | 48.4 | 6.6 |
| 3 5 3 | 2.0326 | 44.54 | 2 | 239.4 | 4.3 | 7.3 | 0.1 |
| 1 5 4 | 2.0139 | 44.98 | 2 | 159.2 | 1.9 | 81.1 | 18.2 |
| 1 3 −3 | 2.0071 | 45.14 | 2 | 207.7 | 3.2 | 61.9 | 10.6 |
| 5 1 2 | 1.9970 | 45.38 | 2 | 120.9 | 1.1 | 66.7 | 12.1 |
| 0 5 3 | 1.9970 | 45.38 | 2 | 271.1 | 5.3 | 39.3 | 4.2 |
| 4 −1 2 | 1.9900 | 45.55 | 2 | 323.5 | 7.5 | 51.0 | 7.0 |
| 3 1 −4 | 1.9883 | 45.59 | 2 | 253.3 | 4.6 | 70.2 | 13.3 |
| 1 2 6 | 1.9800 | 45.79 | 2 | 142.6 | 1.4 | 43.1 | 5.0 |
| −2 4 1 | 1.9616 | 46.24 | 2 | 249.0 | 4.3 | 39.1 | 4.0 |
| 5 3 0 | 1.9602 | 46.28 | 2 | 107.9 | 0.8 | 41.8 | 4.6 |
| 5 2 3 | 1.9495 | 46.55 | 2 | 273.7 | 5.1 | 64.8 | 11.0 |
| 0 5 1 | 1.9449 | 46.66 | 2 | 30.4 | 0.1 | 44.2 | 5.1 |
| 0 3 6 | 1.9317 | 47.00 | 2 | 351.4 | 8.3 | 77.0 | 15.2 |
| 1 −4 1 | 1.9295 | 47.06 | 2 | 100.9 | 0.7 | 47.9 | 5.9 |
| 2 5 0 | 1.9227 | 47.24 | 2 | 148.7 | 1.5 | 58.4 | 8.7 |
| 1 4 −2 | 1.9121 | 47.51 | 2 | 67.9 | 0.3 | 47.7 | 5.7 |
| 4 5 3 | 1.8905 | 48.09 | 2 | 110.0 | 0.8 | 45.1 | 5.0 |
| 2 5 5 | 1.8899 | 48.11 | 2 | 252.3 | 4.0 | 57.8 | 8.2 |
| 2 −4 0 | 1.8754 | 48.50 | 2 | 245.5 | 3.8 | 46.7 | 5.3 |
| 3 5 0 | 1.8641 | 48.81 | 2 | 384.6 | 9.1 | 100.2 | 24.2 |
| 5 0 −2 | 1.8641 | 48.82 | 2 | 113.6 | 0.8 | 48.8 | 5.7 |
| 1 −3 3 | 1.8609 | 48.91 | 2 | 269.9 | 4.5 | 36.1 | 3.1 |
| −2 4 4 | 1.8582 | 48.98 | 2 | 218.5 | 2.9 | 43.1 | 4.4 |
| 3 −3 1 | 1.8501 | 49.21 | 2 | 186.6 | 2.1 | 53.4 | 6.8 |
| 4 5 1 | 1.8475 | 49.28 | 2 | 176.6 | 1.9 | 49.2 | 5.7 |
| 5 3 −1 | 1.8465 | 49.31 | 2 | 420.3 | 10.6 | 92.6 | 20.3 |
| −1 5 3 | 1.8434 | 49.40 | 2 | 162.3 | 1.6 | 48.8 | 5.6 |
| 3 −1 4 | 1.8428 | 49.42 | 2 | 164.4 | 1.6 | 49.7 | 5.8 |
| 2 1 −5 | 1.8426 | 49.42 | 2 | 129.2 | 1.0 | 43.7 | 4.5 |
| 4 4 5 | 1.8366 | 49.59 | 2 | 298.4 | 5.3 | 61.8 | 8.9 |
| −3 3 4 | 1.8359 | 49.62 | 2 | 183.0 | 2.0 | 52.8 | 6.5 |
| −1 3 6 | 1.8320 | 49.73 | 2 | 186.0 | 2.0 | 46.8 | 5.1 |
| 5 −1 0 | 1.8277 | 49.85 | 2 | 181.8 | 1.9 | 59.2 | 8.2 |
| 4 0 4 | 1.8231 | 49.99 | 2 | 172.4 | 1.7 | 49.9 | 5.8 |
| 5 2 −2 | 1.8222 | 50.02 | 2 | 205.9 | 2.5 | 72.8 | 12.2 |
| 3 0 5 | 1.8047 | 50.53 | 2 | 332.6 | 6.3 | 65.5 | 9.8 |
| 5 2 4 | 1.8046 | 50.54 | 2 | 202.2 | 2.3 | 46.5 | 4.9 |
| −3 2 5 | 1.7937 | 50.87 | 2 | 240.5 | 3.2 | 51.6 | 6.0 |
| 3 4 6 | 1.7856 | 51.11 | 2 | 120.8 | 0.8 | 44.9 | 4.5 |
| 4 1 −4 | 1.7757 | 51.42 | 2 | 203.1 | 2.3 | 60.8 | 8.2 |
| 1 5 −1 | 1.7588 | 51.95 | 2 | 132.3 | 0.9 | 54.4 | 6.4 |
| 1 −4 2 | 1.7477 | 52.30 | 2 | 129.2 | 0.9 | 46.1 | 4.6 |
| 1 3 −4 | 1.7329 | 52.79 | 2 | 271.5 | 3.8 | 50.3 | 5.3 |
| 5 1 −3 | 1.7315 | 52.83 | 2 | 96.6 | 0.5 | 51.5 | 5.6 |
| 1 5 6 | 1.7248 | 53.05 | 2 | 219.8 | 2.5 | 82.6 | 14.3 |
| 6 1 0 | 1.7217 | 53.15 | 2 | 265.3 | 3.6 | 46.3 | 4.5 |
| 5 1 4 | 1.7203 | 53.20 | 2 | 119.1 | 0.7 | 61.0 | 7.8 |
| −1 5 5 | 1.6920 | 54.16 | 2 | 73.3 | 0.3 | 65.1 | 8.6 |
| 5 −1 2 | 1.6885 | 54.28 | 2 | 89.3 | 0.4 | 63.0 | 8.0 |
| 4 4 −3 | 1.5416 | 59.96 | 2 | 387.4 | 5.8 | 44.3 | 3.4 |

### Ordering F3-2

DFT's static cell, in P1, has a = 10.263, b = 10.322 and c = 11.682 Å, with α = 64.1°, β = 81.0° and γ = 70.6°. The thermal strain comes from the learned potential's phonons in twelve strained cells. To first order it is the elastic compliance times Σ E·γ/V, where E is a mode's energy with its zero-point part, γ its Grüneisen tensor and V the volume. At 300 K that gives 1.75%, 2.71% and 2.73% along a, b and c. The cell then has a = 10.443, b = 10.602 and c = 12.001 Å, with α = 64.2°, β = 81.1° and γ = 69.7°, which is 6.9% larger in volume. The fractional coordinates are left as DFT's.

#### Thermal motion

An atom of mass m has U = Σ E·e·e*/(m·ω²), averaged over the mesh's wave vectors and summed over the branches, where E is a mode's energy with its zero-point part and e the atom's part of its eigenvector. These come from the learned potential's harmonic phonons, on a mesh of 8×8×6. A finite mesh misses a little of the longest waves' motion. At 300 K the distinct sites have the following, in Å², with B = 8π²U for the mean.

| Element and Wyckoff letter | x | y | z | Least U | Middle | Greatest | Mean U | B |
| --- | --- | --- | --- | --- | --- | --- | --- | --- |
| H a | 0.8244 | 0.4088 | 0.4231 | 0.0406 | 0.1550 | 0.2801 | 0.1586 | 12.52 |
| H a | 0.8749 | 0.5287 | 0.5629 | 0.0583 | 0.1159 | 0.1501 | 0.1081 | 8.53 |
| H a | 0.9777 | 0.1978 | 0.9310 | 0.0305 | 0.0611 | 0.0694 | 0.0537 | 4.24 |
| H a | 0.0478 | 0.8345 | 0.0897 | 0.0329 | 0.0440 | 0.0532 | 0.0434 | 3.42 |
| H a | 0.8629 | 0.0267 | 0.0921 | 0.0308 | 0.0505 | 0.0568 | 0.0461 | 3.64 |
| H a | 0.7073 | 0.6934 | 0.3755 | 0.0553 | 0.0981 | 0.1259 | 0.0931 | 7.35 |
| H a | 0.6054 | 0.5871 | 0.0429 | 0.0306 | 0.0635 | 0.0671 | 0.0537 | 4.24 |
| H a | 0.4149 | 0.2590 | 0.7212 | 0.0442 | 0.0473 | 0.0697 | 0.0537 | 4.24 |
| H a | 0.1147 | 0.8936 | 0.5012 | 0.0315 | 0.0607 | 0.1444 | 0.0788 | 6.23 |
| H a | 0.9431 | 0.0004 | 0.8989 | 0.0310 | 0.0515 | 0.0678 | 0.0501 | 3.95 |
| H a | 0.5010 | 0.4232 | 0.1773 | 0.0336 | 0.0641 | 0.0724 | 0.0567 | 4.47 |
| H a | 0.7542 | 0.8439 | 0.7838 | 0.0391 | 0.0583 | 0.0726 | 0.0567 | 4.47 |
| H a | 0.0172 | 0.4996 | 0.0261 | 0.0410 | 0.0435 | 0.0686 | 0.0510 | 4.03 |
| H a | 0.2305 | 0.5423 | 0.4424 | 0.0454 | 0.0525 | 0.0644 | 0.0541 | 4.27 |
| H a | 0.2420 | 0.1181 | 0.2591 | 0.0343 | 0.0689 | 0.0869 | 0.0634 | 5.00 |
| H a | 0.2771 | 0.9302 | 0.6365 | 0.0328 | 0.0640 | 0.1095 | 0.0688 | 5.43 |
| H a | 0.6405 | 0.3705 | 0.0344 | 0.0287 | 0.0454 | 0.0613 | 0.0451 | 3.56 |
| H a | 0.3819 | 0.6317 | 0.0385 | 0.0284 | 0.0509 | 0.0615 | 0.0469 | 3.70 |
| H a | 0.5155 | 0.5857 | 0.8775 | 0.0363 | 0.0522 | 0.0563 | 0.0483 | 3.81 |
| H a | 0.0841 | 0.1966 | 0.4396 | 0.0338 | 0.0473 | 0.0745 | 0.0519 | 4.10 |
| H a | 0.0690 | 0.0327 | 0.1187 | 0.0299 | 0.0487 | 0.0569 | 0.0452 | 3.57 |
| H a | 0.3979 | 0.8534 | 0.4267 | 0.0341 | 0.0480 | 0.0599 | 0.0473 | 3.74 |
| H a | 0.3697 | 0.1307 | 0.4499 | 0.0316 | 0.0568 | 0.0613 | 0.0499 | 3.94 |
| H a | 0.4131 | 0.4172 | 0.0195 | 0.0308 | 0.0533 | 0.0624 | 0.0489 | 3.86 |
| H a | 0.1529 | 0.0049 | 0.9332 | 0.0302 | 0.0485 | 0.0684 | 0.0490 | 3.87 |
| H a | 0.6405 | 0.4851 | 0.5793 | 0.0429 | 0.1103 | 0.1791 | 0.1108 | 8.75 |
| H a | 0.5166 | 0.9902 | 0.0479 | 0.0396 | 0.0448 | 0.0542 | 0.0462 | 3.65 |
| H a | 0.7429 | 0.0550 | 0.4283 | 0.0441 | 0.0459 | 0.0563 | 0.0488 | 3.85 |
| Sc a | 0.2427 | 0.0206 | 0.4469 | 0.0203 | 0.0218 | 0.0274 | 0.0232 | 1.83 |
| Fe a | 0.0065 | 0.0178 | 0.0092 | 0.0191 | 0.0205 | 0.0243 | 0.0213 | 1.68 |
| Co a | 0.5097 | 0.5029 | 0.0307 | 0.0191 | 0.0228 | 0.0253 | 0.0224 | 1.77 |
| Ga a | 0.7632 | 0.5278 | 0.4826 | 0.0309 | 0.0361 | 0.0709 | 0.0460 | 3.63 |
| Cs a | 0.1574 | 0.7406 | 0.8833 | 0.0244 | 0.0278 | 0.0444 | 0.0322 | 2.54 |
| Cs a | 0.8245 | 0.5189 | 0.8558 | 0.0276 | 0.0304 | 0.0389 | 0.0323 | 2.55 |
| Cs a | 0.3383 | 0.5913 | 0.6424 | 0.0239 | 0.0374 | 0.0641 | 0.0418 | 3.30 |
| Cs a | 0.1486 | 0.2529 | 0.6521 | 0.0309 | 0.0400 | 0.0477 | 0.0395 | 3.12 |
| Cs a | 0.5226 | 0.3317 | 0.4457 | 0.0275 | 0.0333 | 0.0518 | 0.0375 | 2.96 |
| Cs a | 0.9696 | 0.8138 | 0.3543 | 0.0277 | 0.0325 | 0.0445 | 0.0349 | 2.76 |
| Cs a | 0.1993 | 0.4471 | 0.2311 | 0.0291 | 0.0297 | 0.0345 | 0.0311 | 2.46 |
| Cs a | 0.2392 | 0.2370 | 0.9828 | 0.0267 | 0.0285 | 0.0295 | 0.0282 | 2.23 |
| Cs a | 0.6535 | 0.2275 | 0.8740 | 0.0292 | 0.0319 | 0.0469 | 0.0360 | 2.84 |
| Cs a | 0.4538 | 0.9059 | 0.8610 | 0.0264 | 0.0291 | 0.0383 | 0.0313 | 2.47 |
| Cs a | 0.8856 | 0.0675 | 0.6246 | 0.0253 | 0.0357 | 0.0813 | 0.0474 | 3.74 |
| Cs a | 0.6029 | 0.8324 | 0.5834 | 0.0250 | 0.0367 | 0.0420 | 0.0346 | 2.73 |
| Cs a | 0.3410 | 0.7888 | 0.2073 | 0.0273 | 0.0392 | 0.0556 | 0.0407 | 3.22 |
| Cs a | 0.5585 | 0.1040 | 0.2230 | 0.0243 | 0.0291 | 0.0315 | 0.0283 | 2.23 |
| Cs a | 0.8823 | 0.2580 | 0.2054 | 0.0262 | 0.0406 | 0.0654 | 0.0441 | 3.48 |
| Cs a | 0.7926 | 0.7599 | 0.0718 | 0.0273 | 0.0298 | 0.0488 | 0.0353 | 2.79 |

| T (K) | Mean U of H | Mean U of Sc | Mean U of Fe | Mean U of Co | Mean U of Ga | Mean U of Cs |
| --- | --- | --- | --- | --- | --- | --- |
| 0 | 0.0283 | 0.0032 | 0.0028 | 0.0027 | 0.0043 | 0.0029 |
| 100 | 0.0361 | 0.0084 | 0.0077 | 0.0080 | 0.0158 | 0.0123 |
| 200 | 0.0479 | 0.0157 | 0.0144 | 0.0151 | 0.0308 | 0.0241 |
| 300 | 0.0617 | 0.0232 | 0.0213 | 0.0224 | 0.0460 | 0.0360 |
| 400 | 0.0766 | 0.0307 | 0.0283 | 0.0297 | 0.0612 | 0.0479 |
| 600 | 0.1080 | 0.0459 | 0.0423 | 0.0444 | 0.0916 | 0.0717 |
| 900 | 0.1570 | 0.0687 | 0.0633 | 0.0666 | 0.1374 | 0.1076 |

#### The strongest X-ray line, worked through

For −1 1 3, d = 3.4962 Å, so 2θ = 25.46° and sin θ/λ = 0.1430 per Å. Each element's sum is over its atoms in the calculated cell of 48, and holds their phases and thermal factors.

| Element | f (electrons) | Sum, real part | Imaginary part |
| --- | --- | --- | --- |
| H | 0.73 | −4.456 | −1.809 |
| Sc | 16.87 | 0.706 | 0.652 |
| Fe | 22.08 | 0.937 | 0.234 |
| Co | 23.15 | 0.827 | 0.490 |
| Ga | 27.04 | 0.215 | 0.894 |
| Cs | 47.77 | 9.892 | 6.100 |

Adding f times each sum gives |F| = 627.9 electrons. The line's strength is |F|² times the number of equivalent reflections, 2, times the Lorentz and polarisation factor (1 + cos²2θ)/(sin²θ·cos θ) = 38.3. Neutrons have the same form without the factor 1 + cos²2θ.

#### Lines

From 2θ = 3.1° to 70°, 496 distinct reflections reach 1% of the strongest for X-rays or for neutrons. These are the 150 strongest. Reflections that overlap are listed apart.

| h k l | d (Å) | 2θ (°) | Equivalents | X-ray F (electrons) | X-ray strength (strongest = 100) | Neutron F (fm) | Neutron strength (strongest = 100) |
| --- | --- | --- | --- | --- | --- | --- | --- |
| 0 0 1 | 10.8076 | 8.17 | 2 | 63.4 | 10.4 | 11.1 | 9.1 |
| 0 1 0 | 9.0649 | 9.75 | 2 | 22.3 | 0.9 | 9.8 | 5.0 |
| 1 1 0 | 8.0269 | 11.01 | 2 | 30.4 | 1.3 | 10.5 | 4.5 |
| 1 1 1 | 8.0078 | 11.04 | 2 | 53.1 | 4.0 | 10.4 | 4.5 |
| 0 1 2 | 5.8098 | 15.24 | 2 | 25.5 | 0.5 | 14.2 | 4.4 |
| 1 −1 0 | 5.8061 | 15.25 | 2 | 36.2 | 1.0 | 15.0 | 4.8 |
| 1 1 −1 | 5.5412 | 15.98 | 2 | 123.9 | 10.2 | 22.0 | 9.5 |
| 1 1 2 | 5.5223 | 16.04 | 2 | 70.8 | 3.3 | 17.0 | 5.6 |
| 0 0 2 | 5.4038 | 16.39 | 2 | 14.6 | 0.1 | 20.3 | 7.7 |
| 2 0 0 | 4.8976 | 18.10 | 2 | 59.4 | 1.8 | 21.2 | 6.9 |
| 1 −1 1 | 4.6360 | 19.13 | 2 | 112.8 | 5.9 | 28.9 | 11.5 |
| −1 1 2 | 4.5977 | 19.29 | 2 | 99.6 | 4.5 | 22.3 | 6.8 |
| 0 2 0 | 4.5324 | 19.57 | 2 | 154.7 | 10.5 | 25.0 | 8.2 |
| 0 2 2 | 4.5017 | 19.71 | 2 | 90.0 | 3.5 | 29.1 | 11.0 |
| 2 0 −1 | 4.4527 | 19.92 | 2 | 138.0 | 8.1 | 29.7 | 11.3 |
| 2 2 1 | 4.3166 | 20.56 | 2 | 288.0 | 32.9 | 54.9 | 36.2 |
| 2 1 2 | 4.1958 | 21.16 | 2 | 113.2 | 4.8 | 22.1 | 5.6 |
| 2 1 −1 | 4.1938 | 21.17 | 2 | 9.4 | 0.0 | 23.0 | 6.0 |
| 2 2 0 | 4.0135 | 22.13 | 2 | 216.6 | 16.0 | 24.1 | 6.0 |
| 2 2 2 | 4.0039 | 22.18 | 2 | 72.2 | 1.8 | 20.5 | 4.3 |
| −1 2 1 | 3.9190 | 22.67 | 2 | 166.2 | 8.9 | 23.1 | 5.3 |
| 2 −1 0 | 3.8347 | 23.18 | 2 | 251.4 | 19.5 | 39.7 | 15.0 |
| 1 2 −1 | 3.7689 | 23.59 | 2 | 53.6 | 0.9 | 23.8 | 5.2 |
| 1 2 3 | 3.7433 | 23.75 | 2 | 272.4 | 21.8 | 43.1 | 16.8 |
| 0 2 −1 | 3.6754 | 24.20 | 2 | 154.2 | 6.7 | 37.6 | 12.3 |
| −1 2 2 | 3.6736 | 24.21 | 2 | 236.7 | 15.8 | 42.0 | 15.4 |
| 0 2 3 | 3.6427 | 24.42 | 2 | 108.2 | 3.2 | 26.9 | 6.2 |
| 2 0 −2 | 3.6201 | 24.57 | 2 | 142.2 | 5.5 | 30.4 | 7.9 |
| 0 0 3 | 3.6025 | 24.69 | 2 | 244.5 | 16.2 | 41.7 | 14.7 |
| 1 −1 2 | 3.5242 | 25.25 | 2 | 602.9 | 93.8 | 111.4 | 100.0 |
| −1 1 3 | 3.4962 | 25.46 | 2 | 627.9 | 100.0 | 108.2 | 92.8 |
| 1 3 1 | 3.4917 | 25.49 | 2 | 302.7 | 23.2 | 54.8 | 23.8 |
| 1 3 2 | 3.4831 | 25.55 | 2 | 505.4 | 64.3 | 101.0 | 80.3 |
| 3 1 1 | 3.4371 | 25.90 | 2 | 516.7 | 65.3 | 86.8 | 57.9 |
| 3 1 0 | 3.4349 | 25.92 | 2 | 311.4 | 23.7 | 58.3 | 26.0 |
| 2 −1 1 | 3.4345 | 25.92 | 2 | 136.5 | 4.5 | 37.8 | 10.9 |
| −2 1 2 | 3.4133 | 26.09 | 2 | 201.3 | 9.8 | 34.5 | 9.0 |
| 1 0 3 | 3.3865 | 26.30 | 2 | 233.2 | 12.9 | 34.8 | 9.0 |
| 2 2 −1 | 3.3784 | 26.36 | 2 | 526.0 | 65.2 | 80.5 | 48.1 |
| 1 0 −3 | 3.3758 | 26.38 | 2 | 102.6 | 2.5 | 33.4 | 8.3 |
| 2 2 3 | 3.3670 | 26.45 | 2 | 174.2 | 7.1 | 33.8 | 8.4 |
| 2 1 3 | 3.3144 | 26.88 | 2 | 302.7 | 20.7 | 47.5 | 16.1 |
| 3 2 1 | 3.3051 | 26.96 | 2 | 129.6 | 3.8 | 37.0 | 9.7 |
| 2 3 2 | 3.2916 | 27.07 | 2 | 212.4 | 10.1 | 37.5 | 9.9 |
| 0 3 1 | 3.2808 | 27.16 | 2 | 247.1 | 13.5 | 31.0 | 6.7 |
| 3 0 0 | 3.2650 | 27.29 | 2 | 233.0 | 11.9 | 41.0 | 11.7 |
| 1 −2 1 | 3.1862 | 27.98 | 2 | 287.0 | 17.1 | 38.2 | 9.7 |
| 1 3 0 | 3.1825 | 28.01 | 2 | 144.3 | 4.3 | 39.3 | 10.2 |
| 1 3 3 | 3.1629 | 28.19 | 2 | 244.4 | 12.2 | 38.0 | 9.4 |
| 3 2 2 | 3.1597 | 28.22 | 2 | 224.0 | 10.2 | 21.9 | 3.1 |
| −1 2 3 | 3.1590 | 28.23 | 2 | 82.1 | 1.4 | 26.6 | 4.6 |
| 3 1 2 | 3.1364 | 28.43 | 2 | 236.2 | 11.2 | 36.6 | 8.6 |
| 3 1 −1 | 3.1313 | 28.48 | 2 | 165.5 | 5.5 | 53.3 | 18.2 |
| 3 0 1 | 3.1298 | 28.50 | 2 | 90.5 | 1.6 | 29.2 | 5.5 |
| 3 0 −1 | 3.1213 | 28.58 | 2 | 166.3 | 5.5 | 25.3 | 4.1 |
| 0 3 0 | 3.0216 | 29.54 | 2 | 170.9 | 5.4 | 5.0 | 0.2 |
| −2 2 1 | 3.0067 | 29.69 | 2 | 526.8 | 50.8 | 58.5 | 20.3 |
| 0 1 4 | 2.9415 | 30.36 | 2 | 217.0 | 8.2 | 24.5 | 3.4 |
| 1 1 −3 | 2.9107 | 30.69 | 2 | 80.1 | 1.1 | 45.9 | 11.7 |
| 0 2 4 | 2.9049 | 30.75 | 2 | 140.2 | 3.3 | 33.0 | 6.0 |
| −2 1 3 | 2.8816 | 31.01 | 2 | 166.3 | 4.6 | 31.3 | 5.4 |
| −1 3 1 | 2.8325 | 31.56 | 2 | 178.3 | 5.1 | 40.0 | 8.4 |
| 3 2 3 | 2.8183 | 31.72 | 2 | 93.2 | 1.4 | 30.0 | 4.7 |
| 2 2 −2 | 2.7706 | 32.29 | 2 | 442.8 | 30.0 | 45.8 | 10.6 |
| 2 2 4 | 2.7611 | 32.40 | 2 | 408.5 | 25.3 | 38.0 | 7.3 |
| 1 3 −1 | 2.7465 | 32.58 | 2 | 204.2 | 6.2 | 37.0 | 6.8 |
| 1 3 4 | 2.7256 | 32.83 | 2 | 219.3 | 7.1 | 34.0 | 5.7 |
| 3 1 3 | 2.7137 | 32.98 | 2 | 193.1 | 5.4 | 29.9 | 4.4 |
| 3 1 −2 | 2.7082 | 33.05 | 2 | 219.6 | 7.0 | 22.1 | 2.4 |
| 3 3 0 | 2.6756 | 33.46 | 2 | 31.8 | 0.1 | 29.8 | 4.2 |
| 1 −3 0 | 2.6616 | 33.65 | 2 | 9.0 | 0.0 | 37.1 | 6.5 |
| −1 3 3 | 2.6449 | 33.86 | 2 | 240.3 | 8.0 | 24.3 | 2.7 |
| 2 −2 1 | 2.6369 | 33.97 | 2 | 110.0 | 1.7 | 31.7 | 4.6 |
| 3 −1 1 | 2.6364 | 33.98 | 2 | 204.1 | 5.7 | 30.0 | 4.1 |
| −3 1 2 | 2.6243 | 34.14 | 2 | 115.5 | 1.8 | 44.7 | 9.1 |
| 1 0 −4 | 2.6014 | 34.45 | 2 | 200.6 | 5.3 | 7.5 | 0.3 |
| 2 4 1 | 2.5431 | 35.26 | 2 | 65.9 | 0.5 | 36.6 | 5.7 |
| 2 4 3 | 2.5352 | 35.38 | 2 | 197.3 | 4.9 | 38.0 | 6.2 |
| 4 2 2 | 2.5095 | 35.75 | 2 | 123.1 | 1.9 | 32.5 | 4.4 |
| 4 1 −1 | 2.4400 | 36.81 | 2 | 216.0 | 5.4 | 6.5 | 0.2 |
| 0 4 1 | 2.4275 | 37.00 | 2 | 221.4 | 5.6 | 19.1 | 1.4 |
| 3 0 −3 | 2.4134 | 37.23 | 2 | 220.8 | 5.5 | 15.3 | 0.9 |
| 4 3 1 | 2.3943 | 37.53 | 2 | 223.0 | 5.5 | 7.4 | 0.2 |
| 1 4 0 | 2.3779 | 37.80 | 2 | 266.6 | 7.7 | 19.9 | 1.5 |
| 0 1 −4 | 2.3394 | 38.45 | 2 | 234.2 | 5.7 | 2.0 | 0.0 |
| 2 2 −3 | 2.2938 | 39.24 | 2 | 177.5 | 3.1 | 45.5 | 7.3 |
| 2 2 5 | 2.2867 | 39.37 | 2 | 238.3 | 5.6 | 36.2 | 4.6 |
| 0 4 0 | 2.2662 | 39.74 | 2 | 274.2 | 7.3 | 55.1 | 10.5 |
| 0 4 4 | 2.2508 | 40.03 | 2 | 87.8 | 0.7 | 40.9 | 5.7 |
| 1 −1 4 | 2.2369 | 40.29 | 2 | 89.3 | 0.7 | 34.9 | 4.1 |
| 4 0 2 | 2.2346 | 40.33 | 2 | 102.2 | 1.0 | 52.7 | 9.3 |
| 4 0 −2 | 2.2264 | 40.48 | 2 | 325.0 | 9.8 | 63.1 | 13.3 |
| −1 1 5 | 2.2239 | 40.53 | 2 | 90.3 | 0.8 | 42.6 | 6.0 |
| 0 0 5 | 2.1615 | 41.75 | 2 | 340.5 | 10.1 | 37.1 | 4.4 |
| 4 4 2 | 2.1583 | 41.82 | 2 | 378.9 | 12.4 | 44.6 | 6.3 |
| 3 3 −2 | 2.1089 | 42.85 | 2 | 80.0 | 0.5 | 37.3 | 4.2 |
| 3 3 5 | 2.1016 | 43.00 | 2 | 294.3 | 7.0 | 60.7 | 11.1 |
| 3 −1 3 | 2.0916 | 43.22 | 2 | 95.2 | 0.7 | 59.1 | 10.4 |
| −1 3 5 | 2.0863 | 43.33 | 2 | 25.2 | 0.1 | 54.3 | 8.7 |
| −1 4 4 | 2.0564 | 44.00 | 2 | 309.7 | 7.4 | 19.5 | 1.1 |
| 0 4 −1 | 2.0548 | 44.03 | 2 | 233.6 | 4.2 | 42.6 | 5.2 |
| 0 4 5 | 2.0376 | 44.42 | 2 | 190.5 | 2.7 | 64.3 | 11.8 |
| 3 5 3 | 2.0317 | 44.56 | 2 | 237.1 | 4.2 | 5.4 | 0.1 |
| 4 0 3 | 2.0298 | 44.60 | 2 | 163.9 | 2.0 | 47.3 | 6.3 |
| 4 0 −3 | 2.0206 | 44.82 | 2 | 240.2 | 4.3 | 38.2 | 4.1 |
| 1 5 4 | 2.0079 | 45.12 | 2 | 163.1 | 1.9 | 81.4 | 18.3 |
| 1 3 −3 | 1.9936 | 45.46 | 2 | 202.6 | 2.9 | 60.4 | 9.9 |
| 5 1 2 | 1.9845 | 45.68 | 2 | 125.3 | 1.1 | 66.4 | 11.9 |
| 0 5 3 | 1.9788 | 45.82 | 2 | 282.4 | 5.6 | 53.1 | 7.6 |
| 3 1 −4 | 1.9748 | 45.92 | 2 | 246.3 | 4.3 | 69.0 | 12.8 |
| 4 −1 2 | 1.9706 | 46.02 | 2 | 326.0 | 7.4 | 47.7 | 6.1 |
| 5 2 3 | 1.9469 | 46.61 | 2 | 273.2 | 5.1 | 54.3 | 7.7 |
| 5 3 0 | 1.9462 | 46.63 | 2 | 98.6 | 0.7 | 41.0 | 4.4 |
| 0 3 6 | 1.9366 | 46.88 | 2 | 336.5 | 7.6 | 64.6 | 10.8 |
| −2 4 1 | 1.9311 | 47.02 | 2 | 257.1 | 4.4 | 41.4 | 4.4 |
| 0 1 −5 | 1.9310 | 47.02 | 2 | 171.8 | 2.0 | 46.6 | 5.6 |
| 2 5 0 | 1.9062 | 47.67 | 2 | 134.8 | 1.2 | 44.2 | 4.9 |
| 2 5 5 | 1.8950 | 47.97 | 2 | 242.7 | 3.7 | 47.8 | 5.7 |
| 4 5 3 | 1.8912 | 48.07 | 2 | 108.9 | 0.7 | 55.3 | 7.6 |
| 5 4 2 | 1.8898 | 48.11 | 2 | 104.8 | 0.7 | 47.1 | 5.5 |
| 3 5 0 | 1.8507 | 49.19 | 2 | 401.0 | 9.6 | 103.3 | 25.4 |
| 4 4 5 | 1.8486 | 49.25 | 2 | 302.7 | 5.5 | 62.4 | 9.3 |
| 2 −4 0 | 1.8475 | 49.28 | 2 | 251.3 | 3.8 | 49.2 | 5.8 |
| 5 0 2 | 1.8446 | 49.37 | 2 | 114.0 | 0.8 | 45.4 | 4.9 |
| 3 5 5 | 1.8419 | 49.44 | 2 | 105.5 | 0.7 | 42.5 | 4.3 |
| 4 5 1 | 1.8387 | 49.53 | 2 | 168.5 | 1.7 | 57.2 | 7.7 |
| −2 4 4 | 1.8368 | 49.59 | 2 | 226.2 | 3.0 | 43.2 | 4.4 |
| 3 −1 4 | 1.8361 | 49.61 | 2 | 170.5 | 1.7 | 48.7 | 5.6 |
| 2 1 −5 | 1.8360 | 49.61 | 2 | 123.3 | 0.9 | 52.4 | 6.5 |
| 5 3 −1 | 1.8312 | 49.75 | 2 | 428.7 | 10.7 | 93.7 | 20.5 |
| −1 3 6 | 1.8293 | 49.81 | 2 | 201.1 | 2.4 | 46.9 | 5.1 |
| −4 2 3 | 1.8263 | 49.89 | 2 | 195.1 | 2.2 | 41.8 | 4.1 |
| 3 −3 1 | 1.8244 | 49.95 | 2 | 187.1 | 2.0 | 52.6 | 6.4 |
| −1 5 3 | 1.8214 | 50.04 | 2 | 172.8 | 1.7 | 51.0 | 6.0 |
| 4 0 4 | 1.8189 | 50.11 | 2 | 169.9 | 1.7 | 48.2 | 5.4 |
| −3 3 4 | 1.8127 | 50.29 | 2 | 194.7 | 2.2 | 54.0 | 6.7 |
| 3 0 5 | 1.8064 | 50.48 | 2 | 331.2 | 6.2 | 59.2 | 8.0 |
| 5 2 4 | 1.8063 | 50.49 | 2 | 198.5 | 2.2 | 48.1 | 5.3 |
| 5 2 −2 | 1.8040 | 50.55 | 2 | 198.3 | 2.2 | 60.1 | 8.2 |
| 5 −1 0 | 1.8016 | 50.63 | 2 | 178.0 | 1.8 | 58.0 | 7.6 |
| 4 1 −4 | 1.7604 | 51.90 | 2 | 202.4 | 2.2 | 55.5 | 6.7 |
| 1 5 −1 | 1.7410 | 52.52 | 2 | 129.6 | 0.9 | 52.1 | 5.8 |
| 1 5 6 | 1.7274 | 52.97 | 2 | 212.3 | 2.3 | 82.0 | 14.2 |
| 1 3 −4 | 1.7231 | 53.11 | 2 | 269.6 | 3.7 | 47.0 | 4.6 |
| 5 1 4 | 1.7177 | 53.29 | 2 | 118.1 | 0.7 | 60.2 | 7.6 |
| 6 3 2 | 1.7144 | 53.40 | 2 | 257.3 | 3.3 | 56.8 | 6.7 |
| 5 1 −3 | 1.7125 | 53.46 | 2 | 98.5 | 0.5 | 51.4 | 5.5 |
| −1 5 5 | 1.6792 | 54.61 | 2 | 65.8 | 0.2 | 62.7 | 7.9 |
| 5 −1 2 | 1.6708 | 54.91 | 2 | 85.0 | 0.3 | 63.5 | 8.0 |
| 4 4 −3 | 1.5299 | 60.46 | 2 | 393.6 | 5.8 | 43.3 | 3.2 |

### Limits

As a test, six supercells were drawn from the harmonic phonons' own distribution of displacements, with zero-point motion. This is the rms force that the harmonic constants miss in them, as a share of the whole, at the first of 100, 300 and 600 K where it passes 40%. A large share need not shift an element's mean frequency much.

| T (K) | All atoms of ordering F3-1 | H | Sc | Fe | Co | Ga | Cs |
| --- | --- | --- | --- | --- | --- | --- | --- |
| 100 | 39% | 38% | 41% | 34% | 40% | 40% | 48% |
| 300 | 47% | 48% | 44% | 47% | 35% | 56% | 48% |

| T (K) | All atoms of ordering F3-2 | H | Sc | Fe | Co | Ga | Cs |
| --- | --- | --- | --- | --- | --- | --- | --- |
| 100 | 45% | 44% | 40% | 37% | 58% | 35% | 46% |

Texture, absorption, anomalous scattering and diffuse scattering are left out. Each ordering is periodic, so lines that come only from its order would be weaker, broader or absent in a disordered sample. The neutron pattern is the nuclei's alone, with no magnetic lines. For these phonons DFT's structure of ordering F3-2 was relaxed afresh in the learned potential, which changed it by 2.0% in volume and up to 0.33 Å in an atom's place. Only the thermal motion and expansion come from the result, which can differ from the search's structure too. In ordering F3-1 47% of the rms force at 300 K isn't harmonic, so its values at that temperature and above are rough. For Cs in ordering F3-1 48% of the rms force isn't harmonic at 100 K, so that element's motion is rough from there. In ordering F3-2 45% of the rms force at 100 K isn't harmonic, so its values at that temperature and above are rough. No separate long-range electric term is added to the phonons, so the splitting of longitudinal from transverse optical modes is missing at Γ and rough near it. Ordinary hydrogen gives neutrons a large incoherent background, and the deuteride's strengths would differ. Fluorescence from Co and Fe would raise the background at this wavelength (copper Kα₁).

## Local structure and the atoms' vibrations of polymorph F3

The phonons here are calculated in the learned interatomic potential that was used for the structure search.

Total scattering and X-ray absorption fine structure see distances between atoms, blurred by vibration. Neighbours tend to move together, so the blur is less than their separate motions would give. For two atoms joined by the unit vector d, the mean square relative displacement is σ² = d·U₁·d + d·U₂·d − 2⟨(d·u₁)(d·u₂)⟩, where U is an atom's own mean square displacement and the last term is summed over all the phonons with their phases.

Polymorph F3 is an ensemble of orderings. This covers ordering F3-1 (P1, 48 atoms) and ordering F3-2 (P1, 48 atoms), which stand for 64% and 36% of its weight at 300 K, each for itself and for any uncalculated orderings that are assigned to it.

### Ordering F3-1

The phonons are the learned potential's, from a supercell of 288 atoms and a mesh of 6×8×6 wave vectors. Distances are those of its static structure, with no thermal expansion.

#### Near contacts

Each row is a set of contacts that symmetry makes equal, in the first shell of its two elements. Two elements are listed if their shortest distance is within 1.25 times the larger of their nearest-neighbour distances. A shell ends at the widest gap in their distances that begins within 1.35 times the shortest. σ² is in Å². The last column is the share of the two atoms' separate motion at 300 K that their moving together removes.

| Pair | Length (Å) | In the primitive cell | σ² at 20 K | σ² at 100 K | σ² at 200 K | σ² at 300 K | σ² at 450 K | σ² at 600 K | Correlation |
| --- | --- | --- | --- | --- | --- | --- | --- | --- | --- |
| Sc–H | 1.974 | 1 | 0.0134 | 0.0135 | 0.0137 | 0.0139 | 0.0146 | 0.0158 | 78% |
| Sc–H | 1.977 | 1 | 0.0140 | 0.0140 | 0.0141 | 0.0143 | 0.0149 | 0.0160 | 76% |
| Sc–H | 1.994 | 1 | 0.0145 | 0.0145 | 0.0146 | 0.0147 | 0.0154 | 0.0166 | 75% |
| Sc–H | 1.998 | 1 | 0.0145 | 0.0145 | 0.0147 | 0.0149 | 0.0158 | 0.0171 | 72% |
| Sc–H | 2.003 | 1 | 0.0143 | 0.0144 | 0.0146 | 0.0149 | 0.0157 | 0.0171 | 71% |
| Sc–H | 2.027 | 1 | 0.0150 | 0.0151 | 0.0153 | 0.0156 | 0.0166 | 0.0181 | 76% |
| Fe–H | 1.600 | 1 | 0.0107 | 0.0107 | 0.0108 | 0.0110 | 0.0113 | 0.0118 | 81% |
| Fe–H | 1.601 | 1 | 0.0106 | 0.0107 | 0.0107 | 0.0108 | 0.0111 | 0.0115 | 79% |
| Fe–H | 1.620 | 1 | 0.0111 | 0.0111 | 0.0112 | 0.0112 | 0.0115 | 0.0120 | 79% |
| Fe–H | 1.626 | 1 | 0.0115 | 0.0115 | 0.0116 | 0.0117 | 0.0120 | 0.0126 | 77% |
| Fe–H | 1.640 | 1 | 0.0117 | 0.0118 | 0.0118 | 0.0119 | 0.0123 | 0.0129 | 77% |
| Fe–H | 1.675 | 1 | 0.0130 | 0.0130 | 0.0131 | 0.0132 | 0.0137 | 0.0145 | 78% |
| Co–H | 1.559 | 1 | 0.0105 | 0.0105 | 0.0105 | 0.0105 | 0.0107 | 0.0111 | 79% |
| Co–H | 1.581 | 1 | 0.0110 | 0.0110 | 0.0111 | 0.0112 | 0.0114 | 0.0120 | 78% |
| Co–H | 1.583 | 1 | 0.0110 | 0.0110 | 0.0111 | 0.0111 | 0.0114 | 0.0118 | 78% |
| Co–H | 1.589 | 1 | 0.0114 | 0.0114 | 0.0114 | 0.0115 | 0.0117 | 0.0122 | 78% |
| Co–H | 1.593 | 1 | 0.0116 | 0.0116 | 0.0116 | 0.0116 | 0.0119 | 0.0124 | 78% |
| Co–H | 1.599 | 1 | 0.0115 | 0.0115 | 0.0115 | 0.0116 | 0.0119 | 0.0124 | 77% |
| Ga–H | 1.583 | 1 | 0.0093 | 0.0093 | 0.0093 | 0.0093 | 0.0094 | 0.0096 | 89% |
| Ga–H | 1.594 | 1 | 0.0096 | 0.0096 | 0.0096 | 0.0096 | 0.0097 | 0.0099 | 90% |
| Ga–H | 1.602 | 1 | 0.0096 | 0.0096 | 0.0096 | 0.0097 | 0.0098 | 0.0101 | 88% |
| Ga–H | 1.604 | 1 | 0.0098 | 0.0098 | 0.0098 | 0.0098 | 0.0100 | 0.0102 | 91% |
| Cs–H | 2.781 | 1 | 0.0227 | 0.0245 | 0.0279 | 0.0325 | 0.0408 | 0.0502 | 69% |
| Cs–H | 2.824 | 1 | 0.0243 | 0.0262 | 0.0301 | 0.0354 | 0.0450 | 0.0557 | 62% |
| Cs–H | 2.843 | 1 | 0.0233 | 0.0243 | 0.0261 | 0.0289 | 0.0347 | 0.0417 | 58% |
| Cs–H | 2.854 | 1 | 0.0246 | 0.0261 | 0.0294 | 0.0340 | 0.0425 | 0.0522 | 56% |
| Cs–H | 2.864 | 1 | 0.0234 | 0.0250 | 0.0282 | 0.0325 | 0.0404 | 0.0495 | 51% |
| Cs–H | 2.877 | 1 | 0.0265 | 0.0275 | 0.0299 | 0.0338 | 0.0418 | 0.0511 | 54% |
| Cs–H | 2.883 | 1 | 0.0163 | 0.0206 | 0.0277 | 0.0353 | 0.0473 | 0.0596 | 52% |
| Cs–H | 2.898 | 1 | 0.0239 | 0.0261 | 0.0295 | 0.0339 | 0.0422 | 0.0517 | 53% |
| Cs–H | 2.905 | 1 | 0.0165 | 0.0200 | 0.0258 | 0.0320 | 0.0417 | 0.0519 | 49% |
| Cs–H | 2.908 | 1 | 0.0239 | 0.0273 | 0.0331 | 0.0401 | 0.0521 | 0.0652 | 56% |
| Cs–H | 2.912 | 1 | 0.0236 | 0.0253 | 0.0280 | 0.0316 | 0.0388 | 0.0472 | 52% |
| Cs–H | 2.915 | 1 | 0.0214 | 0.0258 | 0.0329 | 0.0410 | 0.0542 | 0.0683 | 53% |
| Cs–H | 2.917 | 1 | 0.0264 | 0.0278 | 0.0307 | 0.0352 | 0.0440 | 0.0541 | 52% |
| Cs–H | 2.920 | 1 | 0.0299 | 0.0322 | 0.0377 | 0.0454 | 0.0592 | 0.0743 | 56% |
| Cs–H | 2.926 | 1 | 0.0270 | 0.0291 | 0.0326 | 0.0377 | 0.0474 | 0.0585 | 56% |
| Cs–H | 2.927 | 1 | 0.0259 | 0.0277 | 0.0307 | 0.0351 | 0.0436 | 0.0535 | 55% |
| Cs–H | 2.936 | 1 | 0.0288 | 0.0304 | 0.0338 | 0.0392 | 0.0496 | 0.0614 | 55% |
| Cs–H | 2.937 | 1 | 0.0248 | 0.0274 | 0.0331 | 0.0404 | 0.0527 | 0.0661 | 67% |
| Cs–H | 2.940 | 1 | 0.0251 | 0.0276 | 0.0326 | 0.0389 | 0.0501 | 0.0623 | 44% |
| Cs–H | 2.946 | 1 | 0.0263 | 0.0288 | 0.0338 | 0.0401 | 0.0515 | 0.0642 | 53% |
| Cs–H | 2.952 | 1 | 0.0179 | 0.0219 | 0.0285 | 0.0354 | 0.0465 | 0.0581 | 44% |
| Cs–H | 2.956 | 1 | 0.0309 | 0.0321 | 0.0358 | 0.0418 | 0.0534 | 0.0664 | 55% |
| Cs–H | 2.961 | 1 | 0.0240 | 0.0267 | 0.0315 | 0.0374 | 0.0477 | 0.0592 | 51% |
| Cs–H | 2.966 | 1 | 0.0281 | 0.0305 | 0.0360 | 0.0433 | 0.0563 | 0.0705 | 47% |
| Cs–H | 2.966 | 1 | 0.0257 | 0.0284 | 0.0337 | 0.0404 | 0.0522 | 0.0651 | 45% |
| Cs–H | 2.967 | 1 | 0.0332 | 0.0348 | 0.0399 | 0.0478 | 0.0623 | 0.0783 | 54% |
| Cs–H | 2.968 | 1 | 0.0256 | 0.0285 | 0.0339 | 0.0406 | 0.0524 | 0.0653 | 45% |
| Cs–H | 2.970 | 1 | 0.0274 | 0.0300 | 0.0343 | 0.0402 | 0.0511 | 0.0635 | 49% |
| Cs–H | 2.977 | 1 | 0.0318 | 0.0333 | 0.0378 | 0.0448 | 0.0578 | 0.0724 | 50% |
| Cs–H | 2.983 | 1 | 0.0250 | 0.0299 | 0.0379 | 0.0471 | 0.0625 | 0.0790 | 49% |
| Cs–H | 2.989 | 1 | 0.0164 | 0.0212 | 0.0290 | 0.0373 | 0.0502 | 0.0635 | 40% |
| Cs–H | 2.989 | 1 | 0.0271 | 0.0295 | 0.0345 | 0.0410 | 0.0528 | 0.0658 | 42% |
| Cs–H | 2.990 | 1 | 0.0295 | 0.0311 | 0.0343 | 0.0395 | 0.0499 | 0.0618 | 46% |
| Cs–H | 2.995 | 1 | 0.0205 | 0.0269 | 0.0389 | 0.0519 | 0.0721 | 0.0928 | 53% |
| Cs–H | 2.997 | 1 | 0.0287 | 0.0304 | 0.0338 | 0.0390 | 0.0493 | 0.0609 | 49% |
| Cs–H | 3.002 | 1 | 0.0320 | 0.0345 | 0.0396 | 0.0472 | 0.0612 | 0.0768 | 50% |
| Cs–H | 3.005 | 1 | 0.0342 | 0.0374 | 0.0448 | 0.0552 | 0.0734 | 0.0931 | 46% |
| Cs–H | 3.005 | 1 | 0.0314 | 0.0347 | 0.0423 | 0.0521 | 0.0691 | 0.0875 | 47% |
| Cs–H | 3.012 | 1 | 0.0230 | 0.0258 | 0.0313 | 0.0380 | 0.0493 | 0.0615 | 45% |
| Cs–H | 3.012 | 1 | 0.0337 | 0.0363 | 0.0428 | 0.0521 | 0.0688 | 0.0869 | 44% |
| Cs–H | 3.015 | 1 | 0.0299 | 0.0339 | 0.0403 | 0.0487 | 0.0636 | 0.0801 | 50% |
| Cs–H | 3.018 | 1 | 0.0315 | 0.0335 | 0.0377 | 0.0443 | 0.0569 | 0.0710 | 51% |
| Cs–H | 3.021 | 1 | 0.0325 | 0.0353 | 0.0414 | 0.0500 | 0.0656 | 0.0827 | 67% |
| Cs–H | 3.023 | 1 | 0.0286 | 0.0304 | 0.0339 | 0.0393 | 0.0496 | 0.0614 | 47% |
| Cs–H | 3.034 | 1 | 0.0274 | 0.0305 | 0.0356 | 0.0422 | 0.0543 | 0.0677 | 45% |
| Cs–H | 3.038 | 1 | 0.0287 | 0.0313 | 0.0369 | 0.0444 | 0.0578 | 0.0724 | 40% |
| Cs–H | 3.042 | 1 | 0.0269 | 0.0308 | 0.0377 | 0.0461 | 0.0606 | 0.0763 | 40% |
| Cs–H | 3.046 | 1 | 0.0301 | 0.0326 | 0.0372 | 0.0438 | 0.0563 | 0.0702 | 41% |
| Cs–H | 3.051 | 1 | 0.0308 | 0.0339 | 0.0396 | 0.0474 | 0.0616 | 0.0773 | 42% |
| Cs–H | 3.053 | 1 | 0.0337 | 0.0361 | 0.0423 | 0.0512 | 0.0674 | 0.0851 | 42% |
| Cs–H | 3.053 | 1 | 0.0159 | 0.0216 | 0.0305 | 0.0399 | 0.0542 | 0.0689 | 37% |
| Cs–H | 3.054 | 1 | 0.0270 | 0.0358 | 0.0493 | 0.0641 | 0.0882 | 0.1133 | 44% |
| Cs–H | 3.054 | 1 | 0.0273 | 0.0296 | 0.0336 | 0.0391 | 0.0496 | 0.0614 | 43% |
| Cs–H | 3.056 | 1 | 0.0325 | 0.0359 | 0.0437 | 0.0540 | 0.0718 | 0.0910 | 48% |
| Cs–H | 3.061 | 1 | 0.0277 | 0.0306 | 0.0356 | 0.0421 | 0.0540 | 0.0672 | 41% |
| Cs–H | 3.063 | 1 | 0.0337 | 0.0364 | 0.0420 | 0.0504 | 0.0659 | 0.0830 | 39% |
| Cs–H | 3.064 | 1 | 0.0274 | 0.0304 | 0.0364 | 0.0439 | 0.0571 | 0.0716 | 39% |
| Cs–H | 3.068 | 1 | 0.0279 | 0.0313 | 0.0379 | 0.0461 | 0.0603 | 0.0759 | 46% |
| Cs–H | 3.075 | 1 | 0.0270 | 0.0320 | 0.0404 | 0.0503 | 0.0668 | 0.0845 | 40% |
| Cs–H | 3.078 | 1 | 0.0298 | 0.0330 | 0.0387 | 0.0462 | 0.0600 | 0.0752 | 41% |
| Cs–H | 3.088 | 1 | 0.0321 | 0.0356 | 0.0419 | 0.0505 | 0.0662 | 0.0835 | 41% |
| Cs–H | 3.092 | 1 | 0.0315 | 0.0347 | 0.0421 | 0.0517 | 0.0684 | 0.0866 | 40% |
| Cs–H | 3.092 | 1 | 0.0303 | 0.0333 | 0.0388 | 0.0464 | 0.0602 | 0.0755 | 38% |
| Cs–H | 3.093 | 1 | 0.0285 | 0.0319 | 0.0380 | 0.0459 | 0.0598 | 0.0750 | 44% |
| Cs–H | 3.094 | 1 | 0.0308 | 0.0338 | 0.0393 | 0.0469 | 0.0609 | 0.0764 | 43% |
| Cs–H | 3.101 | 1 | 0.0341 | 0.0371 | 0.0432 | 0.0521 | 0.0684 | 0.0864 | 44% |
| Cs–H | 3.107 | 1 | 0.0299 | 0.0329 | 0.0382 | 0.0454 | 0.0587 | 0.0734 | 43% |
| Cs–H | 3.108 | 1 | 0.0365 | 0.0452 | 0.0642 | 0.0862 | 0.1213 | 0.1575 | 60% |
| Cs–H | 3.117 | 1 | 0.0338 | 0.0378 | 0.0451 | 0.0551 | 0.0730 | 0.0925 | 42% |
| Cs–H | 3.117 | 1 | 0.0363 | 0.0403 | 0.0492 | 0.0611 | 0.0820 | 0.1045 | 35% |
| Cs–H | 3.118 | 1 | 0.0364 | 0.0405 | 0.0497 | 0.0620 | 0.0834 | 0.1063 | 52% |
| Cs–H | 3.120 | 1 | 0.0330 | 0.0363 | 0.0442 | 0.0545 | 0.0725 | 0.0919 | 35% |
| Cs–H | 3.120 | 1 | 0.0329 | 0.0374 | 0.0467 | 0.0584 | 0.0785 | 0.0999 | 40% |
| Cs–H | 3.121 | 1 | 0.0299 | 0.0350 | 0.0444 | 0.0557 | 0.0747 | 0.0950 | 37% |
| Cs–H | 3.126 | 1 | 0.0331 | 0.0378 | 0.0474 | 0.0595 | 0.0800 | 0.1020 | 37% |
| Cs–H | 3.126 | 1 | 0.0282 | 0.0329 | 0.0408 | 0.0503 | 0.0665 | 0.0841 | 40% |
| Cs–H | 3.128 | 1 | 0.0348 | 0.0385 | 0.0455 | 0.0554 | 0.0733 | 0.0928 | 38% |
| Cs–H | 3.132 | 1 | 0.0333 | 0.0361 | 0.0419 | 0.0503 | 0.0658 | 0.0829 | 38% |
| Cs–H | 3.132 | 1 | 0.0382 | 0.0420 | 0.0513 | 0.0641 | 0.0863 | 0.1102 | 41% |
| Cs–H | 3.135 | 1 | 0.0305 | 0.0378 | 0.0500 | 0.0642 | 0.0877 | 0.1124 | 33% |
| Cs–H | 3.139 | 1 | 0.0333 | 0.0362 | 0.0421 | 0.0506 | 0.0663 | 0.0835 | 39% |
| Cs–H | 3.144 | 1 | 0.0163 | 0.0222 | 0.0314 | 0.0411 | 0.0559 | 0.0710 | 28% |
| Cs–H | 3.148 | 1 | 0.0312 | 0.0354 | 0.0437 | 0.0541 | 0.0721 | 0.0915 | 33% |
| Cs–H | 3.154 | 1 | 0.0346 | 0.0381 | 0.0448 | 0.0544 | 0.0718 | 0.0908 | 39% |
| Cs–H | 3.167 | 1 | 0.0184 | 0.0264 | 0.0384 | 0.0510 | 0.0704 | 0.0903 | 25% |
| Cs–H | 3.168 | 1 | 0.0163 | 0.0229 | 0.0333 | 0.0440 | 0.0604 | 0.0772 | 24% |
| Cs–H | 3.182 | 1 | 0.0322 | 0.0367 | 0.0445 | 0.0545 | 0.0723 | 0.0915 | 32% |
| Cs–H | 3.186 | 1 | 0.0373 | 0.0445 | 0.0623 | 0.0832 | 0.1166 | 0.1511 | 42% |
| Cs–H | 3.186 | 1 | 0.0302 | 0.0345 | 0.0416 | 0.0506 | 0.0665 | 0.0839 | 30% |
| Cs–H | 3.193 | 1 | 0.0409 | 0.0461 | 0.0615 | 0.0806 | 0.1118 | 0.1444 | 40% |
| Cs–H | 3.212 | 1 | 0.0389 | 0.0419 | 0.0494 | 0.0607 | 0.0811 | 0.1031 | 31% |
| Cs–H | 3.215 | 1 | 0.0359 | 0.0406 | 0.0493 | 0.0611 | 0.0818 | 0.1042 | 31% |
| Cs–H | 3.219 | 1 | 0.0445 | 0.0528 | 0.0702 | 0.0920 | 0.1279 | 0.1657 | 27% |
| Cs–H | 3.241 | 1 | 0.0319 | 0.0397 | 0.0525 | 0.0675 | 0.0923 | 0.1183 | 24% |
| Cs–H | 3.257 | 1 | 0.0416 | 0.0485 | 0.0628 | 0.0811 | 0.1117 | 0.1440 | 23% |
| Cs–H | 3.271 | 1 | 0.0456 | 0.0558 | 0.0790 | 0.1062 | 0.1499 | 0.1951 | 28% |
| Cs–H | 3.277 | 1 | 0.0380 | 0.0452 | 0.0588 | 0.0756 | 0.1038 | 0.1335 | 19% |
| Cs–H | 3.280 | 1 | 0.0500 | 0.0642 | 0.0954 | 0.1309 | 0.1870 | 0.2446 | 26% |
| Cs–H | 3.281 | 1 | 0.0365 | 0.0498 | 0.0749 | 0.1029 | 0.1466 | 0.1913 | 33% |
| Cs–H | 3.295 | 1 | 0.0472 | 0.0624 | 0.0893 | 0.1205 | 0.1709 | 0.2229 | 17% |
| Cs–H | 3.301 | 1 | 0.0312 | 0.0388 | 0.0514 | 0.0660 | 0.0901 | 0.1155 | 23% |
| Cs–H | 3.301 | 1 | 0.0408 | 0.0506 | 0.0671 | 0.0873 | 0.1210 | 0.1564 | 15% |
| Cs–H | 3.302 | 1 | 0.0400 | 0.0465 | 0.0598 | 0.0769 | 0.1055 | 0.1358 | 17% |
| Cs–H | 3.306 | 1 | 0.0357 | 0.0477 | 0.0670 | 0.0890 | 0.1243 | 0.1610 | 19% |
| Cs–H | 3.331 | 1 | 0.0396 | 0.0515 | 0.0754 | 0.1027 | 0.1457 | 0.1899 | 24% |
| Cs–H | 3.334 | 1 | 0.0336 | 0.0421 | 0.0567 | 0.0736 | 0.1013 | 0.1304 | 17% |
| Cs–H | 3.336 | 1 | 0.0552 | 0.0735 | 0.1123 | 0.1558 | 0.2242 | 0.2941 | 23% |
| Cs–H | 3.344 | 1 | 0.0351 | 0.0451 | 0.0617 | 0.0808 | 0.1119 | 0.1445 | 18% |
| Cs–H | 3.360 | 1 | 0.0168 | 0.0259 | 0.0393 | 0.0531 | 0.0740 | 0.0953 | 16% |
| Cs–H | 3.366 | 1 | 0.0341 | 0.0431 | 0.0581 | 0.0756 | 0.1043 | 0.1343 | 20% |
| Cs–H | 3.370 | 1 | 0.0308 | 0.0477 | 0.0728 | 0.0997 | 0.1415 | 0.1843 | 11% |
| Cs–H | 3.383 | 1 | 0.0345 | 0.0423 | 0.0554 | 0.0710 | 0.0970 | 0.1245 | 20% |
| Cs–H | 3.389 | 1 | 0.0505 | 0.0655 | 0.0976 | 0.1340 | 0.1916 | 0.2507 | 21% |
| Cs–H | 3.392 | 1 | 0.0369 | 0.0478 | 0.0661 | 0.0872 | 0.1215 | 0.1572 | 14% |
| Cs–H | 3.398 | 1 | 0.0482 | 0.0623 | 0.0917 | 0.1253 | 0.1786 | 0.2333 | 15% |
| Cs–H | 3.398 | 1 | 0.0358 | 0.0492 | 0.0737 | 0.1010 | 0.1437 | 0.1875 | 17% |
| Cs–H | 3.403 | 1 | 0.0208 | 0.0325 | 0.0496 | 0.0673 | 0.0944 | 0.1221 | 9% |
| Cs–H | 3.464 | 1 | 0.0459 | 0.0649 | 0.0957 | 0.1305 | 0.1860 | 0.2431 | 10% |
| Cs–H | 3.490 | 1 | 0.0412 | 0.0620 | 0.0930 | 0.1271 | 0.1811 | 0.2367 | 1% |
| Cs–H | 3.491 | 1 | 0.0411 | 0.0556 | 0.0789 | 0.1057 | 0.1488 | 0.1935 | 7% |
| Cs–H | 3.503 | 1 | 0.0378 | 0.0514 | 0.0726 | 0.0965 | 0.1353 | 0.1756 | 9% |
| Cs–H | 3.511 | 1 | 0.0358 | 0.0474 | 0.0661 | 0.0873 | 0.1217 | 0.1575 | 12% |
| Cs–H | 3.513 | 1 | 0.0494 | 0.0677 | 0.1032 | 0.1428 | 0.2049 | 0.2685 | 18% |
| Cs–H | 3.529 | 1 | 0.0386 | 0.0525 | 0.0744 | 0.0992 | 0.1391 | 0.1807 | 4% |
| Cs–H | 3.566 | 1 | 0.0268 | 0.0541 | 0.0934 | 0.1338 | 0.1951 | 0.2569 | 5% |
| Cs–H | 3.582 | 1 | 0.0361 | 0.0499 | 0.0708 | 0.0941 | 0.1318 | 0.1710 | 8% |
| Cs–H | 3.590 | 1 | 0.0178 | 0.0279 | 0.0427 | 0.0579 | 0.0811 | 0.1047 | 12% |
| Cs–H | 3.593 | 1 | 0.0320 | 0.0479 | 0.0714 | 0.0968 | 0.1368 | 0.1780 | 8% |

Where a shell is narrow, a measurement sees its thermal σ² and the static variance of its lengths added together. By kind, and split at any gap of over 0.2 Å, these are:

| Pair | Contacts in the primitive cell | Mean length (Å) | Static variance (Å²) | Thermal σ² at 20 K (Å²) | At 300 K | Range of lengths (Å) | Range of σ² at 300 K |
| --- | --- | --- | --- | --- | --- | --- | --- |
| Sc–H | 6 | 1.996 | 0.0003 | 0.0143 | 0.0147 | 1.974 to 2.027 | 0.0139 to 0.0156 |
| Fe–H | 6 | 1.627 | 0.0007 | 0.0114 | 0.0116 | 1.600 to 1.675 | 0.0108 to 0.0132 |
| Co–H | 6 | 1.584 | 0.0002 | 0.0112 | 0.0113 | 1.559 to 1.599 | 0.0105 to 0.0116 |
| Ga–H | 4 | 1.596 | 0.0001 | 0.0096 | 0.0096 | 1.583 to 1.604 | 0.0093 to 0.0098 |
| Cs–H | 128 | 3.132 | 0.0356 | 0.0311 | 0.0611 | 2.781 to 3.593 | 0.0289 to 0.1558 |

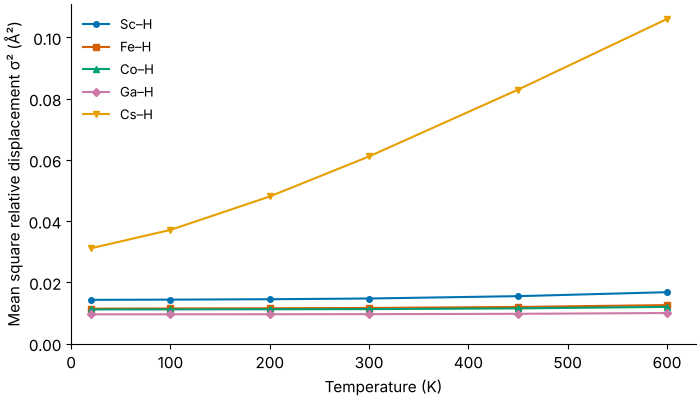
The mean σ² of each kind of near contact in ordering F3-1. A stiff bond has a small value that rises slowly.

#### Pair distribution

Every pair within 13.5 Å adds a Gaussian of variance σ² at its distance. With ρᵢⱼ(r) the pairs of two elements per Å and per atom, each counted from both of its atoms, ρ the atoms per Å³ and w an element's weight, G(r) = Σ wᵢ·wⱼ·ρᵢⱼ(r)/(⟨w⟩²·r) − 4πr·ρ. Here ρ = 1/22.273. For X-rays w is taken as the atomic number. At 300 K, in 1/Å²:

| r (Å) | X-rays |
| --- | --- |
| 1.20 | −0.68 |
| 1.30 | −0.73 |
| 1.40 | −0.77 |
| 1.50 | −0.78 |
| 1.60 | −0.81 |
| 1.70 | −0.90 |
| 1.80 | −0.99 |
| 1.90 | −1.05 |
| 2.00 | −1.11 |
| 2.10 | −1.17 |
| 2.20 | −1.23 |
| 2.30 | −1.29 |
| 2.40 | −1.34 |
| 2.50 | −1.38 |
| 2.60 | −1.40 |
| 2.70 | −1.40 |
| 2.80 | −1.38 |
| 2.90 | −1.36 |
| 3.00 | −1.39 |
| 3.10 | −1.45 |
| 3.20 | −1.54 |
| 3.30 | −1.56 |
| 3.40 | −1.34 |
| 3.50 | −0.67 |
| 3.60 | 0.42 |
| 3.70 | 1.66 |
| 3.80 | 2.69 |
| 3.90 | 3.22 |
| 4.00 | 3.24 |
| 4.10 | 2.96 |
| 4.20 | 2.62 |
| 4.30 | 2.34 |
| 4.40 | 2.11 |
| 4.50 | 1.84 |
| 4.60 | 1.42 |
| 4.70 | 0.85 |
| 4.80 | 0.23 |
| 4.90 | −0.35 |
| 5.00 | −0.80 |
| 5.10 | −1.12 |
| 5.20 | −1.34 |
| 5.30 | −1.49 |
| 5.40 | −1.58 |
| 5.50 | −1.60 |
| 5.60 | −1.51 |
| 5.70 | −1.32 |
| 5.80 | −1.05 |
| 5.90 | −0.77 |
| 6.00 | −0.54 |
| 6.10 | −0.42 |
| 6.20 | −0.43 |
| 6.30 | −0.51 |
| 6.40 | −0.64 |
| 6.50 | −0.78 |
| 6.60 | −0.87 |
| 6.70 | −0.87 |
| 6.80 | −0.75 |
| 6.90 | −0.51 |
| 7.00 | −0.15 |
| 7.10 | 0.34 |
| 7.20 | 0.95 |
| 7.30 | 1.58 |
| 7.40 | 2.07 |
| 7.50 | 2.30 |
| 7.60 | 2.19 |
| 7.70 | 1.80 |
| 7.80 | 1.27 |
| 7.90 | 0.78 |
| 8.00 | 0.45 |

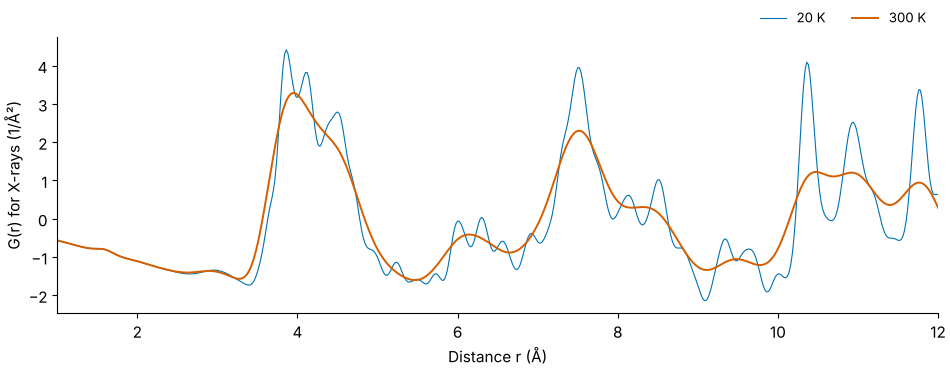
The reduced pair distribution function of ordering F3-1 at 20 and 300 K, weighted for X-rays. The peaks' widths come from harmonic vibration alone, with no instrument's blur.

#### Kinetic energies and isotopes

An atom's kinetic energy K is half of its share of every mode's energy, and its mean force constant is its mass times its mean square angular frequency. K exceeds the classical 3kT/2 by an amount that, when hot, goes as the force constant over the mass, so among one element's sites the stiffest draws the heavy isotopes most. Modes too soft to count elsewhere are given their classical energy here. For a nominal isotope one unit heavier than the element's mean mass m, whether or not it has one, ln β = (K/kT − 3/2)/(m + 1), to first order in the mass. For the first site below at 300 K that is (97.797/25.852 − 1.5)/(1.01 + 1) = 1136.94×10⁻³. Between two phases at equilibrium the difference of their 1000 ln β is the vibrational part of the fractionation, per thousand. In the heaviest elements the nucleus's size matters more.

| Element | Atoms | Nearest neighbour (Å) | K at 20 K (meV) | K at 300 K | K at 600 K | Force constant (N/m) | 1000 ln β at 300 K | At 600 K |
| --- | --- | --- | --- | --- | --- | --- | --- | --- |
| H | 1 | 1.583 | 89.884 | 97.797 | 118.600 | 81 | 1136.94 | 395.33 |
| H | 1 | 1.604 | 88.687 | 96.067 | 116.726 | 76 | 1103.60 | 377.28 |
| H | 1 | 1.581 | 86.382 | 91.603 | 112.270 | 65 | 1017.60 | 334.36 |
| H | 1 | 1.593 | 90.685 | 94.415 | 113.436 | 66 | 1071.78 | 345.59 |
| H | 1 | 1.589 | 88.264 | 92.588 | 112.428 | 64 | 1036.59 | 335.88 |
| H | 1 | 1.594 | 90.123 | 97.239 | 117.729 | 79 | 1126.19 | 386.94 |
| H | 1 | 1.626 | 82.296 | 88.068 | 109.662 | 60 | 949.51 | 309.24 |
| H | 1 | 2.990 | 51.900 | 59.867 | 89.048 | 19 | 406.25 | 110.69 |
| H | 1 | 1.998 | 70.421 | 76.883 | 100.851 | 41 | 734.05 | 224.38 |
| H | 1 | 1.599 | 87.728 | 92.161 | 112.094 | 64 | 1028.36 | 332.66 |
| H | 1 | 1.600 | 88.405 | 93.549 | 113.902 | 69 | 1055.11 | 350.08 |
| H | 1 | 2.843 | 55.021 | 62.466 | 90.684 | 22 | 456.32 | 126.45 |
| H | 1 | 2.927 | 55.374 | 62.536 | 90.656 | 22 | 457.67 | 126.18 |
| H | 1 | 3.015 | 50.580 | 59.004 | 88.561 | 18 | 389.62 | 105.99 |
| H | 1 | 1.974 | 69.595 | 77.110 | 101.543 | 43 | 738.42 | 231.04 |
| H | 1 | 2.027 | 66.384 | 73.884 | 98.871 | 37 | 676.27 | 205.31 |
| H | 1 | 1.620 | 91.367 | 95.260 | 114.445 | 69 | 1088.06 | 355.31 |
| H | 1 | 1.601 | 93.692 | 97.590 | 116.372 | 73 | 1132.94 | 373.87 |
| H | 1 | 1.675 | 77.502 | 83.020 | 105.315 | 50 | 852.27 | 267.37 |
| H | 1 | 1.977 | 75.174 | 80.538 | 103.201 | 45 | 804.46 | 247.01 |
| H | 1 | 1.559 | 97.014 | 100.409 | 118.329 | 77 | 1187.25 | 392.72 |
| H | 1 | 1.994 | 75.111 | 80.064 | 102.644 | 44 | 795.33 | 241.65 |
| H | 1 | 2.003 | 71.009 | 77.341 | 101.182 | 42 | 742.86 | 227.57 |
| H | 1 | 1.640 | 81.680 | 87.330 | 108.954 | 58 | 935.29 | 302.42 |
| H | 1 | 1.583 | 89.594 | 94.020 | 113.738 | 68 | 1064.18 | 348.51 |
| H | 1 | 1.602 | 89.183 | 96.743 | 117.451 | 78 | 1116.62 | 384.27 |
| H | 1 | 2.898 | 59.824 | 65.896 | 92.677 | 25 | 522.39 | 145.64 |
| H | 1 | 2.926 | 56.533 | 63.324 | 91.106 | 22 | 472.84 | 130.51 |
| Sc | 1 | 1.974 | 17.605 | 43.417 | 80.251 | 207 | 3.90 | 1.13 |
| Fe | 1 | 1.600 | 17.744 | 44.371 | 81.046 | 350 | 3.81 | 1.19 |
| Co | 1 | 1.559 | 17.865 | 44.580 | 81.177 | 383 | 3.74 | 1.17 |
| Ga | 1 | 1.583 | 10.695 | 42.049 | 79.671 | 275 | 1.79 | 0.58 |
| Cs | 1 | 2.781 | 5.915 | 39.140 | 77.741 | 39 | 0.10 | 0.03 |
| Cs | 1 | 2.854 | 5.755 | 39.116 | 77.728 | 37 | 0.10 | 0.02 |
| Cs | 1 | 2.956 | 5.141 | 39.039 | 77.688 | 28 | 0.08 | 0.02 |
| Cs | 1 | 2.967 | 4.915 | 39.009 | 77.673 | 25 | 0.07 | 0.02 |
| Cs | 1 | 2.883 | 5.161 | 39.023 | 77.680 | 26 | 0.07 | 0.02 |
| Cs | 1 | 2.937 | 5.470 | 39.066 | 77.702 | 31 | 0.08 | 0.02 |
| Cs | 1 | 2.920 | 5.477 | 39.063 | 77.700 | 31 | 0.08 | 0.02 |
| Cs | 1 | 2.905 | 5.629 | 39.071 | 77.704 | 31 | 0.08 | 0.02 |
| Cs | 1 | 2.824 | 5.322 | 39.045 | 77.691 | 29 | 0.08 | 0.02 |
| Cs | 1 | 2.898 | 5.869 | 39.115 | 77.727 | 36 | 0.10 | 0.02 |
| Cs | 1 | 2.843 | 5.176 | 39.062 | 77.702 | 31 | 0.08 | 0.02 |
| Cs | 1 | 2.877 | 5.619 | 39.094 | 77.717 | 34 | 0.09 | 0.02 |
| Cs | 1 | 2.915 | 5.114 | 39.020 | 77.679 | 26 | 0.07 | 0.02 |
| Cs | 1 | 2.912 | 5.825 | 39.112 | 77.726 | 36 | 0.10 | 0.02 |
| Cs | 1 | 2.908 | 4.943 | 39.003 | 77.670 | 24 | 0.07 | 0.02 |
| Cs | 1 | 2.997 | 5.228 | 39.028 | 77.682 | 27 | 0.07 | 0.02 |

### Ordering F3-2

The phonons are the learned potential's, from a supercell of 288 atoms and a mesh of 8×8×6 wave vectors. Distances are those of its static structure, with no thermal expansion.

#### Near contacts

Each row is a set of contacts that symmetry makes equal, in the first shell of its two elements. Two elements are listed if their shortest distance is within 1.25 times the larger of their nearest-neighbour distances. A shell ends at the widest gap in their distances that begins within 1.35 times the shortest. σ² is in Å². The last column is the share of the two atoms' separate motion at 300 K that their moving together removes.

| Pair | Length (Å) | In the primitive cell | σ² at 20 K | σ² at 100 K | σ² at 200 K | σ² at 300 K | σ² at 450 K | σ² at 600 K | Correlation |
| --- | --- | --- | --- | --- | --- | --- | --- | --- | --- |
| Sc–H | 1.971 | 1 | 0.0133 | 0.0134 | 0.0136 | 0.0139 | 0.0145 | 0.0156 | 78% |
| Sc–H | 1.976 | 1 | 0.0140 | 0.0140 | 0.0141 | 0.0142 | 0.0149 | 0.0160 | 75% |
| Sc–H | 1.994 | 1 | 0.0143 | 0.0144 | 0.0145 | 0.0148 | 0.0155 | 0.0169 | 72% |
| Sc–H | 1.994 | 1 | 0.0145 | 0.0145 | 0.0146 | 0.0147 | 0.0154 | 0.0167 | 74% |
| Sc–H | 2.006 | 1 | 0.0144 | 0.0145 | 0.0147 | 0.0149 | 0.0158 | 0.0172 | 72% |
| Sc–H | 2.034 | 1 | 0.0152 | 0.0153 | 0.0155 | 0.0158 | 0.0169 | 0.0185 | 76% |
| Fe–H | 1.605 | 1 | 0.0109 | 0.0109 | 0.0110 | 0.0110 | 0.0112 | 0.0117 | 79% |
| Fe–H | 1.622 | 1 | 0.0113 | 0.0113 | 0.0114 | 0.0115 | 0.0118 | 0.0124 | 79% |
| Fe–H | 1.626 | 1 | 0.0113 | 0.0113 | 0.0113 | 0.0114 | 0.0117 | 0.0123 | 78% |
| Fe–H | 1.636 | 1 | 0.0118 | 0.0118 | 0.0118 | 0.0119 | 0.0121 | 0.0127 | 77% |
| Fe–H | 1.642 | 1 | 0.0120 | 0.0121 | 0.0121 | 0.0122 | 0.0125 | 0.0132 | 78% |
| Fe–H | 1.644 | 1 | 0.0118 | 0.0118 | 0.0119 | 0.0120 | 0.0123 | 0.0130 | 77% |
| Co–H | 1.560 | 1 | 0.0104 | 0.0105 | 0.0106 | 0.0107 | 0.0109 | 0.0114 | 82% |
| Co–H | 1.566 | 1 | 0.0105 | 0.0105 | 0.0106 | 0.0106 | 0.0109 | 0.0113 | 79% |
| Co–H | 1.568 | 1 | 0.0105 | 0.0105 | 0.0106 | 0.0106 | 0.0108 | 0.0113 | 79% |
| Co–H | 1.580 | 1 | 0.0111 | 0.0111 | 0.0112 | 0.0112 | 0.0114 | 0.0119 | 79% |
| Co–H | 1.595 | 1 | 0.0114 | 0.0115 | 0.0115 | 0.0116 | 0.0118 | 0.0124 | 78% |
| Co–H | 1.623 | 1 | 0.0125 | 0.0125 | 0.0126 | 0.0127 | 0.0130 | 0.0138 | 80% |
| Ga–H | 1.582 | 1 | 0.0092 | 0.0093 | 0.0093 | 0.0093 | 0.0094 | 0.0096 | 89% |
| Ga–H | 1.594 | 1 | 0.0096 | 0.0096 | 0.0096 | 0.0096 | 0.0097 | 0.0099 | 91% |
| Ga–H | 1.602 | 1 | 0.0096 | 0.0096 | 0.0097 | 0.0097 | 0.0098 | 0.0101 | 88% |
| Ga–H | 1.604 | 1 | 0.0098 | 0.0098 | 0.0098 | 0.0098 | 0.0100 | 0.0103 | 92% |
| Cs–H | 2.747 | 1 | 0.0212 | 0.0229 | 0.0261 | 0.0303 | 0.0378 | 0.0462 | 69% |
| Cs–H | 2.829 | 1 | 0.0227 | 0.0249 | 0.0293 | 0.0348 | 0.0445 | 0.0551 | 63% |
| Cs–H | 2.841 | 1 | 0.0237 | 0.0252 | 0.0285 | 0.0329 | 0.0411 | 0.0503 | 57% |
| Cs–H | 2.847 | 1 | 0.0232 | 0.0243 | 0.0262 | 0.0290 | 0.0349 | 0.0420 | 57% |
| Cs–H | 2.874 | 1 | 0.0262 | 0.0272 | 0.0296 | 0.0336 | 0.0415 | 0.0507 | 55% |
| Cs–H | 2.895 | 1 | 0.0152 | 0.0207 | 0.0292 | 0.0382 | 0.0519 | 0.0659 | 50% |
| Cs–H | 2.900 | 1 | 0.0245 | 0.0263 | 0.0299 | 0.0347 | 0.0435 | 0.0535 | 49% |
| Cs–H | 2.900 | 1 | 0.0164 | 0.0199 | 0.0257 | 0.0318 | 0.0413 | 0.0514 | 51% |
| Cs–H | 2.901 | 1 | 0.0241 | 0.0263 | 0.0299 | 0.0344 | 0.0429 | 0.0527 | 55% |
| Cs–H | 2.913 | 1 | 0.0267 | 0.0287 | 0.0321 | 0.0370 | 0.0464 | 0.0572 | 59% |
| Cs–H | 2.916 | 1 | 0.0233 | 0.0256 | 0.0307 | 0.0371 | 0.0480 | 0.0598 | 67% |
| Cs–H | 2.923 | 1 | 0.0239 | 0.0256 | 0.0285 | 0.0323 | 0.0398 | 0.0485 | 52% |
| Cs–H | 2.931 | 1 | 0.0257 | 0.0296 | 0.0362 | 0.0443 | 0.0583 | 0.0733 | 55% |
| Cs–H | 2.932 | 1 | 0.0290 | 0.0305 | 0.0338 | 0.0391 | 0.0495 | 0.0612 | 55% |
| Cs–H | 2.939 | 1 | 0.0271 | 0.0285 | 0.0317 | 0.0365 | 0.0458 | 0.0564 | 49% |
| Cs–H | 2.948 | 1 | 0.0214 | 0.0270 | 0.0357 | 0.0453 | 0.0607 | 0.0770 | 49% |
| Cs–H | 2.949 | 1 | 0.0307 | 0.0319 | 0.0355 | 0.0414 | 0.0527 | 0.0656 | 55% |
| Cs–H | 2.951 | 1 | 0.0246 | 0.0277 | 0.0331 | 0.0397 | 0.0512 | 0.0638 | 45% |
| Cs–H | 2.953 | 1 | 0.0270 | 0.0290 | 0.0324 | 0.0373 | 0.0469 | 0.0578 | 55% |
| Cs–H | 2.956 | 1 | 0.0271 | 0.0297 | 0.0350 | 0.0419 | 0.0543 | 0.0678 | 47% |
| Cs–H | 2.957 | 1 | 0.0260 | 0.0287 | 0.0341 | 0.0409 | 0.0529 | 0.0660 | 45% |
| Cs–H | 2.958 | 1 | 0.0180 | 0.0226 | 0.0298 | 0.0374 | 0.0494 | 0.0620 | 45% |
| Cs–H | 2.960 | 1 | 0.0299 | 0.0327 | 0.0389 | 0.0473 | 0.0620 | 0.0780 | 50% |
| Cs–H | 2.964 | 1 | 0.0176 | 0.0216 | 0.0284 | 0.0359 | 0.0476 | 0.0599 | 42% |
| Cs–H | 2.970 | 1 | 0.0292 | 0.0318 | 0.0371 | 0.0443 | 0.0575 | 0.0719 | 49% |
| Cs–H | 2.976 | 1 | 0.0305 | 0.0326 | 0.0371 | 0.0437 | 0.0561 | 0.0701 | 51% |
| Cs–H | 2.978 | 1 | 0.0201 | 0.0260 | 0.0371 | 0.0492 | 0.0681 | 0.0874 | 55% |
| Cs–H | 2.981 | 1 | 0.0251 | 0.0277 | 0.0326 | 0.0387 | 0.0495 | 0.0615 | 50% |
| Cs–H | 2.982 | 1 | 0.0303 | 0.0329 | 0.0389 | 0.0470 | 0.0615 | 0.0774 | 53% |
| Cs–H | 2.985 | 1 | 0.0338 | 0.0356 | 0.0409 | 0.0492 | 0.0644 | 0.0811 | 53% |
| Cs–H | 2.986 | 1 | 0.0289 | 0.0326 | 0.0384 | 0.0460 | 0.0596 | 0.0748 | 55% |
| Cs–H | 2.987 | 1 | 0.0279 | 0.0306 | 0.0353 | 0.0415 | 0.0531 | 0.0660 | 49% |
| Cs–H | 2.992 | 1 | 0.0300 | 0.0314 | 0.0345 | 0.0397 | 0.0501 | 0.0620 | 46% |
| Cs–H | 2.994 | 1 | 0.0269 | 0.0298 | 0.0356 | 0.0430 | 0.0559 | 0.0700 | 45% |
| Cs–H | 2.998 | 1 | 0.0285 | 0.0303 | 0.0336 | 0.0388 | 0.0489 | 0.0605 | 47% |
| Cs–H | 3.003 | 1 | 0.0298 | 0.0319 | 0.0371 | 0.0444 | 0.0575 | 0.0720 | 47% |
| Cs–H | 3.011 | 1 | 0.0282 | 0.0308 | 0.0362 | 0.0434 | 0.0562 | 0.0703 | 50% |
| Cs–H | 3.012 | 1 | 0.0310 | 0.0332 | 0.0385 | 0.0461 | 0.0600 | 0.0754 | 42% |
| Cs–H | 3.020 | 1 | 0.0310 | 0.0333 | 0.0377 | 0.0444 | 0.0571 | 0.0713 | 52% |
| Cs–H | 3.020 | 1 | 0.0329 | 0.0355 | 0.0415 | 0.0502 | 0.0658 | 0.0829 | 66% |
| Cs–H | 3.020 | 1 | 0.0287 | 0.0305 | 0.0340 | 0.0393 | 0.0497 | 0.0615 | 48% |
| Cs–H | 3.020 | 1 | 0.0251 | 0.0339 | 0.0471 | 0.0615 | 0.0845 | 0.1085 | 45% |
| Cs–H | 3.023 | 1 | 0.0168 | 0.0213 | 0.0289 | 0.0370 | 0.0496 | 0.0626 | 41% |
| Cs–H | 3.024 | 1 | 0.0322 | 0.0363 | 0.0448 | 0.0558 | 0.0746 | 0.0948 | 46% |
| Cs–H | 3.025 | 1 | 0.0318 | 0.0345 | 0.0409 | 0.0498 | 0.0656 | 0.0828 | 46% |
| Cs–H | 3.025 | 1 | 0.0291 | 0.0318 | 0.0376 | 0.0453 | 0.0590 | 0.0741 | 41% |
| Cs–H | 3.030 | 1 | 0.0300 | 0.0330 | 0.0395 | 0.0480 | 0.0630 | 0.0794 | 47% |
| Cs–H | 3.036 | 1 | 0.0287 | 0.0345 | 0.0441 | 0.0554 | 0.0744 | 0.0947 | 49% |
| Cs–H | 3.040 | 1 | 0.0226 | 0.0259 | 0.0321 | 0.0394 | 0.0515 | 0.0645 | 40% |
| Cs–H | 3.040 | 1 | 0.0305 | 0.0336 | 0.0390 | 0.0466 | 0.0605 | 0.0758 | 43% |
| Cs–H | 3.040 | 1 | 0.0299 | 0.0323 | 0.0368 | 0.0434 | 0.0557 | 0.0695 | 42% |
| Cs–H | 3.052 | 1 | 0.0335 | 0.0360 | 0.0412 | 0.0492 | 0.0641 | 0.0807 | 42% |
| Cs–H | 3.053 | 1 | 0.0305 | 0.0331 | 0.0392 | 0.0475 | 0.0621 | 0.0781 | 40% |
| Cs–H | 3.058 | 1 | 0.0314 | 0.0347 | 0.0422 | 0.0518 | 0.0686 | 0.0868 | 40% |
| Cs–H | 3.065 | 1 | 0.0287 | 0.0321 | 0.0379 | 0.0454 | 0.0590 | 0.0739 | 43% |
| Cs–H | 3.065 | 1 | 0.0278 | 0.0302 | 0.0344 | 0.0401 | 0.0510 | 0.0633 | 43% |
| Cs–H | 3.065 | 1 | 0.0275 | 0.0307 | 0.0360 | 0.0427 | 0.0550 | 0.0686 | 42% |
| Cs–H | 3.071 | 1 | 0.0322 | 0.0363 | 0.0449 | 0.0558 | 0.0745 | 0.0947 | 42% |
| Cs–H | 3.071 | 1 | 0.0295 | 0.0326 | 0.0379 | 0.0451 | 0.0584 | 0.0731 | 40% |
| Cs–H | 3.074 | 1 | 0.0284 | 0.0325 | 0.0403 | 0.0497 | 0.0658 | 0.0831 | 40% |
| Cs–H | 3.076 | 1 | 0.0344 | 0.0430 | 0.0616 | 0.0829 | 0.1167 | 0.1516 | 63% |
| Cs–H | 3.077 | 1 | 0.0343 | 0.0367 | 0.0432 | 0.0525 | 0.0693 | 0.0875 | 39% |
| Cs–H | 3.080 | 1 | 0.0319 | 0.0351 | 0.0410 | 0.0493 | 0.0644 | 0.0810 | 42% |
| Cs–H | 3.086 | 1 | 0.0354 | 0.0388 | 0.0468 | 0.0578 | 0.0771 | 0.0979 | 54% |
| Cs–H | 3.091 | 1 | 0.0348 | 0.0382 | 0.0457 | 0.0561 | 0.0745 | 0.0946 | 37% |
| Cs–H | 3.095 | 1 | 0.0291 | 0.0321 | 0.0373 | 0.0443 | 0.0571 | 0.0714 | 44% |
| Cs–H | 3.096 | 1 | 0.0308 | 0.0339 | 0.0395 | 0.0472 | 0.0613 | 0.0770 | 43% |
| Cs–H | 3.098 | 1 | 0.0312 | 0.0338 | 0.0387 | 0.0460 | 0.0594 | 0.0744 | 40% |
| Cs–H | 3.098 | 1 | 0.0313 | 0.0340 | 0.0391 | 0.0465 | 0.0603 | 0.0755 | 39% |
| Cs–H | 3.100 | 1 | 0.0305 | 0.0338 | 0.0397 | 0.0477 | 0.0621 | 0.0781 | 38% |
| Cs–H | 3.105 | 1 | 0.0279 | 0.0325 | 0.0402 | 0.0495 | 0.0654 | 0.0826 | 42% |
| Cs–H | 3.105 | 1 | 0.0336 | 0.0369 | 0.0432 | 0.0522 | 0.0686 | 0.0866 | 39% |
| Cs–H | 3.109 | 1 | 0.0300 | 0.0335 | 0.0407 | 0.0499 | 0.0659 | 0.0832 | 38% |
| Cs–H | 3.110 | 1 | 0.0290 | 0.0338 | 0.0419 | 0.0518 | 0.0688 | 0.0871 | 36% |
| Cs–H | 3.113 | 1 | 0.0290 | 0.0324 | 0.0386 | 0.0466 | 0.0608 | 0.0764 | 41% |
| Cs–H | 3.115 | 1 | 0.0326 | 0.0392 | 0.0509 | 0.0652 | 0.0889 | 0.1140 | 36% |
| Cs–H | 3.117 | 1 | 0.0350 | 0.0385 | 0.0455 | 0.0555 | 0.0734 | 0.0930 | 44% |
| Cs–H | 3.117 | 1 | 0.0187 | 0.0263 | 0.0379 | 0.0501 | 0.0690 | 0.0884 | 30% |
| Cs–H | 3.122 | 1 | 0.0377 | 0.0411 | 0.0498 | 0.0618 | 0.0829 | 0.1057 | 40% |
| Cs–H | 3.124 | 1 | 0.0341 | 0.0389 | 0.0472 | 0.0582 | 0.0776 | 0.0986 | 43% |
| Cs–H | 3.127 | 1 | 0.0338 | 0.0388 | 0.0490 | 0.0618 | 0.0835 | 0.1066 | 42% |
| Cs–H | 3.131 | 1 | 0.0335 | 0.0368 | 0.0430 | 0.0520 | 0.0683 | 0.0861 | 40% |
| Cs–H | 3.146 | 1 | 0.0315 | 0.0357 | 0.0429 | 0.0522 | 0.0689 | 0.0870 | 36% |
| Cs–H | 3.150 | 1 | 0.0310 | 0.0373 | 0.0477 | 0.0601 | 0.0811 | 0.1034 | 35% |
| Cs–H | 3.161 | 1 | 0.0318 | 0.0362 | 0.0449 | 0.0558 | 0.0746 | 0.0948 | 34% |
| Cs–H | 3.172 | 1 | 0.0158 | 0.0231 | 0.0341 | 0.0455 | 0.0628 | 0.0804 | 24% |
| Cs–H | 3.173 | 1 | 0.0422 | 0.0482 | 0.0617 | 0.0793 | 0.1091 | 0.1405 | 32% |
| Cs–H | 3.181 | 1 | 0.0376 | 0.0445 | 0.0618 | 0.0823 | 0.1151 | 0.1492 | 42% |
| Cs–H | 3.193 | 1 | 0.0163 | 0.0234 | 0.0343 | 0.0454 | 0.0625 | 0.0799 | 24% |
| Cs–H | 3.202 | 1 | 0.0387 | 0.0417 | 0.0490 | 0.0601 | 0.0801 | 0.1019 | 32% |
| Cs–H | 3.205 | 1 | 0.0409 | 0.0466 | 0.0623 | 0.0817 | 0.1134 | 0.1466 | 39% |
| Cs–H | 3.225 | 1 | 0.0366 | 0.0413 | 0.0503 | 0.0624 | 0.0838 | 0.1068 | 30% |
| Cs–H | 3.227 | 1 | 0.0310 | 0.0360 | 0.0442 | 0.0544 | 0.0722 | 0.0914 | 26% |
| Cs–H | 3.250 | 1 | 0.0397 | 0.0460 | 0.0588 | 0.0753 | 0.1031 | 0.1326 | 24% |
| Cs–H | 3.262 | 1 | 0.0364 | 0.0428 | 0.0548 | 0.0698 | 0.0951 | 0.1219 | 21% |
| Cs–H | 3.266 | 1 | 0.0384 | 0.0441 | 0.0559 | 0.0711 | 0.0970 | 0.1244 | 19% |
| Cs–H | 3.283 | 1 | 0.0329 | 0.0417 | 0.0562 | 0.0729 | 0.1003 | 0.1290 | 21% |
| Cs–H | 3.293 | 1 | 0.0372 | 0.0511 | 0.0771 | 0.1059 | 0.1510 | 0.1972 | 32% |
| Cs–H | 3.299 | 1 | 0.0173 | 0.0254 | 0.0376 | 0.0502 | 0.0695 | 0.0892 | 18% |
| Cs–H | 3.302 | 1 | 0.0528 | 0.0679 | 0.1015 | 0.1398 | 0.2002 | 0.2621 | 29% |
| Cs–H | 3.306 | 1 | 0.0408 | 0.0505 | 0.0670 | 0.0872 | 0.1208 | 0.1561 | 16% |
| Cs–H | 3.308 | 1 | 0.0360 | 0.0480 | 0.0677 | 0.0900 | 0.1258 | 0.1631 | 19% |
| Cs–H | 3.311 | 1 | 0.0481 | 0.0614 | 0.0895 | 0.1219 | 0.1734 | 0.2264 | 23% |
| Cs–H | 3.311 | 1 | 0.0468 | 0.0602 | 0.0848 | 0.1138 | 0.1607 | 0.2093 | 19% |
| Cs–H | 3.311 | 1 | 0.0387 | 0.0505 | 0.0738 | 0.1003 | 0.1421 | 0.1852 | 26% |
| Cs–H | 3.315 | 1 | 0.0335 | 0.0434 | 0.0594 | 0.0776 | 0.1073 | 0.1384 | 18% |
| Cs–H | 3.340 | 1 | 0.0527 | 0.0717 | 0.1099 | 0.1525 | 0.2193 | 0.2876 | 23% |
| Cs–H | 3.344 | 1 | 0.0497 | 0.0627 | 0.0922 | 0.1259 | 0.1794 | 0.2344 | 27% |
| Cs–H | 3.359 | 1 | 0.0349 | 0.0444 | 0.0597 | 0.0775 | 0.1068 | 0.1377 | 19% |
| Cs–H | 3.381 | 1 | 0.0336 | 0.0458 | 0.0646 | 0.0854 | 0.1190 | 0.1540 | 13% |
| Cs–H | 3.387 | 1 | 0.0475 | 0.0610 | 0.0895 | 0.1220 | 0.1736 | 0.2268 | 17% |
| Cs–H | 3.391 | 1 | 0.0343 | 0.0421 | 0.0552 | 0.0707 | 0.0966 | 0.1240 | 20% |
| Cs–H | 3.396 | 1 | 0.0331 | 0.0443 | 0.0617 | 0.0812 | 0.1127 | 0.1455 | 15% |
| Cs–H | 3.439 | 1 | 0.0362 | 0.0528 | 0.0816 | 0.1130 | 0.1620 | 0.2119 | 14% |
| Cs–H | 3.451 | 1 | 0.0397 | 0.0520 | 0.0723 | 0.0959 | 0.1343 | 0.1742 | 12% |
| Cs–H | 3.452 | 1 | 0.0357 | 0.0469 | 0.0650 | 0.0857 | 0.1192 | 0.1542 | 9% |
| Cs–H | 3.460 | 1 | 0.0322 | 0.0513 | 0.0794 | 0.1094 | 0.1559 | 0.2036 | 5% |
| Cs–H | 3.463 | 1 | 0.0414 | 0.0571 | 0.0820 | 0.1103 | 0.1557 | 0.2027 | 5% |
| Cs–H | 3.477 | 1 | 0.0378 | 0.0504 | 0.0713 | 0.0950 | 0.1331 | 0.1727 | 11% |
| Cs–H | 3.482 | 1 | 0.0409 | 0.0605 | 0.0900 | 0.1226 | 0.1743 | 0.2275 | 4% |
| Cs–H | 3.488 | 1 | 0.0486 | 0.0657 | 0.0993 | 0.1370 | 0.1962 | 0.2569 | 19% |
| Cs–H | 3.491 | 1 | 0.0386 | 0.0516 | 0.0722 | 0.0959 | 0.1342 | 0.1741 | 4% |
| Cs–H | 3.519 | 1 | 0.0344 | 0.0481 | 0.0688 | 0.0917 | 0.1284 | 0.1665 | 7% |
| Cs–H | 3.523 | 1 | 0.0207 | 0.0336 | 0.0520 | 0.0710 | 0.1001 | 0.1298 | 7% |
| Cs–H | 3.544 | 1 | 0.0189 | 0.0288 | 0.0436 | 0.0589 | 0.0823 | 0.1061 | 10% |
| Cs–H | 3.583 | 1 | 0.0315 | 0.0665 | 0.1165 | 0.1678 | 0.2457 | 0.3242 | 3% |
| Cs–H | 3.584 | 1 | 0.0379 | 0.0627 | 0.0976 | 0.1349 | 0.1932 | 0.2529 | −6% |
| Cs–H | 3.589 | 1 | 0.0460 | 0.0683 | 0.1027 | 0.1410 | 0.2017 | 0.2640 | 1% |
| Cs–H | 3.589 | 1 | 0.0519 | 0.0832 | 0.1311 | 0.1833 | 0.2650 | 0.3485 | −17% |

Where a shell is narrow, a measurement sees its thermal σ² and the static variance of its lengths added together. By kind, and split at any gap of over 0.2 Å, these are:

| Pair | Contacts in the primitive cell | Mean length (Å) | Static variance (Å²) | Thermal σ² at 20 K (Å²) | At 300 K | Range of lengths (Å) | Range of σ² at 300 K |
| --- | --- | --- | --- | --- | --- | --- | --- |
| Sc–H | 6 | 1.996 | 0.0004 | 0.0143 | 0.0147 | 1.971 to 2.034 | 0.0139 to 0.0158 |
| Fe–H | 6 | 1.629 | 0.0002 | 0.0115 | 0.0117 | 1.605 to 1.644 | 0.0110 to 0.0122 |
| Co–H | 6 | 1.582 | 0.0005 | 0.0111 | 0.0112 | 1.560 to 1.623 | 0.0106 to 0.0127 |
| Ga–H | 4 | 1.596 | 0.0001 | 0.0095 | 0.0096 | 1.582 to 1.604 | 0.0093 to 0.0098 |
| Cs–H | 129 | 3.136 | 0.0373 | 0.0313 | 0.0629 | 2.747 to 3.589 | 0.0290 to 0.1833 |

#### Pair distribution

Every pair within 13.5 Å adds a Gaussian of variance σ² at its distance. With ρᵢⱼ(r) the pairs of two elements per Å and per atom, each counted from both of its atoms, ρ the atoms per Å³ and w an element's weight, G(r) = Σ wᵢ·wⱼ·ρᵢⱼ(r)/(⟨w⟩²·r) − 4πr·ρ. Here ρ = 1/22.296. For X-rays w is taken as the atomic number. At 300 K, in 1/Å²:

| r (Å) | X-rays |
| --- | --- |
| 1.20 | −0.68 |
| 1.30 | −0.73 |
| 1.40 | −0.77 |
| 1.50 | −0.78 |
| 1.60 | −0.81 |
| 1.70 | −0.90 |
| 1.80 | −0.99 |
| 1.90 | −1.05 |
| 2.00 | −1.11 |
| 2.10 | −1.17 |
| 2.20 | −1.23 |
| 2.30 | −1.29 |
| 2.40 | −1.34 |
| 2.50 | −1.38 |
| 2.60 | −1.40 |
| 2.70 | −1.40 |
| 2.80 | −1.37 |
| 2.90 | −1.36 |
| 3.00 | −1.38 |
| 3.10 | −1.45 |
| 3.20 | −1.53 |
| 3.30 | −1.56 |
| 3.40 | −1.33 |
| 3.50 | −0.65 |
| 3.60 | 0.45 |
| 3.70 | 1.65 |
| 3.80 | 2.59 |
| 3.90 | 3.07 |
| 4.00 | 3.15 |
| 4.10 | 3.02 |
| 4.20 | 2.78 |
| 4.30 | 2.51 |
| 4.40 | 2.23 |
| 4.50 | 1.87 |
| 4.60 | 1.37 |
| 4.70 | 0.73 |
| 4.80 | 0.10 |
| 4.90 | −0.44 |
| 5.00 | −0.83 |
| 5.10 | −1.11 |
| 5.20 | −1.31 |
| 5.30 | −1.46 |
| 5.40 | −1.57 |
| 5.50 | −1.60 |
| 5.60 | −1.53 |
| 5.70 | −1.33 |
| 5.80 | −1.04 |
| 5.90 | −0.72 |
| 6.00 | −0.45 |
| 6.10 | −0.31 |
| 6.20 | −0.32 |
| 6.30 | −0.44 |
| 6.40 | −0.62 |
| 6.50 | −0.79 |
| 6.60 | −0.90 |
| 6.70 | −0.90 |
| 6.80 | −0.78 |
| 6.90 | −0.54 |
| 7.00 | −0.18 |
| 7.10 | 0.30 |
| 7.20 | 0.87 |
| 7.30 | 1.46 |
| 7.40 | 1.95 |
| 7.50 | 2.21 |
| 7.60 | 2.15 |
| 7.70 | 1.78 |
| 7.80 | 1.27 |
| 7.90 | 0.80 |
| 8.00 | 0.52 |

#### Kinetic energies and isotopes

An atom's kinetic energy K is half of its share of every mode's energy, and its mean force constant is its mass times its mean square angular frequency. K exceeds the classical 3kT/2 by an amount that, when hot, goes as the force constant over the mass, so among one element's sites the stiffest draws the heavy isotopes most. Modes too soft to count elsewhere are given their classical energy here. For a nominal isotope one unit heavier than the element's mean mass m, whether or not it has one, ln β = (K/kT − 3/2)/(m + 1), to first order in the mass. For the first site below at 300 K that is (98.126/25.852 − 1.5)/(1.01 + 1) = 1143.26×10⁻³. Between two phases at equilibrium the difference of their 1000 ln β is the vibrational part of the fractionation, per thousand. In the heaviest elements the nucleus's size matters more.

| Element | Atoms | Nearest neighbour (Å) | K at 20 K (meV) | K at 300 K | K at 600 K | Force constant (N/m) | 1000 ln β at 300 K | At 600 K |
| --- | --- | --- | --- | --- | --- | --- | --- | --- |
| H | 1 | 1.582 | 90.259 | 98.126 | 118.871 | 82 | 1143.26 | 397.94 |
| H | 1 | 1.604 | 88.873 | 96.170 | 116.780 | 76 | 1105.59 | 377.80 |
| H | 1 | 1.622 | 84.302 | 89.801 | 110.934 | 62 | 982.89 | 321.49 |
| H | 1 | 1.642 | 85.549 | 89.960 | 110.280 | 60 | 985.96 | 315.19 |
| H | 1 | 1.636 | 85.318 | 89.947 | 110.456 | 60 | 985.71 | 316.89 |
| H | 1 | 1.594 | 89.670 | 96.926 | 117.530 | 78 | 1120.14 | 385.02 |
| H | 1 | 1.580 | 87.048 | 92.002 | 112.393 | 65 | 1025.30 | 335.55 |
| H | 1 | 2.992 | 51.546 | 59.615 | 88.902 | 19 | 401.40 | 109.28 |
| H | 1 | 1.994 | 71.125 | 77.459 | 101.264 | 42 | 745.14 | 228.36 |
| H | 1 | 1.644 | 83.524 | 88.570 | 109.614 | 59 | 959.18 | 308.78 |
| H | 1 | 1.560 | 90.281 | 95.245 | 115.228 | 72 | 1087.76 | 362.86 |
| H | 1 | 2.847 | 55.424 | 62.759 | 90.858 | 22 | 461.97 | 128.12 |
| H | 1 | 2.953 | 55.520 | 62.569 | 90.655 | 22 | 458.30 | 126.17 |
| H | 1 | 2.986 | 51.259 | 59.511 | 88.862 | 19 | 399.40 | 108.90 |
| H | 1 | 1.971 | 70.197 | 77.528 | 101.822 | 44 | 746.47 | 233.72 |
| H | 1 | 2.034 | 65.948 | 73.399 | 98.492 | 37 | 666.93 | 201.65 |
| H | 1 | 1.568 | 97.353 | 100.642 | 118.420 | 77 | 1191.74 | 393.60 |
| H | 1 | 1.566 | 96.678 | 100.170 | 118.200 | 77 | 1182.64 | 391.48 |
| H | 1 | 1.623 | 82.110 | 86.915 | 107.997 | 55 | 927.29 | 293.21 |
| H | 1 | 1.976 | 74.589 | 80.082 | 102.923 | 45 | 795.68 | 244.33 |
| H | 1 | 1.605 | 91.753 | 95.786 | 114.947 | 70 | 1098.18 | 360.15 |
| H | 1 | 1.994 | 75.437 | 80.308 | 102.790 | 44 | 800.02 | 243.05 |
| H | 1 | 2.006 | 71.123 | 77.345 | 101.143 | 42 | 742.94 | 227.19 |
| H | 1 | 1.595 | 86.055 | 90.880 | 111.343 | 62 | 1003.68 | 325.43 |
| H | 1 | 1.626 | 84.582 | 89.968 | 111.004 | 62 | 986.11 | 322.17 |
| H | 1 | 1.602 | 89.281 | 96.790 | 117.473 | 78 | 1117.53 | 384.48 |
| H | 1 | 2.901 | 59.941 | 65.964 | 92.710 | 25 | 523.70 | 145.96 |
| H | 1 | 2.913 | 56.890 | 63.554 | 91.234 | 23 | 477.28 | 131.74 |
| Sc | 1 | 1.971 | 17.620 | 43.409 | 80.246 | 206 | 3.90 | 1.13 |
| Fe | 1 | 1.605 | 17.687 | 44.407 | 81.064 | 351 | 3.83 | 1.19 |
| Co | 1 | 1.560 | 17.913 | 44.551 | 81.165 | 382 | 3.73 | 1.16 |
| Ga | 1 | 1.582 | 10.699 | 42.049 | 79.671 | 276 | 1.79 | 0.58 |
| Cs | 1 | 2.747 | 5.975 | 39.143 | 77.742 | 39 | 0.11 | 0.03 |
| Cs | 1 | 2.841 | 5.812 | 39.124 | 77.732 | 37 | 0.10 | 0.03 |
| Cs | 1 | 2.949 | 5.198 | 39.049 | 77.694 | 29 | 0.08 | 0.02 |
| Cs | 1 | 2.985 | 4.890 | 39.004 | 77.671 | 24 | 0.07 | 0.02 |
| Cs | 1 | 2.895 | 5.082 | 39.014 | 77.676 | 25 | 0.07 | 0.02 |
| Cs | 1 | 2.916 | 5.464 | 39.066 | 77.702 | 31 | 0.08 | 0.02 |
| Cs | 1 | 3.024 | 5.551 | 39.068 | 77.702 | 31 | 0.08 | 0.02 |
| Cs | 1 | 2.900 | 5.571 | 39.067 | 77.702 | 31 | 0.08 | 0.02 |
| Cs | 1 | 2.829 | 5.202 | 39.031 | 77.684 | 27 | 0.07 | 0.02 |
| Cs | 1 | 2.901 | 5.869 | 39.115 | 77.727 | 36 | 0.10 | 0.02 |
| Cs | 1 | 2.847 | 5.165 | 39.060 | 77.700 | 31 | 0.08 | 0.02 |
| Cs | 1 | 2.874 | 5.605 | 39.095 | 77.717 | 34 | 0.09 | 0.02 |
| Cs | 1 | 2.948 | 4.992 | 39.008 | 77.672 | 25 | 0.07 | 0.02 |
| Cs | 1 | 2.923 | 5.871 | 39.115 | 77.727 | 36 | 0.10 | 0.02 |
| Cs | 1 | 2.931 | 4.892 | 38.997 | 77.667 | 24 | 0.06 | 0.02 |
| Cs | 1 | 2.998 | 5.129 | 39.020 | 77.679 | 26 | 0.07 | 0.02 |

### Limits

As a test, six supercells were drawn from the harmonic phonons' own distribution of displacements, with zero-point motion. This is the rms force that the harmonic constants miss in them, as a share of the whole, at the first of 100, 300 and 600 K where it passes 40%. A large share need not shift an element's mean frequency much.

| T (K) | All atoms of ordering F3-1 | H | Sc | Fe | Co | Ga | Cs |
| --- | --- | --- | --- | --- | --- | --- | --- |
| 100 | 39% | 38% | 41% | 34% | 40% | 40% | 48% |
| 300 | 47% | 48% | 44% | 47% | 35% | 56% | 48% |

| T (K) | All atoms of ordering F3-2 | H | Sc | Fe | Co | Ga | Cs |
| --- | --- | --- | --- | --- | --- | --- | --- |
| 100 | 45% | 44% | 40% | 37% | 58% | 35% | 46% |

The motion is harmonic, so the peaks are symmetric. These values have no error bar of their own. The potential has no spins, so magnetic order, its heat capacity and its coupling to the lattice are left out. For these phonons DFT's structure of ordering F3-2 was relaxed afresh in the learned potential, which changed it by 2.0% in volume and up to 0.33 Å in an atom's place. The phonons are those of the result, which can differ from the search's structure too. In ordering F3-1 47% of the rms force at 300 K isn't harmonic, so its values at that temperature and above are rough. For Cs in ordering F3-1 48% of the rms force isn't harmonic at 100 K, so that element's motion is rough from there. In ordering F3-2 45% of the rms force at 100 K isn't harmonic, so its values at that temperature and above are rough. No separate long-range electric term is added to the phonons, so the splitting of longitudinal from transverse optical modes is missing at Γ and rough near it. The Cs–H shell has no clear end, as the next distance after 3.593 Å is 3.666 Å. No G(r) is given for neutrons, since the mean scattering length that divides it is near zero or isn't tabulated. Hydrogen's ln β is rough, since it is first order in a mass that doubles.

## Optical properties of Cs16ScGaFeCoH28 in polymorph F3

Values are weighted means over 2 orderings of this polymorph, ordering F3-1 (P1) (64%) and ordering F3-2 (P1) (36%), which together stand for 100% of its weight at 300 K. Each one's share includes the orderings that it stands for, which have no DFT of their own.

### Ordering F3-1 (P1)

#### Set-up

The cell has 48 atoms, and these vectors in Å, which fix the axes x, y and z and all fractional coordinates: a₁ = (10.3430, 0.0079, -0.0060); a₂ = (3.3997, 9.8291, 0.0002); a₃ = (1.8371, 4.7996, 10.5537). The ground state is that of r²SCAN+rVV10 in VASP, at 600 eV on a 2×2×2 mesh, with 229 valence electrons. A Hubbard U − J of 1.5 eV on the d shell of Fe is added, as calculated in VASP for this composition, chosen within the range tried to match HSE06's moment, and the structure is kept as it was relaxed, without a U and with the relaxation's own spins. The spins are parallel, as in the relaxation, which need not be the lowest order.

```
       N       E                     dE             d eps       ncg     rms          rms(c)
DAV:   1     0.256964479024E+04    0.25696E+04   -0.93092E+04  7170   0.152E+03
DAV:   2    -0.166307501939E+03   -0.27360E+04   -0.25855E+04  9675   0.619E+02
DAV:   3    -0.638237341761E+03   -0.47193E+03   -0.46697E+03 10350   0.246E+02
DAV:   4    -0.667271412838E+03   -0.29034E+02   -0.28889E+02  9240   0.622E+01
DAV:   5    -0.668967407804E+03   -0.16960E+01   -0.16915E+01  9105   0.197E+01
DAV:   6    -0.669103870366E+03   -0.13646E+00   -0.13604E+00  7950   0.490E+00    0.458E+01
DAV:   7    -0.596585620781E+03    0.72518E+02   -0.11797E+02  9270   0.106E+02    0.281E+01
DAV:   8    -0.590093485597E+03    0.64921E+01   -0.17515E+01  9945   0.579E+01    0.230E+01
DAV:   9    -0.582068089255E+03    0.80254E+01   -0.43275E+01  8745   0.236E+01    0.269E+01
DAV:  10    -0.581270005408E+03    0.79808E+00   -0.20164E+01  9180   0.135E+01    0.135E+01
DAV:  11    -0.581351870832E+03   -0.81865E-01   -0.20481E+00  9405   0.108E+01    0.977E+00
DAV:  12    -0.581553162435E+03   -0.20129E+00   -0.62566E-01  9195   0.708E+00    0.658E+00
DAV:  13    -0.581386531331E+03    0.16663E+00   -0.54085E-01  8775   0.498E+00    0.229E+00
DAV:  14    -0.581390804043E+03   -0.42727E-02   -0.13788E-01  9360   0.186E+00    0.132E+00
DAV:  15    -0.581389715751E+03    0.10883E-02   -0.35562E-02  9750   0.131E+00    0.863E-01
DAV:  16    -0.581390085807E+03   -0.37006E-03   -0.11059E-02  9390   0.718E-01    0.672E-01
DAV:  17    -0.581389407311E+03    0.67850E-03   -0.81473E-03  8760   0.598E-01    0.353E-01
DAV:  18    -0.581390276225E+03   -0.86891E-03   -0.44273E-03  9330   0.405E-01    0.234E-01
DAV:  19    -0.581391387942E+03   -0.11117E-02   -0.24121E-03  9660   0.343E-01    0.181E-01
DAV:  20    -0.581392493037E+03   -0.11051E-02   -0.27297E-03  9345   0.353E-01    0.143E-01
DAV:  21    -0.581393547336E+03   -0.10543E-02   -0.22343E-03  9090   0.298E-01    0.128E-01
DAV:  22    -0.581394345546E+03   -0.79821E-03   -0.14266E-03  7230   0.246E-01    0.119E-01
DAV:  23    -0.581395868491E+03   -0.15229E-02   -0.84019E-03  8625   0.603E-01    0.110E-01
DAV:  24    -0.581396742287E+03   -0.87380E-03   -0.26220E-03  7665   0.309E-01    0.968E-02
DAV:  25    -0.581397420178E+03   -0.67789E-03   -0.24039E-03  7410   0.335E-01    0.821E-02
DAV:  26    -0.581397838383E+03   -0.41821E-03   -0.17836E-02  9045   0.913E-01    0.836E-02
DAV:  27    -0.581398663550E+03   -0.82517E-03   -0.12330E-03  7080   0.102E-01    0.633E-02
DAV:  28    -0.581398758155E+03   -0.94605E-04   -0.23349E-04  7110   0.913E-02    0.594E-02
DAV:  29    -0.581398873873E+03   -0.11572E-03   -0.71209E-04  7125   0.183E-01    0.475E-02
DAV:  30    -0.581398941480E+03   -0.67607E-04   -0.17418E-04  7200   0.804E-02    0.382E-02
DAV:  31    -0.581398988993E+03   -0.47513E-04   -0.64029E-04  7065   0.181E-01    0.418E-02
DAV:  32    -0.581399030148E+03   -0.41154E-04   -0.13026E-04  7200   0.771E-02    0.384E-02
DAV:  33    -0.581399044262E+03   -0.14114E-04   -0.14627E-04  7080   0.948E-02    0.382E-02
DAV:  34    -0.581399053601E+03   -0.93394E-05   -0.88522E-05  6510   0.766E-02
   1 F= -.58139905E+03 E0= -.58139905E+03  d E =-.204229E-61  mag=     0.9997
```

Its density was then held while many empty bands were found on other meshes. ε₂ is the sum of the squared dipoles of all the vertical transitions at each energy, integrated by tetrahedra, and ε₁ follows from it by the Kramers–Kronig relation. This treats electrons and holes as independent, so it has no excitons, no local fields and no transitions that need a phonon. These are the optical run's main settings.

```
ENCUT = 600
NBANDS = 414
ISMEAR = -5
SIGMA = 0.03
ISPIN = 2
LDAU = True
LDAUL = -1 -1 2 -1 -1 -1
LDAUU = 0.0 0.0 1.5 0.0 0.0 0.0
METAGGA = R2SCAN
LUSE_VDW = True
BPARAM = 11.95
CPARAM = 0.0093
ICHARG = 11
LOPTICS = True
OMEGAMAX = 120
NEDOS = 12001
CSHIFT = 1e-06
```

#### Convergence

On the 2×2×2 mesh VASP's real part begins with the static tensor:

```
  frequency dependent      REAL DIELECTRIC FUNCTION (independent particle, no local field effects) density-density
     E(ev)        X           Y           Z          XY          YZ          ZX
    0.000000    3.358806    3.350486    3.356018    0.004939    0.005396   -0.031835
```

On the 3×3×2 mesh VASP's real part begins with the static tensor:

```
  frequency dependent      REAL DIELECTRIC FUNCTION (independent particle, no local field effects) density-density
     E(ev)        X           Y           Z          XY          YZ          ZX
    0.000000    3.363630    3.356494    3.361701    0.006386    0.005741   -0.031838
```

| Mesh | Distinct points | Bands | Complete to (eV) | Least direct gap (eV) | ε₁(0) along x | Along y | Along z | Mean |
| --- | --- | --- | --- | --- | --- | --- | --- | --- |
| 2×2×2 | 8 | 420 | 17.44 | 1.360 | 3.359 | 3.350 | 3.356 | 3.355 |
| 3×3×2 | 10 | 420 | 17.45 | 1.385 | 3.364 | 3.357 | 3.362 | 3.361 |

A run is complete up to its top band's lowest level, measured from the valence top. VASP rounds the number of bands up to suit its processors, so two meshes can have unlike numbers. The finer mesh is the one used from here on. As a check, the static limit was also summed directly from the dipoles at the mesh's points, as ε = 1 + (8π e²/V) Σ w r²/ΔE, where r² is the squared dipole as a mean over x, y and z, with e² = 14.400 eV Å, V = 1072.63 Å³ and w each point's weight with its spins. That gives 3.355, against 3.361 from VASP. Up to 15 eV, where both runs are complete, this sum is 3.065 on the coarser mesh and 3.065 on the finer. The table shows how this sum and the oscillator strengths build up with the transitions' energy.

| Up to (eV) | ε₁(0) so far | Electrons' worth of strength |
| --- | --- | --- |
| 2 | 1.019 | 0.04 |
| 3 | 1.048 | 0.19 |
| 4 | 1.206 | 1.81 |
| 5 | 1.573 | 7.64 |
| 6 | 1.841 | 13.93 |
| 7 | 2.099 | 22.43 |
| 8 | 2.302 | 31.22 |
| 9 | 2.431 | 38.39 |
| 10 | 2.515 | 44.27 |
| 12 | 2.677 | 60.02 |
| 14 | 2.966 | 97.92 |
| 16 | 3.141 | 128.26 |
| 18 | 3.256 | 153.78 |
| 20 | 3.304 | 167.15 |
| 22 | 3.326 | 174.62 |
| 24 | 3.338 | 179.54 |
| 26 | 3.345 | 183.07 |
| 28 | 3.348 | 184.78 |
| 30 | 3.348 | 184.86 |
| all | 3.355 | 191.88 |

A complete set of bands would give about the cell's 229 electrons, so 37 are missing, all in transitions above 17.45 eV. One electron's strength at the energy ΔE adds (4π e² ħ²/mV)/ΔE² = 1.29 eV²/ΔE² to the static permittivity. So the permittivity here is too low, by at most 37 × 1.29/17.45² = 0.16, and by less as far as those transitions lie higher.

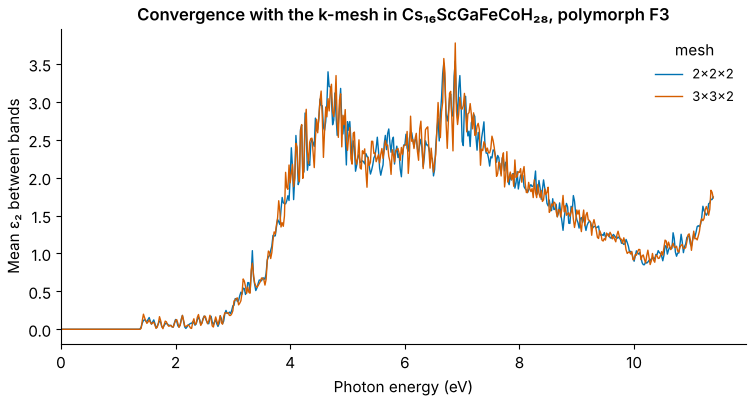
Ordering F3-1 (P1). The mean ε₂ of transitions between bands on each k-mesh, as calculated, with no shift and no further smoothing.

#### The gap

The band edges were sought on the finer mesh and in a further run at the held density, at Γ and at the points where the band edges lay without a U. These are VASP's levels in eV round the gap, where the edges and the least direct gap lie.

```
 spin component 2
 k-point     1 :      -0.3333    0.3333    0.0000
  band No.  band energies     occupation
    113       2.4888      1.00000
    114       2.5051      1.00000
    115       3.8901      0.00000
    116       4.0159      0.00000
```

So r²SCAN+rVV10+U has the valence top at (-0.333, 0.333, 0), spin 2 and the conduction bottom at (-0.333, 0.333, 0), spin 2, and its gap is 3.8901 − 2.5051 = 1.385 eV. The least direct gap is 1.385 eV, at (-0.333, 0.333, 0), spin 2.

A semilocal functional tends to make gaps too narrow, so the levels were calculated again in the hybrid HSE06, with no U. A gap needs fewer k-points than a spectrum does. It was run at 500 eV on a 2×2×2 mesh, with the points where the band edges lay without a U added at no weight where the mesh lacks them. r²SCAN+U was run first with the same settings and no rVV10, to give the starting orbitals and a gap to compare with.

```
 spin component 1
 k-point     1 :       0.0000    0.0000    0.0000
  band No.  band energies     occupation
    114       2.1503      1.00000
    115       2.1528      1.00000
    116       4.0598      0.00000
    117       4.1270      0.00000
 k-point     2 :       0.5000    0.0000    0.0000
  band No.  band energies     occupation
    114       2.1502      1.00000
    115       2.1539      1.00000
    116       4.0169      0.00000
    117       4.0978      0.00000
 k-point     3 :       0.0000    0.5000    0.0000
  band No.  band energies     occupation
    114       2.1513      1.00000
    115       2.1527      1.00000
    116       4.0123      0.00000
    117       4.0758      0.00000
 k-point     4 :       0.5000    0.5000    0.0000
  band No.  band energies     occupation
    114       2.1477      1.00000
    115       2.1495      1.00000
    116       3.9609      0.00000
    117       4.0524      0.00000
 k-point     5 :       0.0000    0.0000    0.5000
  band No.  band energies     occupation
    114       2.1505      1.00000
    115       2.1528      1.00000
    116       4.1196      0.00000
    117       4.1526      0.00000
 k-point     6 :       0.5000    0.0000    0.5000
  band No.  band energies     occupation
    114       2.1502      1.00000
    115       2.1541      1.00000
    116       4.0639      0.00000
    117       4.1239      0.00000
 k-point     7 :       0.0000    0.5000    0.5000
  band No.  band energies     occupation
    114       2.1508      1.00000
    115       2.1531      1.00000
    116       4.0133      0.00000
    117       4.1042      0.00000
 k-point     8 :       0.5000    0.5000    0.5000
  band No.  band energies     occupation
    114       2.1477      1.00000
    115       2.1496      1.00000
    116       4.0288      0.00000
    117       4.0952      0.00000
 k-point     9 :       0.3333    0.3333    0.0000
  band No.  band energies     occupation
    114       2.1490      1.00000
    115       2.1511      1.00000
    116       4.0080      0.00000
    117       4.0699      0.00000
 k-point    10 :      -0.3333    0.3333    0.0000
  band No.  band energies     occupation
    114       2.1488      1.00000
    115       2.1514      1.00000
    116       3.9943      0.00000
    117       4.0766      0.00000
 spin component 2
 k-point     1 :       0.0000    0.0000    0.0000
  band No.  band energies     occupation
    113       2.5217      1.00000
    114       2.5309      1.00000
    115       4.0553      0.00000
    116       4.1263      0.00000
 k-point     2 :       0.5000    0.0000    0.0000
  band No.  band energies     occupation
    113       2.5204      1.00000
    114       2.5294      1.00000
    115       4.0135      0.00000
    116       4.1033      0.00000
 k-point     3 :       0.0000    0.5000    0.0000
  band No.  band energies     occupation
    113       2.5197      1.00000
    114       2.5328      1.00000
    115       4.0128      0.00000
    116       4.0715      0.00000
 k-point     4 :       0.5000    0.5000    0.0000
  band No.  band energies     occupation
    113       2.5150      1.00000
    114       2.5335      1.00000
    115       3.9568      0.00000
    116       4.0518      0.00000
 k-point     5 :       0.0000    0.0000    0.5000
  band No.  band energies     occupation
    113       2.5212      1.00000
    114       2.5316      1.00000
    115       4.1197      0.00000
    116       4.1519      0.00000
 k-point     6 :       0.5000    0.0000    0.5000
  band No.  band energies     occupation
    113       2.5183      1.00000
    114       2.5309      1.00000
    115       4.0639      0.00000
    116       4.1251      0.00000
 k-point     7 :       0.0000    0.5000    0.5000
  band No.  band energies     occupation
    113       2.5210      1.00000
    114       2.5313      1.00000
    115       4.0188      0.00000
    116       4.1017      0.00000
 k-point     8 :       0.5000    0.5000    0.5000
  band No.  band energies     occupation
    113       2.5173      1.00000
    114       2.5323      1.00000
    115       4.0304      0.00000
    116       4.0962      0.00000
 k-point     9 :       0.3333    0.3333    0.0000
  band No.  band energies     occupation
    113       2.5177      1.00000
    114       2.5328      1.00000
    115       4.0027      0.00000
    116       4.0689      0.00000
 k-point    10 :      -0.3333    0.3333    0.0000
  band No.  band energies     occupation
    113       2.5180      1.00000
    114       2.5320      1.00000
    115       3.9912      0.00000
    116       4.0772      0.00000
```

Its gap is 3.9568 − 2.5335 = 1.423 eV, and its least direct gap among these few points 1.423 eV. The hybrid then took these settings and cycles.

```
ENCUT = 500
NBANDS = 160
ISPIN = 2
GGA = PE
LHFCALC = True
HFSCREEN = 0.20787
PRECFOCK = Fast
```

```
       N       E                     dE             d eps       ncg     rms          rms(c)
DAV:   1    -0.195546877363E+03   -0.19555E+03   -0.56580E+00 10096   0.123E+01    0.363E+01
DAV:   2    -0.195616232941E+03   -0.69356E-01   -0.41707E-01 12784   0.397E+00    0.408E+01
DAV:   3    -0.195615153255E+03    0.10797E-02   -0.27545E-02 10512   0.928E-01    0.317E+01
DAV:   4    -0.195613814163E+03    0.13391E-02   -0.10498E-02 10960   0.644E-01    0.250E+01
DAV:   5    -0.195613816757E+03   -0.25936E-05   -0.37667E-03  7584   0.351E-01    0.190E+01
DAV:   6    -0.195613972348E+03   -0.15559E-03   -0.15025E-03  6736   0.361E-01    0.144E+01
DAV:   7    -0.195614118792E+03   -0.14644E-03   -0.87285E-04  5296   0.295E-01
   1 F= -.19561412E+03 E0= -.19561412E+03  d E =-.180150E-11  mag=     1.0000
```

These are its levels at every point that was run.

```
 spin component 1
 k-point     1 :       0.0000    0.0000    0.0000
  band No.  band energies     occupation
    114       0.6533      1.00000
    115       0.6902      1.00000
    116       4.3977      0.00000
    117       4.4681      0.00000
 k-point     2 :       0.5000    0.0000    0.0000
  band No.  band energies     occupation
    114       0.6543      1.00000
    115       0.6901      1.00000
    116       4.3180      0.00000
    117       4.4435      0.00000
 k-point     3 :       0.0000    0.5000    0.0000
  band No.  band energies     occupation
    114       0.6477      1.00000
    115       0.7081      1.00000
    116       4.2778      0.00000
    117       4.4754      0.00000
 k-point     4 :       0.5000    0.5000    0.0000
  band No.  band energies     occupation
    114       0.6916      1.00000
    115       0.7211      1.00000
    116       4.2040      0.00000
    117       4.3859      0.00000
 k-point     5 :       0.0000    0.0000    0.5000
  band No.  band energies     occupation
    114       0.6480      1.00000
    115       0.7014      1.00000
    116       4.3952      0.00000
    117       4.5614      0.00000
 k-point     6 :       0.5000    0.0000    0.5000
  band No.  band energies     occupation
    114       0.6501      1.00000
    115       0.6994      1.00000
    116       4.3928      0.00000
    117       4.5272      0.00000
 k-point     7 :       0.0000    0.5000    0.5000
  band No.  band energies     occupation
    114       0.6543      1.00000
    115       0.6936      1.00000
    116       4.2713      0.00000
    117       4.5095      0.00000
 k-point     8 :       0.5000    0.5000    0.5000
  band No.  band energies     occupation
    114       0.6757      1.00000
    115       0.7025      1.00000
    116       4.3523      0.00000
    117       4.3818      0.00000
 k-point     9 :       0.3333    0.3333    0.0000
  band No.  band energies     occupation
    114       0.6783      1.00000
    115       0.7068      1.00000
    116       4.2738      0.00000
    117       4.4030      0.00000
 k-point    10 :      -0.3333    0.3333    0.0000
  band No.  band energies     occupation
    114       0.6519      1.00000
    115       0.7052      1.00000
    116       4.2541      0.00000
    117       4.4461      0.00000
 spin component 2
 k-point     1 :       0.0000    0.0000    0.0000
  band No.  band energies     occupation
    113       1.5087      1.00000
    114       1.5272      1.00000
    115       4.3982      0.00000
    116       4.4594      0.00000
 k-point     2 :       0.5000    0.0000    0.0000
  band No.  band energies     occupation
    113       1.5076      1.00000
    114       1.5271      1.00000
    115       4.3136      0.00000
    116       4.4469      0.00000
 k-point     3 :       0.0000    0.5000    0.0000
  band No.  band energies     occupation
    113       1.5074      1.00000
    114       1.5311      1.00000
    115       4.2774      0.00000
    116       4.4710      0.00000
 k-point     4 :       0.5000    0.5000    0.0000
  band No.  band energies     occupation
    113       1.5044      1.00000
    114       1.5305      1.00000
    115       4.1987      0.00000
    116       4.3825      0.00000
 k-point     5 :       0.0000    0.0000    0.5000
  band No.  band energies     occupation
    113       1.5092      1.00000
    114       1.5283      1.00000
    115       4.3999      0.00000
    116       4.5667      0.00000
 k-point     6 :       0.5000    0.0000    0.5000
  band No.  band energies     occupation
    113       1.5072      1.00000
    114       1.5282      1.00000
    115       4.3941      0.00000
    116       4.5283      0.00000
 k-point     7 :       0.0000    0.5000    0.5000
  band No.  band energies     occupation
    113       1.5077      1.00000
    114       1.5293      1.00000
    115       4.2788      0.00000
    116       4.5070      0.00000
 k-point     8 :       0.5000    0.5000    0.5000
  band No.  band energies     occupation
    113       1.5051      1.00000
    114       1.5288      1.00000
    115       4.3555      0.00000
    116       4.3837      0.00000
 k-point     9 :       0.3333    0.3333    0.0000
  band No.  band energies     occupation
    113       1.5067      1.00000
    114       1.5298      1.00000
    115       4.2688      0.00000
    116       4.3988      0.00000
 k-point    10 :      -0.3333    0.3333    0.0000
  band No.  band energies     occupation
    113       1.5063      1.00000
    114       1.5298      1.00000
    115       4.2509      0.00000
    116       4.4457      0.00000
```

The valence top lies at (0, 0.5, 0) in spin 2 and the conduction bottom at (0.5, 0.5, 0) in spin 2, so the gap is 4.1987 − 1.5311 = 2.668 eV. Among these points the least direct gap is 2.668 eV, at (0.5, 0.5, 0). At the same settings the hybrid thus changes the gap by +1.244 eV. Those settings, with no rVV10, a lower cutoff and fewer points, take the gap from r²SCAN+rVV10+U's 1.385 to 1.423 eV, which no error bar here covers. Against the gap of the spectrum's own bands, HSE06's lies 2.6676 − 1.3850 = 1.2826 eV higher. Moving all their empty levels up by that puts their least direct gap at 1.385 + 1.283 = 2.67 eV.

These are the gaps within each spin, from the levels of those two runs.

| Spin | r²SCAN+U (eV) | HSE06 (eV) | Change |
| --- | --- | --- | --- |
| 1 | 1.806 | 3.483 | +1.677 |
| 2 | 1.423 | 2.668 | +1.245 |

So one shift doesn't suit every transition. The table of error bars also has the values with all of them moved by 1.677 eV, which shows what that could do to the permittivity and index, and doesn't apply to the edge.

For an error bar both were run again on a 1×1×1 mesh. First r²SCAN+U, then HSE06:

```
 spin component 2
 k-point     2 :       0.3333    0.3333    0.0000
  band No.  band energies     occupation
    113       2.5109      1.00000
    114       2.5520      1.00000
    115       4.0066      0.00000
    116       4.0727      0.00000
 spin component 2
 k-point     3 :      -0.3333    0.3333    0.0000
  band No.  band energies     occupation
    113       2.5109      1.00000
    114       2.5513      1.00000
    115       3.9947      0.00000
    116       4.0815      0.00000
```

```
 spin component 2
 k-point     3 :      -0.3333    0.3333    0.0000
  band No.  band energies     occupation
    113       1.5009      1.00000
    114       1.5446      1.00000
    115       4.2515      0.00000
    116       4.4474      0.00000
```

Here the gaps are 3.9947 − 2.5520 = 1.443 eV and 4.2515 − 1.5446 = 2.707 eV, so the hybrid's change is +1.264 eV. HSE06's gaps on the two meshes differ by |2.6676 − 2.7069| = 0.0393 eV.

Heavy atoms' orbitals make up part of the band edges, so r²SCAN+U was also run with spinors and spin–orbit coupling, self-consistently on a 2×2×1 mesh with the points where the band edges lay without a U added, and with the spins along z. These are the edges without the coupling, and then with it, where each level holds one electron.

```
 spin component 2
 k-point     4 :       0.5000    0.5000    0.0000
  band No.  band energies     occupation
    113       2.5109      1.00000
    114       2.5339      1.00000
    115       3.9585      0.00000
    116       4.0531      0.00000
```

```
 k-point     3 :       0.0000    0.5000    0.0000
  band No.  band energies     occupation
    226       2.2076      1.00000
    227       2.2078      1.00000
    228       2.5077      1.00000
    229       2.5388      1.00000
    230       4.0120      0.00000
    231       4.0124      0.00000
    232       4.0719      0.00000
    233       4.0763      0.00000
 k-point     4 :       0.5000    0.5000    0.0000
  band No.  band energies     occupation
    226       2.2040      1.00000
    227       2.2046      1.00000
    228       2.5042      1.00000
    229       2.5383      1.00000
    230       3.9566      0.00000
    231       3.9610      0.00000
    232       4.0514      0.00000
    233       4.0524      0.00000
```

The gap goes from 3.9585 − 2.5339 = 1.425 eV to 3.9566 − 2.5388 = 1.418 eV, a change of -0.007 eV. Added to HSE06's gap, that gives 2.66 eV. The spectrum below leaves the coupling out.

#### Which transitions are allowed

A transition's oscillator strength along an axis is f = ΔE |r|² / (ħ²/2m), with r the dipole between its two states, read from VASP's file WAVEDER. It is added up over degenerate levels, for one spin. ħ²/2m is 3.810 eV Å². Here and below, physical constants are CODATA's. V1 is the highest filled band and C1 the lowest empty one. Here a transition counts as allowed if f reaches 0.05 along some axis, as forbidden if it stays under 0.001, and as weak in between. These are the lowest at the points of the further run, among those from at most the 11 highest filled bands to at most the 7 lowest empty ones, with r²SCAN+rVV10+U's own energies.

At (-0.333, 0.333, 0):

| ΔE (eV) | Spin | From | To | r² along x, y, z (Å²) | f along x | f along y | f along z | Kind |
| --- | --- | --- | --- | --- | --- | --- | --- | --- |
| 1.385 | 2 | V1 (Fe d 95%) | C1 (Sc d 47%, Cs d 22% and Cs s 15%) | 0.0004, 0.0067, 0.0010 | 0.0002 | 0.0024 | 0.0004 | weak |
| 1.401 | 2 | V2 (Fe d 95%) | C1 (Sc d 47%, Cs d 22% and Cs s 15%) | 0.0437, 0.0181, 0.0065 | 0.0161 | 0.0066 | 0.0024 | weak |
| 1.511 | 2 | V1 (Fe d 95%) | C2 (Sc d 70% and Cs d 13%) | 0.0036, 0.0186, 0.0015 | 0.0014 | 0.0074 | 0.0006 | weak |
| 1.527 | 2 | V2 (Fe d 95%) | C2 (Sc d 70% and Cs d 13%) | 0.0000, 0.0025, 0.0018 | 0.0000 | 0.0010 | 0.0007 | weak |
| 1.591 | 2 | V1 (Fe d 95%) | C3 (Sc d 80%) | 0.0035, 0.0013, 0.0008 | 0.0015 | 0.0005 | 0.0003 | weak |
| 1.607 | 2 | V2 (Fe d 95%) | C3 (Sc d 80%) | 0.0054, 0.0054, 0.0084 | 0.0023 | 0.0023 | 0.0036 | weak |
| 1.754 | 2 | V1 (Fe d 95%) | C4 (Sc d 62% and Cs d 17%) | 0.0016, 0.0083, 0.0047 | 0.0007 | 0.0038 | 0.0022 | weak |
| 1.770 | 2 | V2 (Fe d 95%) | C4 (Sc d 62% and Cs d 17%) | 0.0233, 0.0023, 0.0251 | 0.0108 | 0.0011 | 0.0117 | weak |
| 1.771 | 2 | V3 (Co d 98%) | C1 (Sc d 47%, Cs d 22% and Cs s 15%) | 0.0005, 0.0107, 0.0013 | 0.0002 | 0.0050 | 0.0006 | weak |
| 1.773 | 1 | V1 (Co d 98%) | C1 (Sc d 47%, Cs d 23% and Cs s 15%) | 0.0003, 0.0101, 0.0019 | 0.0001 | 0.0047 | 0.0009 | weak |
| 1.776 | 2 | V4 (Co d 98%) | C1 (Sc d 47%, Cs d 22% and Cs s 15%) | 0.0003, 0.0010, 0.0085 | 0.0001 | 0.0005 | 0.0040 | weak |
| 1.777 | 1 | V2 (Co d 98%) | C1 (Sc d 47%, Cs d 23% and Cs s 15%) | 0.0005, 0.0004, 0.0074 | 0.0002 | 0.0002 | 0.0035 | weak |

At Γ:

| ΔE (eV) | Spin | From | To | r² along x, y, z (Å²) | f along x | f along y | f along z | Kind |
| --- | --- | --- | --- | --- | --- | --- | --- | --- |
| 1.491 | 2 | V1 (Fe d 95%) | C1 (Sc d 66% and Cs d 14%) | 0.0055, 0.0041, 0.0002 | 0.0022 | 0.0016 | 0.0001 | weak |
| 1.502 | 2 | V2 (Fe d 95%) | C1 (Sc d 66% and Cs d 14%) | 0.0147, 0.0018, 0.0136 | 0.0058 | 0.0007 | 0.0054 | weak |
| 1.539 | 2 | V1 (Fe d 95%) | C2 (Sc d 55% and Cs d 18%) | 0.0068, 0.0533, 0.0056 | 0.0027 | 0.0215 | 0.0022 | weak |
| 1.550 | 2 | V2 (Fe d 95%) | C2 (Sc d 55% and Cs d 18%) | 0.0242, 0.0057, 0.0076 | 0.0098 | 0.0023 | 0.0031 | weak |
| 1.640 | 2 | V1 (Fe d 95%) | C3 (Sc d 80%) | 0.0000, 0.0007, 0.0022 | 0.0000 | 0.0003 | 0.0009 | forbidden |
| 1.651 | 2 | V1 (Fe d 95%) | C4 (Sc d 63% and Cs d 14%) | 0.0002, 0.0023, 0.0000 | 0.0001 | 0.0010 | 0.0000 | forbidden |
| 1.651 | 2 | V2 (Fe d 95%) | C3 (Sc d 80%) | 0.0017, 0.0010, 0.0000 | 0.0007 | 0.0004 | 0.0000 | forbidden |
| 1.662 | 2 | V2 (Fe d 95%) | C4 (Sc d 63% and Cs d 14%) | 0.0344, 0.0017, 0.0129 | 0.0150 | 0.0007 | 0.0056 | weak |
| 1.875 | 2 | V3 (Co d 98%) | C1 (Sc d 66% and Cs d 14%) | 0.0003, 0.0036, 0.0008 | 0.0001 | 0.0018 | 0.0004 | weak |
| 1.878 | 1 | V1 (Co d 98%) | C1 (Sc d 66% and Cs d 14%) | 0.0003, 0.0046, 0.0009 | 0.0002 | 0.0023 | 0.0004 | weak |
| 1.879 | 2 | V4 (Co d 98%) | C1 (Sc d 66% and Cs d 14%) | 0.0000, 0.0007, 0.0001 | 0.0000 | 0.0003 | 0.0000 | forbidden |
| 1.881 | 1 | V2 (Co d 98%) | C1 (Sc d 66% and Cs d 14%) | 0.0000, 0.0006, 0.0000 | 0.0000 | 0.0003 | 0.0000 | forbidden |

The lowest transition, at (-0.333, 0.333, 0), goes from Fe d 95% to Sc d 47%, Cs d 22% and Cs s 15%. It is weak, with f = 0.002 along y. None of the transitions listed is allowed.

#### The spectrum

These are rows of VASP's imaginary part, every 0.1 eV and then every 0.5, on the 3×3×2 mesh, from just under the gap, before any shift.

```
  frequency dependent IMAGINARY DIELECTRIC FUNCTION (independent particle, no local field effects) density-density
     E(ev)      X         Y         Z        XY        YZ        ZX
    1.100000    0.000000    0.000000    0.000000    0.000000    0.000000    0.000000
    1.200000    0.000000    0.000000    0.000000    0.000000    0.000000    0.000000
    1.300000    0.000000    0.000000    0.000000    0.000000    0.000000    0.000000
    1.400000    0.005489    0.011053    0.004448   -0.004948    0.004894   -0.003070
    1.500000    0.112118    0.042915    0.056947    0.002004    0.006067   -0.057045
    1.600000    0.044900    0.094418    0.104848    0.003100    0.005306   -0.039437
    1.700000    0.086756    0.071948    0.067116    0.007719    0.021325   -0.037159
    1.800000    0.009599    0.103355    0.065825   -0.003341    0.048631    0.001528
    1.900000    0.018006    0.047024    0.068900    0.003748    0.012424   -0.003677
    2.000000    0.090996    0.104630    0.157841    0.010377   -0.026310   -0.041080
    2.100000    0.024958    0.126510    0.138159   -0.001010    0.041869    0.008812
    2.200000    0.063249    0.051558    0.036160   -0.005283   -0.008839   -0.010411
    2.300000    0.110471    0.078857    0.060328   -0.002797   -0.003206   -0.046876
    2.400000    0.166566    0.251397    0.203757   -0.038153    0.006033    0.010034
    2.500000    0.203075    0.211392    0.135711    0.013360    0.015210    0.003913
    2.600000    0.221642    0.185298    0.200494   -0.004748    0.028706   -0.074910
    2.700000    0.160212    0.168832    0.174114    0.032864    0.041021    0.011570
    2.800000    0.055498    0.059381    0.099205    0.002400   -0.036422   -0.017971
    2.900000    0.126817    0.145131    0.349945    0.004960    0.023064   -0.091121
    3.000000    0.223352    0.261559    0.222947   -0.011585    0.014995   -0.003717
    3.100000    0.210595    0.397971    0.323548   -0.017881    0.031345    0.034137
    3.200000    0.739740    0.706104    0.454895    0.207905    0.069795   -0.067486
    3.300000    0.423294    0.478884    0.355505   -0.024771   -0.126724   -0.041084
    3.400000    0.626771    0.652249    0.456847   -0.134828   -0.036811   -0.105340
    3.500000    0.704391    0.497593    0.807292   -0.097339    0.000318   -0.101667
    3.600000    0.943608    0.918587    0.759766   -0.141423   -0.138350   -0.092224
    3.700000    1.401027    1.041606    1.090356   -0.155865    0.140854   -0.155613
    3.800000    2.205109    1.276169    1.730929    0.143722    0.236545   -0.233155
    3.900000    1.371869    1.089869    1.020778   -0.052929    0.166398   -0.309567
    4.000000    2.292242    1.635477    1.699817    0.029149    0.013819   -0.025751
    4.100000    2.678560    2.079235    2.618493    0.258270   -0.459124   -0.175179
    4.200000    2.399372    2.410317    3.671430   -0.203465    0.174921   -0.142158
    4.300000    2.189093    2.115880    2.575495    0.052423   -0.233486    0.036428
    4.400000    2.389473    2.112744    2.191184    0.130750   -0.075963    0.028720
    4.500000    2.871435    2.481219    3.058783    0.178138   -0.035712    0.201292
    4.600000    2.261847    2.500064    3.097103    0.077425   -0.018095    0.161538
    4.700000    2.754342    3.184888    3.299020    0.045509   -0.180153   -0.023565
    4.800000    3.441978    3.829380    3.057956    0.589081   -0.075010    0.384530
    4.900000    2.132683    2.222382    2.294227    0.084927   -0.024204   -0.290535
    5.000000    2.366200    2.493364    2.237869   -0.107178    0.068446    0.063952
    5.100000    2.417105    2.753406    2.484538   -0.009502   -0.007756    0.057275
    5.200000    2.602006    2.547794    2.616445    0.100028    0.222007    0.103569
    5.300000    2.304412    2.610321    2.559812   -0.111513    0.053236    0.156239
    5.400000    2.118144    2.023473    2.257886   -0.098368   -0.046621    0.151732
    5.500000    2.037126    2.302042    2.178256   -0.172701    0.016623    0.055785
    5.600000    2.337351    2.306679    2.580803   -0.063443    0.111295    0.195927
    5.700000    2.077710    2.678544    2.533232   -0.312792    0.182276    0.179228
    5.800000    2.350690    2.546484    1.982942    0.271223    0.127241    0.214615
    5.900000    2.294716    2.407851    2.127853    0.078949    0.111449   -0.105891
    6.000000    2.835145    2.360663    2.225254    0.204058    0.221294    0.142976
    6.100000    2.834064    3.147971    2.859489    0.285585    0.189669    0.276706
    6.200000    2.827726    2.791481    2.377326    0.101913    0.169643    0.025012
    6.300000    2.676736    2.541886    2.221800    0.046384   -0.188253   -0.076258
    6.400000    3.099104    2.624777    2.390081    0.412259    0.396091    0.157355
    6.500000    2.236669    1.930254    2.017616    0.051540    0.045877   -0.054812
    6.600000    2.420247    2.484892    3.478146   -0.049438   -0.227112   -0.059768
    6.700000    3.173682    3.547444    3.311460    0.226847    0.013109    0.246397
    6.800000    3.679858    2.837636    3.160143    0.472655    0.298665    0.362397
    6.900000    2.618265    3.303423    2.530489    0.229680   -0.278542   -0.002233
    7.000000    2.640328    2.860347    3.125240    0.347386    0.524467    0.305640
    7.100000    2.986556    2.634154    2.263765    0.240803   -0.097661   -0.141959
    7.200000    2.648526    3.062687    3.234727    0.201772    0.247803   -0.228518
    7.300000    2.568237    2.847697    2.634764    0.013966    0.511524    0.105103
    7.400000    2.439885    2.392601    2.532399    0.131159   -0.033228   -0.153123
    7.500000    2.473077    2.168656    2.368439    0.258094   -0.004441   -0.191398
    7.600000    1.968580    2.227482    1.763375    0.187970   -0.022743   -0.006472
    7.700000    2.307133    2.255542    2.275911   -0.070479   -0.053534   -0.042315
    7.800000    1.936835    1.738579    1.888013   -0.100752   -0.062090   -0.066260
    7.900000    1.845358    1.914806    1.756705    0.051529   -0.098204   -0.061184
    8.000000    1.960065    2.164916    2.143189    0.247193    0.010606   -0.061781
    8.100000    1.841594    1.803458    2.057092    0.058271   -0.036502   -0.041853
    8.200000    1.853238    1.814751    1.822779   -0.007420    0.025907   -0.197020
    8.300000    1.670094    1.617360    1.945192    0.021128   -0.009719   -0.074263
    8.400000    1.557345    1.561163    1.930009   -0.126687    0.166436    0.008097
    8.500000    1.889720    1.988329    1.905409    0.009436    0.054003    0.072202
    8.600000    1.677762    1.525316    1.764209   -0.057990   -0.141382    0.083080
    8.700000    1.527161    1.638580    1.542226   -0.048722   -0.002666   -0.176073
    8.800000    1.553400    1.854009    1.578305    0.010241    0.055756    0.033514
    8.900000    1.634914    1.572007    1.492623   -0.040042    0.051489    0.010259
    9.000000    1.698905    1.628008    1.565689   -0.077331   -0.002742   -0.057727
    9.100000    1.514479    1.525324    1.393942    0.001466   -0.035189    0.009714
    9.200000    1.522401    1.589950    1.256390    0.003856   -0.020404   -0.080592
    9.300000    1.539849    1.463947    1.276841   -0.059576   -0.000699   -0.057028
    9.400000    1.241421    1.388850    1.309284    0.056855    0.011108   -0.046461
    9.500000    1.137187    1.240567    1.100300    0.050402   -0.011070   -0.030870
    9.600000    1.171013    1.324161    1.226662   -0.031033    0.000814   -0.023341
    9.700000    1.266207    1.199157    1.129937   -0.006176   -0.071696   -0.005187
    9.800000    1.097099    1.129664    1.100421   -0.011702   -0.071233   -0.032038
    9.900000    1.019909    1.098742    0.963082    0.046186    0.081628   -0.035461
   10.000000    0.855776    0.935178    0.950326   -0.022251    0.025274   -0.034201
   10.100000    1.288531    1.089213    0.947691    0.075888   -0.108114   -0.083165
   10.200000    0.804239    0.987701    0.759639    0.014172    0.003970   -0.013615
   10.300000    0.917239    0.918297    0.823437    0.058441   -0.008786   -0.003393
   10.400000    1.102700    0.848735    0.940661    0.062388   -0.028379   -0.059716
   10.500000    1.044348    0.905867    0.854578    0.063819   -0.005763    0.062706
   10.600000    1.008928    1.142233    1.291900   -0.037793   -0.003702    0.076121
   10.700000    1.069011    1.067351    1.061060   -0.031187   -0.022917    0.069389
   10.800000    1.031256    1.157207    1.086561   -0.121573   -0.089424    0.077823
   10.900000    1.029678    1.111413    1.009829    0.051245    0.056528    0.002947
   11.000000    1.023306    1.016132    1.035684    0.020306    0.016067    0.049010
   11.100000    1.198766    1.154064    1.136706   -0.035512    0.051870   -0.170202
   11.200000    1.491839    1.373611    1.405308   -0.172532   -0.112369   -0.093297
   11.300000    1.460728    1.599463    1.449805   -0.112312   -0.108875   -0.092452
   11.500000    2.144008    2.008423    1.808243   -0.231973    0.205350    0.061325
   12.000000    2.510483    2.551974    2.569456   -0.069359    0.014818    0.040472
   12.500000    2.877806    3.077396    3.427480   -0.001448   -0.261760   -0.084712
   13.000000    3.200416    3.218063    3.400064   -0.190146   -0.013265   -0.058892
   13.500000    2.972143    3.010071    3.036984   -0.066432    0.039707   -0.104092
   14.000000    2.568964    2.355131    2.537174    0.128071    0.003729    0.086036
   14.500000    2.547699    2.368101    2.061890    0.096595   -0.098568    0.021975
   15.000000    2.163686    2.114134    2.004065   -0.055175   -0.004900    0.061118
   15.500000    1.744882    2.102505    1.952811   -0.072250   -0.002124   -0.056184
   16.000000    1.742966    1.658778    1.623589   -0.024794   -0.051757   -0.116754
   16.500000    1.702902    1.716401    1.572533    0.084280   -0.136522   -0.040264
   17.000000    1.553021    1.719141    1.623833   -0.004326   -0.054951   -0.035708
```

Every transition under 30 eV was moved up by the 1.283 eV that brings the gap to HSE06's, with its dipole kept, and ε₁ was found again. That takes the mean static permittivity from 3.36 to 3.00, with principal values from 2.98 to 3.02.

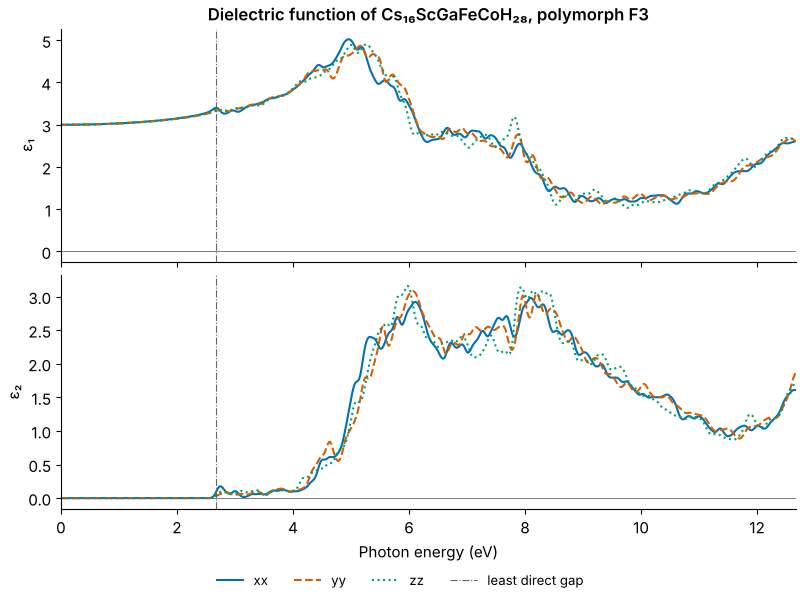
Ordering F3-1 (P1). The real (top) and imaginary (bottom) diagonal parts of the dielectric tensor from independent transitions in r²SCAN+rVV10+U, moved up by 1.28 eV to HSE06's gap, smoothed by 0.05 eV.

The table gives the tensor that results, in the axes above, each value as a mean over 0.02 eV. The complex index is n + ik = √ε, the absorption coefficient is α = 4πk/λ, and the reflectance face on is |(√ε − 1)/(√ε + 1)|². In the table n, k and α are those of the mean of the tensor's diagonal, and R is the mean over its three principal polarisations.

| Energy (eV) | ε₁ xx | ε₁ yy | ε₁ zz | ε₁ xy | ε₁ xz | ε₁ yz | ε₂ xx | ε₂ yy | ε₂ zz | ε₂ xy | ε₂ xz | ε₂ yz | n | k | α (1/µm) | R (%) |
| --- | --- | --- | --- | --- | --- | --- | --- | --- | --- | --- | --- | --- | --- | --- | --- | --- |
| 0.0 | 3.00 | 3.00 | 3.00 | 0.01 | -0.02 | 0.00 | 0.00 | 0.00 | 0.00 | 0.00 | 0.00 | 0.00 | 1.732 | 0.000 | 0.00 | 7.2 |
| 0.5 | 3.01 | 3.00 | 3.01 | 0.01 | -0.02 | 0.00 | 0.00 | 0.00 | 0.00 | 0.00 | 0.00 | 0.00 | 1.734 | 0.000 | 0.00 | 7.2 |
| 1.0 | 3.03 | 3.03 | 3.03 | 0.01 | -0.02 | 0.00 | 0.00 | 0.00 | 0.00 | 0.00 | 0.00 | 0.00 | 1.741 | 0.000 | 0.00 | 7.3 |
| 1.5 | 3.08 | 3.07 | 3.08 | 0.01 | -0.02 | 0.00 | 0.00 | 0.00 | 0.00 | 0.00 | 0.00 | 0.00 | 1.754 | 0.000 | 0.00 | 7.5 |
| 1.7 | 3.10 | 3.10 | 3.10 | 0.01 | -0.03 | 0.00 | 0.00 | 0.00 | 0.00 | 0.00 | 0.00 | 0.00 | 1.761 | 0.000 | 0.00 | 7.6 |
| 1.8 | 3.12 | 3.11 | 3.11 | 0.01 | -0.03 | 0.01 | 0.00 | 0.00 | 0.00 | 0.00 | 0.00 | 0.00 | 1.765 | 0.000 | 0.00 | 7.6 |
| 1.9 | 3.13 | 3.12 | 3.13 | 0.01 | -0.03 | 0.01 | 0.00 | 0.00 | 0.00 | 0.00 | 0.00 | 0.00 | 1.769 | 0.000 | 0.00 | 7.7 |
| 2.0 | 3.15 | 3.14 | 3.15 | 0.00 | -0.03 | 0.01 | 0.00 | 0.00 | 0.00 | 0.00 | 0.00 | 0.00 | 1.773 | 0.000 | 0.00 | 7.8 |
| 2.1 | 3.17 | 3.16 | 3.16 | 0.00 | -0.03 | 0.01 | 0.00 | 0.00 | 0.00 | 0.00 | 0.00 | 0.00 | 1.779 | 0.000 | 0.00 | 7.9 |
| 2.2 | 3.19 | 3.18 | 3.18 | 0.00 | -0.04 | 0.01 | 0.00 | 0.00 | 0.00 | 0.00 | 0.00 | 0.00 | 1.784 | 0.000 | 0.00 | 7.9 |
| 2.3 | 3.21 | 3.20 | 3.21 | 0.00 | -0.04 | 0.01 | 0.00 | 0.00 | 0.00 | 0.00 | 0.00 | 0.00 | 1.791 | 0.000 | 0.00 | 8.0 |
| 2.4 | 3.24 | 3.22 | 3.23 | 0.00 | -0.04 | 0.01 | 0.00 | 0.00 | 0.00 | 0.00 | 0.00 | 0.00 | 1.798 | 0.000 | 0.00 | 8.1 |
| 2.5 | 3.28 | 3.25 | 3.26 | 0.00 | -0.05 | 0.01 | 0.00 | 0.00 | 0.00 | 0.00 | 0.00 | 0.00 | 1.807 | 0.000 | 0.00 | 8.3 |
| 2.6 | 3.33 | 3.29 | 3.31 | -0.01 | -0.07 | 0.01 | 0.00 | 0.00 | 0.00 | 0.00 | 0.00 | 0.00 | 1.819 | 0.000 | 0.00 | 8.4 |
| 2.7 | 3.54 | 3.37 | 3.43 | -0.04 | -0.17 | 0.03 | 0.16 | 0.07 | 0.08 | -0.05 | -0.09 | 0.03 | 1.856 | 0.028 | 0.75 | 9.0 |
| 2.8 | 3.26 | 3.38 | 3.34 | 0.02 | 0.00 | 0.01 | 0.12 | 0.09 | 0.07 | 0.00 | -0.05 | 0.01 | 1.824 | 0.026 | 0.73 | 8.5 |
| 2.9 | 3.30 | 3.30 | 3.32 | 0.03 | -0.01 | -0.02 | 0.06 | 0.10 | 0.12 | 0.02 | -0.05 | -0.01 | 1.819 | 0.025 | 0.75 | 8.4 |
| 3.0 | 3.38 | 3.36 | 3.40 | 0.00 | -0.04 | 0.01 | 0.25 | 0.08 | 0.13 | 0.00 | -0.13 | 0.02 | 1.839 | 0.042 | 1.28 | 8.8 |
| 3.1 | 3.34 | 3.40 | 3.47 | 0.01 | 0.01 | 0.00 | 0.02 | 0.11 | 0.18 | 0.00 | -0.01 | 0.04 | 1.845 | 0.027 | 0.86 | 8.8 |
| 3.2 | 3.42 | 3.42 | 3.40 | 0.01 | -0.01 | -0.02 | 0.02 | 0.05 | 0.08 | 0.00 | 0.00 | 0.01 | 1.848 | 0.014 | 0.45 | 8.9 |
| 3.3 | 3.46 | 3.46 | 3.42 | 0.00 | -0.01 | 0.01 | 0.11 | 0.10 | 0.17 | 0.01 | -0.05 | -0.03 | 1.857 | 0.034 | 1.14 | 9.0 |
| 3.4 | 3.53 | 3.48 | 3.46 | 0.01 | -0.03 | -0.02 | 0.09 | 0.18 | 0.24 | -0.01 | -0.02 | 0.05 | 1.869 | 0.047 | 1.61 | 9.2 |
| 3.5 | 3.54 | 3.53 | 3.51 | 0.00 | -0.02 | 0.00 | 0.06 | 0.05 | 0.05 | -0.01 | -0.01 | 0.00 | 1.878 | 0.015 | 0.52 | 9.3 |
| 3.6 | 3.62 | 3.62 | 3.61 | -0.01 | -0.02 | 0.00 | 0.16 | 0.12 | 0.12 | -0.02 | -0.08 | -0.01 | 1.902 | 0.035 | 1.27 | 9.7 |
| 3.7 | 3.59 | 3.57 | 3.59 | 0.03 | -0.02 | 0.00 | 0.12 | 0.13 | 0.15 | -0.03 | 0.02 | -0.02 | 1.893 | 0.035 | 1.32 | 9.5 |
| 3.8 | 3.66 | 3.66 | 3.67 | 0.01 | -0.02 | -0.02 | 0.18 | 0.21 | 0.13 | 0.01 | 0.01 | 0.00 | 1.915 | 0.045 | 1.72 | 9.9 |
| 3.9 | 3.67 | 3.68 | 3.69 | 0.02 | 0.00 | -0.01 | 0.15 | 0.13 | 0.15 | 0.00 | -0.04 | 0.01 | 1.919 | 0.038 | 1.48 | 9.9 |
| 4.0 | 3.80 | 3.81 | 3.81 | 0.00 | -0.04 | -0.02 | 0.11 | 0.11 | 0.12 | 0.02 | -0.01 | 0.02 | 1.952 | 0.029 | 1.19 | 10.4 |
| 4.1 | 3.94 | 3.95 | 4.05 | 0.00 | -0.06 | 0.03 | 0.04 | 0.05 | 0.12 | -0.01 | -0.02 | -0.01 | 1.995 | 0.017 | 0.73 | 11.0 |
| 4.2 | 4.05 | 4.07 | 3.97 | -0.01 | -0.02 | 0.00 | 0.16 | 0.15 | 0.34 | 0.02 | -0.09 | 0.01 | 2.008 | 0.054 | 2.30 | 11.3 |
| 4.3 | 4.22 | 4.34 | 4.18 | -0.08 | 0.05 | -0.05 | 0.28 | 0.40 | 0.40 | -0.10 | 0.07 | -0.07 | 2.062 | 0.087 | 3.77 | 12.1 |
| 4.4 | 4.38 | 4.26 | 4.13 | 0.10 | -0.10 | 0.00 | 0.23 | 0.42 | 0.37 | -0.02 | 0.05 | 0.04 | 2.065 | 0.083 | 3.68 | 12.1 |
| 4.5 | 4.25 | 4.18 | 4.13 | -0.10 | -0.09 | -0.08 | 0.63 | 0.68 | 0.42 | 0.15 | -0.05 | 0.07 | 2.051 | 0.140 | 6.40 | 12.1 |
| 4.6 | 4.49 | 4.58 | 4.39 | -0.08 | -0.11 | 0.01 | 0.70 | 0.82 | 0.68 | -0.11 | -0.09 | -0.08 | 2.125 | 0.173 | 8.07 | 13.2 |
| 4.7 | 4.44 | 4.05 | 4.47 | -0.01 | -0.10 | 0.08 | 0.53 | 0.65 | 0.48 | -0.06 | -0.13 | -0.01 | 2.083 | 0.133 | 6.36 | 12.5 |
| 4.8 | 4.66 | 4.38 | 4.47 | 0.02 | -0.03 | 0.01 | 0.72 | 0.49 | 0.81 | -0.08 | -0.10 | 0.02 | 2.129 | 0.158 | 7.69 | 13.2 |
| 4.9 | 5.01 | 4.69 | 4.73 | 0.09 | -0.15 | 0.09 | 1.12 | 1.08 | 0.85 | -0.12 | -0.17 | -0.18 | 2.205 | 0.230 | 11.42 | 14.6 |
| 5.0 | 5.03 | 4.66 | 4.93 | -0.11 | -0.22 | 0.18 | 1.62 | 1.10 | 1.09 | -0.32 | -0.30 | 0.13 | 2.226 | 0.285 | 14.46 | 15.1 |
| 5.1 | 4.49 | 4.76 | 4.50 | 0.06 | 0.08 | -0.08 | 1.96 | 1.26 | 1.49 | -0.06 | -0.19 | 0.19 | 2.171 | 0.361 | 18.68 | 14.8 |
| 5.2 | 5.10 | 4.98 | 4.90 | 0.03 | 0.15 | -0.16 | 2.41 | 2.02 | 1.56 | -0.62 | -0.32 | 0.16 | 2.276 | 0.438 | 23.10 | 16.8 |
| 5.3 | 4.51 | 4.45 | 4.96 | 0.39 | 0.14 | -0.27 | 2.52 | 1.63 | 1.96 | 0.21 | -0.14 | 0.00 | 2.203 | 0.463 | 24.86 | 15.9 |
| 5.4 | 4.02 | 4.66 | 4.33 | -0.18 | 0.31 | -0.02 | 2.55 | 2.30 | 2.38 | 0.03 | -0.13 | -0.37 | 2.157 | 0.558 | 30.56 | 16.1 |
| 5.5 | 3.80 | 4.69 | 3.77 | -0.03 | 0.14 | -0.15 | 2.02 | 1.98 | 2.25 | -0.08 | -0.24 | -0.10 | 2.082 | 0.500 | 27.89 | 14.7 |
| 5.6 | 4.10 | 3.80 | 4.18 | 0.39 | 0.34 | 0.14 | 2.10 | 2.12 | 2.40 | 0.11 | 0.08 | -0.24 | 2.075 | 0.531 | 30.14 | 14.8 |
| 5.7 | 3.83 | 4.29 | 4.17 | 0.13 | 0.21 | 0.00 | 2.17 | 2.19 | 2.11 | 0.09 | 0.06 | -0.16 | 2.089 | 0.517 | 29.85 | 14.8 |
| 5.8 | 3.79 | 4.19 | 4.02 | 0.20 | -0.23 | 0.01 | 3.10 | 2.69 | 3.18 | 0.15 | -0.04 | -0.09 | 2.121 | 0.705 | 41.44 | 17.2 |
| 5.9 | 3.82 | 4.10 | 3.57 | 0.08 | 0.10 | 0.13 | 2.62 | 2.88 | 3.19 | -0.11 | 0.13 | 0.02 | 2.078 | 0.696 | 41.62 | 16.6 |
| 6.0 | 3.37 | 3.49 | 3.01 | 0.29 | 0.11 | 0.17 | 2.96 | 3.22 | 3.49 | 0.10 | -0.22 | -0.08 | 1.987 | 0.811 | 49.30 | 17.1 |
| 6.1 | 2.94 | 2.85 | 2.53 | 0.08 | -0.19 | 0.07 | 2.92 | 2.98 | 2.53 | 0.56 | 0.14 | 0.03 | 1.833 | 0.766 | 47.38 | 14.9 |
| 6.2 | 2.92 | 2.91 | 2.90 | -0.39 | 0.19 | 0.26 | 2.76 | 2.73 | 2.81 | -0.05 | -0.13 | -0.04 | 1.861 | 0.744 | 46.77 | 14.9 |
| 6.3 | 2.67 | 2.91 | 2.83 | 0.07 | 0.17 | 0.12 | 2.53 | 2.72 | 2.32 | 0.08 | 0.02 | 0.18 | 1.814 | 0.695 | 44.40 | 13.6 |
| 6.4 | 2.62 | 2.58 | 2.71 | -0.07 | 0.05 | 0.11 | 2.53 | 2.75 | 2.52 | 0.09 | 0.04 | 0.07 | 1.780 | 0.730 | 47.36 | 13.8 |
| 6.5 | 2.51 | 2.73 | 2.60 | -0.29 | 0.27 | -0.16 | 2.18 | 2.31 | 2.03 | -0.06 | 0.13 | 0.02 | 1.734 | 0.627 | 41.33 | 11.9 |
| 6.6 | 2.70 | 2.37 | 2.66 | -0.06 | 0.07 | 0.07 | 1.97 | 2.09 | 2.33 | -0.09 | 0.20 | 0.05 | 1.720 | 0.619 | 41.42 | 11.6 |
| 6.7 | 2.99 | 3.06 | 2.88 | -0.05 | -0.03 | 0.00 | 2.52 | 2.41 | 2.40 | -0.09 | 0.17 | -0.11 | 1.847 | 0.662 | 44.92 | 13.5 |
| 6.8 | 2.80 | 2.81 | 2.75 | 0.08 | 0.02 | 0.11 | 2.17 | 2.39 | 2.19 | -0.11 | 0.01 | -0.01 | 1.785 | 0.631 | 43.48 | 12.4 |
| 6.9 | 2.83 | 2.93 | 2.59 | -0.07 | 0.03 | 0.10 | 2.22 | 2.18 | 2.42 | -0.13 | 0.13 | 0.11 | 1.786 | 0.636 | 44.49 | 12.5 |
| 7.0 | 2.65 | 2.61 | 2.41 | 0.20 | -0.01 | 0.09 | 1.96 | 2.47 | 2.47 | -0.31 | 0.15 | 0.16 | 1.731 | 0.665 | 47.15 | 12.5 |
| 7.1 | 2.81 | 2.86 | 2.57 | 0.08 | -0.12 | 0.02 | 2.25 | 2.45 | 1.96 | 0.06 | 0.25 | 0.13 | 1.772 | 0.626 | 45.06 | 12.2 |
| 7.2 | 2.86 | 2.66 | 2.64 | 0.13 | 0.05 | -0.01 | 2.26 | 2.48 | 1.99 | 0.04 | 0.01 | 0.14 | 1.766 | 0.634 | 46.30 | 12.3 |
| 7.3 | 2.53 | 2.77 | 2.83 | 0.06 | 0.13 | -0.10 | 2.58 | 2.54 | 2.19 | 0.06 | 0.20 | 0.25 | 1.783 | 0.683 | 50.57 | 13.2 |
| 7.4 | 2.74 | 2.33 | 2.59 | 0.10 | -0.17 | -0.20 | 2.53 | 2.49 | 2.55 | 0.04 | 0.34 | 0.19 | 1.752 | 0.720 | 54.00 | 13.5 |
| 7.5 | 2.61 | 2.39 | 2.29 | 0.08 | -0.18 | -0.30 | 2.63 | 2.45 | 2.05 | 0.06 | 0.03 | 0.09 | 1.708 | 0.696 | 52.89 | 12.6 |
| 7.6 | 2.30 | 2.40 | 2.58 | 0.04 | 0.06 | 0.13 | 2.35 | 2.29 | 1.86 | 0.05 | 0.04 | -0.06 | 1.685 | 0.641 | 49.41 | 11.6 |
| 7.7 | 2.09 | 2.00 | 2.46 | -0.06 | -0.14 | -0.29 | 2.94 | 2.26 | 2.05 | 0.24 | 0.09 | 0.13 | 1.650 | 0.732 | 57.15 | 12.9 |
| 7.8 | 2.31 | 2.60 | 3.41 | -0.02 | -0.14 | -0.39 | 2.28 | 2.08 | 2.21 | -0.03 | 0.03 | 0.05 | 1.777 | 0.617 | 48.78 | 12.4 |
| 7.9 | 2.67 | 2.87 | 2.53 | -0.06 | 0.29 | -0.14 | 2.47 | 2.36 | 2.83 | -0.15 | 0.16 | -0.13 | 1.788 | 0.714 | 57.18 | 13.7 |
| 8.0 | 1.98 | 1.57 | 1.88 | 0.12 | -0.18 | 0.15 | 2.89 | 2.81 | 2.72 | 0.06 | 0.20 | 0.00 | 1.605 | 0.873 | 70.82 | 15.1 |
| 8.1 | 1.69 | 1.99 | 2.08 | 0.03 | -0.54 | -0.13 | 3.05 | 2.41 | 3.03 | 0.24 | 0.10 | 0.20 | 1.634 | 0.866 | 71.06 | 15.2 |
| 8.2 | 1.80 | 1.79 | 1.86 | 0.10 | 0.06 | 0.30 | 2.63 | 3.00 | 2.55 | 0.25 | 0.02 | -0.14 | 1.596 | 0.853 | 70.93 | 14.5 |
| 8.3 | 1.98 | 1.58 | 1.94 | -0.13 | -0.24 | -0.01 | 3.13 | 2.56 | 3.14 | 0.27 | 0.05 | -0.11 | 1.629 | 0.904 | 76.03 | 15.7 |
| 8.4 | 1.20 | 1.81 | 2.02 | -0.06 | -0.03 | 0.54 | 2.88 | 2.77 | 2.91 | 0.30 | -0.13 | 0.10 | 1.579 | 0.904 | 76.99 | 15.8 |
| 8.5 | 1.57 | 1.42 | 0.99 | -0.22 | -0.02 | 0.09 | 2.27 | 2.60 | 2.92 | 0.15 | -0.21 | 0.45 | 1.456 | 0.892 | 76.83 | 14.7 |
| 8.6 | 1.39 | 1.17 | 1.05 | 0.05 | -0.18 | -0.34 | 2.26 | 2.35 | 2.06 | 0.17 | -0.05 | 0.22 | 1.366 | 0.814 | 70.97 | 12.9 |
| 8.7 | 1.58 | 1.26 | 1.22 | 0.03 | 0.00 | -0.23 | 2.56 | 2.37 | 2.14 | 0.26 | -0.12 | -0.25 | 1.427 | 0.826 | 72.85 | 13.2 |
| 8.8 | 1.27 | 1.59 | 1.27 | -0.04 | -0.02 | -0.06 | 2.56 | 2.46 | 2.56 | 0.36 | -0.18 | 0.04 | 1.459 | 0.866 | 77.25 | 14.1 |
| 8.9 | 1.25 | 1.25 | 1.40 | -0.28 | -0.12 | -0.17 | 2.03 | 2.22 | 1.89 | 0.15 | -0.06 | -0.01 | 1.365 | 0.750 | 67.68 | 11.5 |
| 9.0 | 1.25 | 1.04 | 1.23 | -0.16 | -0.10 | -0.08 | 2.33 | 2.40 | 2.23 | -0.02 | -0.16 | -0.13 | 1.373 | 0.844 | 77.00 | 13.5 |
| 9.1 | 1.20 | 1.36 | 1.32 | -0.07 | 0.07 | -0.04 | 2.10 | 1.93 | 1.96 | -0.04 | 0.00 | -0.10 | 1.355 | 0.737 | 67.96 | 11.0 |
| 9.2 | 1.22 | 1.28 | 1.61 | -0.03 | 0.05 | 0.02 | 2.01 | 2.22 | 2.34 | 0.02 | -0.03 | -0.19 | 1.405 | 0.779 | 72.63 | 12.1 |
| 9.3 | 1.31 | 1.07 | 1.28 | -0.17 | -0.12 | 0.06 | 2.02 | 2.17 | 2.15 | 0.12 | -0.15 | 0.06 | 1.352 | 0.782 | 73.67 | 12.0 |
| 9.4 | 1.06 | 1.19 | 1.08 | -0.14 | 0.11 | 0.04 | 1.74 | 1.73 | 1.99 | 0.12 | -0.02 | -0.04 | 1.272 | 0.715 | 68.17 | 10.4 |
| 9.5 | 1.19 | 1.13 | 1.29 | -0.10 | -0.01 | 0.08 | 1.81 | 1.80 | 1.94 | -0.03 | -0.24 | 0.10 | 1.306 | 0.709 | 68.27 | 10.2 |
| 9.6 | 1.29 | 1.16 | 1.26 | -0.15 | 0.17 | -0.01 | 1.85 | 1.73 | 2.08 | -0.01 | -0.08 | 0.03 | 1.321 | 0.714 | 69.50 | 10.5 |
| 9.7 | 1.34 | 1.38 | 1.09 | 0.04 | 0.13 | -0.06 | 1.57 | 1.63 | 1.91 | -0.02 | -0.02 | 0.08 | 1.303 | 0.654 | 64.29 | 9.2 |
| 9.8 | 1.08 | 1.08 | 0.95 | 0.00 | 0.08 | -0.08 | 1.61 | 1.57 | 1.58 | 0.09 | 0.03 | 0.02 | 1.211 | 0.655 | 65.03 | 8.9 |
| 9.9 | 1.13 | 1.31 | 1.02 | -0.10 | -0.02 | 0.04 | 1.68 | 1.53 | 1.79 | -0.02 | 0.05 | -0.12 | 1.261 | 0.661 | 66.30 | 9.2 |
| 10.0 | 1.31 | 1.42 | 1.14 | -0.02 | 0.10 | 0.02 | 1.49 | 1.55 | 1.44 | -0.01 | -0.18 | 0.02 | 1.278 | 0.584 | 59.21 | 7.6 |
| 10.1 | 1.21 | 1.13 | 1.23 | -0.03 | 0.00 | -0.02 | 1.40 | 1.68 | 1.48 | 0.08 | 0.03 | 0.03 | 1.250 | 0.608 | 62.28 | 8.0 |
| 10.2 | 1.27 | 1.22 | 1.14 | -0.03 | 0.01 | 0.01 | 1.62 | 1.66 | 1.53 | 0.08 | 0.05 | 0.13 | 1.269 | 0.631 | 65.26 | 8.5 |
| 10.3 | 1.32 | 1.34 | 1.17 | -0.04 | 0.00 | -0.01 | 1.46 | 1.62 | 1.50 | -0.02 | -0.04 | 0.06 | 1.278 | 0.597 | 62.33 | 7.8 |
| 10.4 | 1.34 | 1.34 | 1.20 | -0.10 | -0.02 | -0.04 | 1.64 | 1.64 | 1.40 | 0.11 | -0.06 | -0.09 | 1.289 | 0.605 | 63.76 | 8.0 |
| 10.5 | 1.21 | 1.18 | 1.24 | -0.07 | 0.05 | 0.01 | 1.53 | 1.53 | 1.25 | -0.01 | -0.02 | 0.01 | 1.242 | 0.579 | 61.59 | 7.4 |
| 10.6 | 1.04 | 1.25 | 1.28 | -0.04 | 0.05 | -0.01 | 1.48 | 1.44 | 1.24 | -0.02 | -0.07 | 0.01 | 1.228 | 0.565 | 60.68 | 7.1 |
| 10.7 | 1.23 | 1.23 | 1.33 | -0.06 | 0.04 | -0.03 | 1.15 | 1.34 | 1.31 | 0.03 | -0.03 | 0.01 | 1.236 | 0.513 | 55.65 | 6.1 |
| 10.8 | 1.42 | 1.36 | 1.49 | -0.06 | 0.06 | 0.01 | 1.30 | 1.26 | 1.20 | 0.06 | 0.00 | -0.02 | 1.289 | 0.488 | 53.40 | 5.9 |
| 10.9 | 1.36 | 1.35 | 1.43 | -0.11 | 0.08 | -0.02 | 1.13 | 1.27 | 1.20 | -0.05 | 0.01 | 0.01 | 1.266 | 0.474 | 52.36 | 5.5 |
| 11.0 | 1.40 | 1.41 | 1.46 | -0.10 | -0.02 | 0.02 | 1.34 | 1.28 | 1.24 | -0.03 | -0.03 | -0.04 | 1.292 | 0.498 | 55.54 | 6.1 |
| 11.1 | 1.39 | 1.40 | 1.36 | -0.05 | 0.10 | 0.10 | 1.20 | 1.20 | 1.20 | -0.06 | 0.01 | -0.02 | 1.268 | 0.472 | 53.14 | 5.5 |
| 11.2 | 1.47 | 1.37 | 1.51 | -0.07 | -0.02 | -0.01 | 1.03 | 1.07 | 0.95 | 0.04 | -0.05 | 0.07 | 1.270 | 0.401 | 45.50 | 4.4 |
| 11.3 | 1.65 | 1.56 | 1.62 | -0.05 | 0.05 | -0.06 | 0.92 | 0.99 | 1.01 | -0.02 | -0.02 | 0.02 | 1.322 | 0.370 | 42.32 | 4.4 |
| 11.4 | 1.48 | 1.61 | 1.68 | -0.06 | 0.02 | 0.07 | 0.98 | 0.97 | 0.86 | 0.02 | -0.06 | 0.01 | 1.310 | 0.357 | 41.23 | 4.1 |
| 11.5 | 1.78 | 1.74 | 1.84 | -0.06 | 0.10 | 0.00 | 0.91 | 1.09 | 0.87 | 0.00 | 0.03 | 0.04 | 1.381 | 0.347 | 40.49 | 4.6 |
| 11.6 | 1.89 | 1.70 | 1.92 | -0.07 | 0.03 | -0.02 | 1.03 | 1.01 | 0.93 | 0.07 | -0.01 | -0.01 | 1.400 | 0.353 | 41.45 | 4.9 |
| 11.7 | 1.85 | 1.85 | 2.08 | -0.07 | 0.04 | 0.00 | 1.02 | 0.84 | 0.96 | 0.08 | -0.06 | 0.00 | 1.427 | 0.329 | 38.99 | 4.9 |
| 11.8 | 1.90 | 2.08 | 2.37 | -0.19 | 0.09 | -0.05 | 1.10 | 1.01 | 1.09 | 0.04 | 0.06 | -0.05 | 1.497 | 0.356 | 42.55 | 5.9 |
| 11.9 | 1.95 | 1.99 | 2.04 | -0.17 | 0.00 | -0.02 | 0.95 | 1.07 | 1.30 | -0.05 | 0.05 | -0.03 | 1.461 | 0.379 | 45.76 | 5.8 |
| 12.0 | 2.10 | 2.10 | 2.00 | -0.17 | 0.03 | -0.02 | 1.08 | 1.08 | 1.08 | -0.10 | 0.04 | -0.03 | 1.482 | 0.364 | 44.24 | 5.8 |
| 12.1 | 2.12 | 2.23 | 2.25 | -0.01 | -0.03 | 0.00 | 1.02 | 1.20 | 1.09 | -0.06 | 0.06 | -0.14 | 1.526 | 0.361 | 44.33 | 6.3 |
| 12.2 | 2.35 | 2.30 | 2.45 | -0.12 | 0.01 | 0.02 | 1.05 | 1.21 | 1.17 | 0.03 | 0.01 | 0.01 | 1.580 | 0.362 | 44.80 | 6.9 |
| 12.3 | 2.47 | 2.42 | 2.47 | -0.21 | -0.04 | 0.05 | 1.13 | 1.17 | 1.15 | -0.03 | 0.06 | 0.06 | 1.606 | 0.358 | 44.68 | 7.2 |
| 12.4 | 2.55 | 2.56 | 2.61 | -0.28 | 0.04 | -0.06 | 1.22 | 1.24 | 1.21 | -0.06 | -0.10 | 0.09 | 1.647 | 0.372 | 46.75 | 7.8 |
| 12.5 | 2.54 | 2.62 | 2.79 | -0.17 | 0.09 | -0.10 | 1.48 | 1.38 | 1.51 | -0.16 | -0.09 | -0.17 | 1.684 | 0.433 | 54.80 | 8.9 |
| 12.6 | 2.68 | 2.78 | 2.76 | -0.20 | 0.11 | 0.11 | 1.55 | 1.63 | 1.54 | -0.16 | -0.08 | -0.07 | 1.718 | 0.458 | 58.49 | 9.6 |
| 13.0 | 2.52 | 2.54 | 2.65 | -0.01 | 0.09 | 0.06 | 1.88 | 1.92 | 1.91 | -0.17 | 0.10 | -0.05 | 1.698 | 0.561 | 73.87 | 10.6 |
| 13.5 | 2.27 | 2.25 | 2.58 | 0.04 | 0.12 | 0.07 | 2.43 | 2.55 | 2.64 | -0.12 | -0.09 | 0.08 | 1.708 | 0.744 | 101.79 | 13.4 |
| 14.0 | 1.90 | 1.75 | 1.85 | -0.04 | 0.03 | 0.14 | 2.99 | 2.78 | 3.33 | -0.09 | 0.11 | 0.13 | 1.640 | 0.924 | 131.17 | 16.1 |
| 14.5 | 1.04 | 1.12 | 0.92 | 0.06 | -0.01 | -0.12 | 3.06 | 2.99 | 3.41 | -0.14 | -0.01 | 0.15 | 1.474 | 1.070 | 157.28 | 18.8 |
| 15.0 | 0.35 | 0.47 | 0.11 | -0.03 | -0.05 | -0.05 | 2.63 | 2.91 | 2.91 | -0.22 | 0.06 | 0.09 | 1.253 | 1.124 | 170.85 | 20.9 |
| 15.5 | 0.24 | 0.28 | 0.10 | 0.02 | -0.14 | 0.00 | 2.64 | 2.65 | 2.48 | 0.07 | -0.09 | 0.11 | 1.185 | 1.094 | 171.79 | 20.7 |
| 16.0 | -0.01 | -0.02 | 0.01 | 0.07 | -0.06 | -0.02 | 2.17 | 2.16 | 2.03 | 0.00 | -0.06 | -0.05 | 1.028 | 1.030 | 167.06 | 20.5 |
| 16.5 | 0.04 | 0.17 | 0.03 | 0.05 | -0.06 | -0.07 | 1.90 | 1.83 | 1.89 | 0.12 | -0.03 | -0.06 | 0.990 | 0.948 | 158.52 | 18.6 |
| 17.0 | 0.02 | 0.10 | 0.06 | 0.01 | -0.04 | -0.06 | 1.79 | 1.64 | 1.87 | 0.06 | -0.04 | 0.01 | 0.956 | 0.924 | 159.22 | 18.3 |
| 17.5 | -0.06 | 0.04 | -0.01 | -0.03 | 0.09 | -0.04 | 1.63 | 1.74 | 1.80 | 0.03 | -0.01 | 0.08 | 0.924 | 0.931 | 165.09 | 19.1 |
| 18.0 | -0.22 | -0.09 | -0.28 | -0.07 | 0.03 | -0.03 | 1.64 | 1.58 | 1.49 | 0.08 | 0.07 | -0.02 | 0.832 | 0.942 | 171.87 | 21.7 |
| 18.5 | -0.24 | -0.25 | -0.35 | -0.04 | 0.03 | 0.08 | 1.53 | 1.71 | 1.44 | -0.03 | 0.01 | 0.06 | 0.808 | 0.965 | 180.97 | 23.2 |

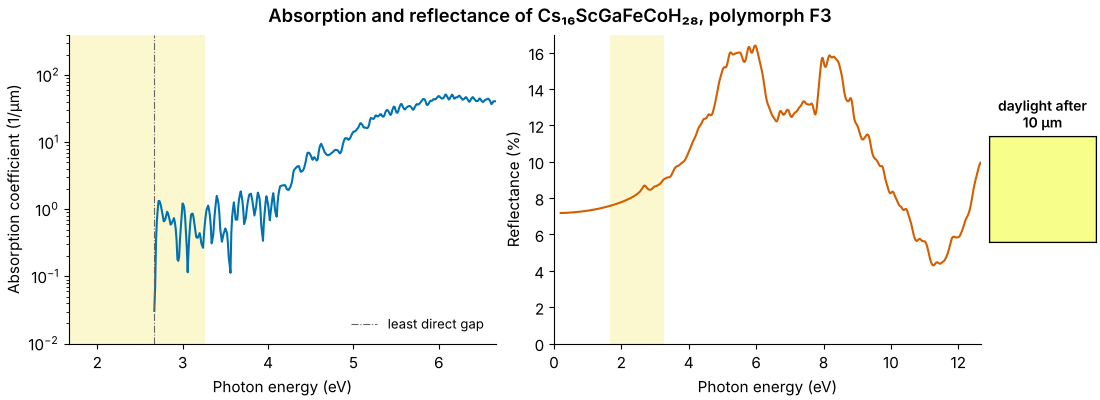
Ordering F3-1 (P1). The absorption coefficient of the mean permittivity (left), and the reflectance face on as a mean over polarisations, smoothed by 0.05 eV (middle), moved up by 1.28 eV to HSE06's gap. Yellow marks the visible range. The square is the colour of daylight after 10 µm of the crystal, with no loss to reflection.

Daylight that has passed 10 µm of the crystal has the CIELAB coordinates L* 100, a* -23, b* 57, which is yellow-green. With no shift it has L* 31, a* -12, b* 44, which is dark yellow. Daylight and the eye are the CIE's standards, D65 and the observer of 1931.

These are the most prominent peaks of the mean ε₂ between bands below 13 eV, after smoothing by 0.1 eV. The shares are those of the transitions within 0.25 eV of each, by the shells on which they start and end.

| Energy (eV) | ε₂ | Largest shares |
| --- | --- | --- |
| 6.02 | 2.92 | H s → Cs d 21% |
| 8.18 | 2.94 | H s → Cs d 29% |

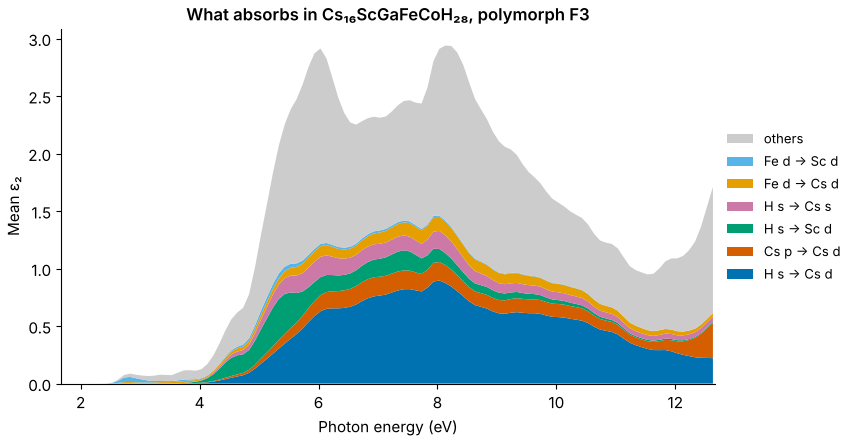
Ordering F3-1 (P1). The mean ε₂, moved up by 1.28 eV to HSE06's gap, smoothed by 0.1 eV and split by the shells on which its transitions start and end. The shares are those at the coarser mesh's points, by the states' weights in the atoms' spheres.

#### Energy loss and films

A fast electron loses energy in proportion to −Im(1/ε), which peaks at a plasmon, where ε₁ passes through zero. A peak at which ε₁ stays far from zero comes from transitions between bands, and the main plasmon can lie above the range shown. Local fields, which are left out, move such peaks, and transitions above 30 eV count here only by their static part. The curve is highest near the end of its range, and isn't reliable there, since local fields can damp such a rise strongly and the calculated bands are running out.

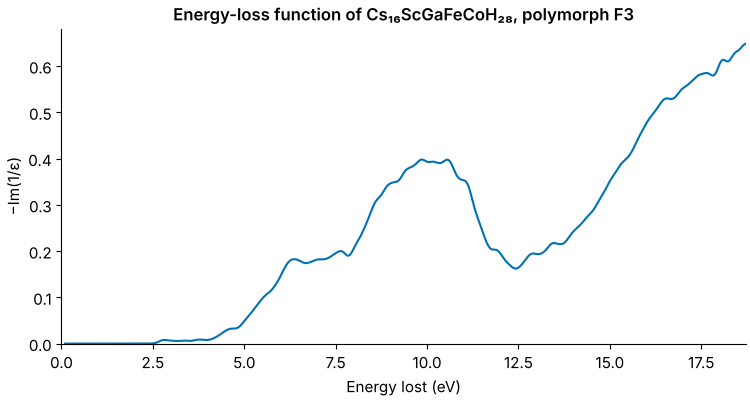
Ordering F3-1 (P1). The loss function of the mean permittivity, as fast electrons would see it at small angles, moved up by 1.28 eV to HSE06's gap, smoothed by 0.1 eV.

| Peak (eV) | −Im(1/ε) | ε₁ there | ε₂ there |
| --- | --- | --- | --- |
| 9.86 | 0.40 | 1.22 | 1.63 |

A free-standing film of thickness d passes the share |(1 − r²) e^(iδ) / (1 − r² e^(2iδ))|² of the light, with r = (√ε − 1)/(√ε + 1) and δ = 2π √ε d/λ. The table gives it in %, for the mean permittivity.

| Wavelength (nm) | 50 nm | 200 nm | 1000 nm |
| --- | --- | --- | --- |
| 193 | 10.7 | 0.0 | 0.0 |
| 248 | 41.0 | 4.1 | 0.0 |
| 355 | 67.7 | 84.5 | 45.7 |
| 405 | 70.7 | 86.6 | 85.8 |
| 486 | 74.8 | 71.6 | 71.9 |
| 589 | 80.4 | 88.0 | 99.4 |
| 656 | 83.1 | 97.9 | 75.7 |
| 1064 | 92.3 | 78.9 | 83.1 |
| 1550 | 96.1 | 75.3 | 86.2 |
| 2500 | 98.5 | 83.6 | 77.3 |

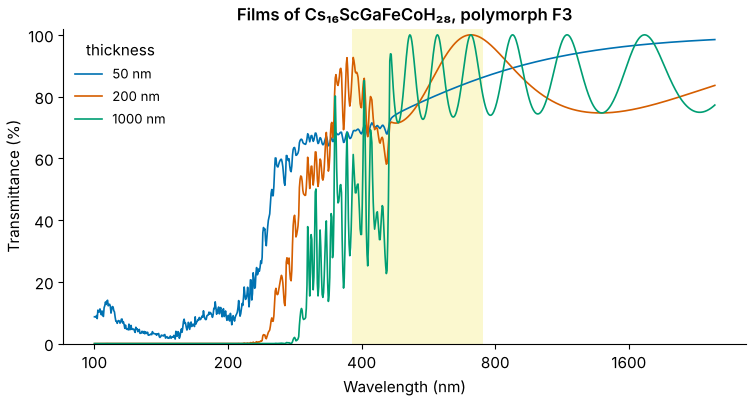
Ordering F3-1 (P1). The transmittance of free-standing films of fine grains, with their interference fringes, moved up by 1.28 eV to HSE06's gap. Yellow marks the visible range.

#### Refractive index

Under the gap the principal indices are the roots of the tensor's eigenvalues, and the birefringence is the greatest less the least. The lattice's part, which lowers the index in the infrared, is left out.

| Wavelength (nm) | Least | Middle | Greatest | Mean | Birefringence |
| --- | --- | --- | --- | --- | --- |
| 486 | 1.797 | 1.808 | 1.831 | 1.812 | 0.034 |
| 589 | 1.770 | 1.778 | 1.789 | 1.779 | 0.019 |
| 656 | 1.760 | 1.768 | 1.777 | 1.768 | 0.017 |
| 1064 | 1.738 | 1.745 | 1.751 | 1.745 | 0.014 |
| 1550 | 1.731 | 1.738 | 1.744 | 1.738 | 0.013 |
| 2500 | 1.727 | 1.734 | 1.740 | 1.734 | 0.013 |
| 5000 | 1.726 | 1.732 | 1.738 | 1.732 | 0.013 |

The Abbe number is (n₅₈₉ − 1)/(n₄₈₆ − n₆₅₆) = 0.7788/0.04394 = 18. Infrared phonons and excitons, which are missing, would both lower it.

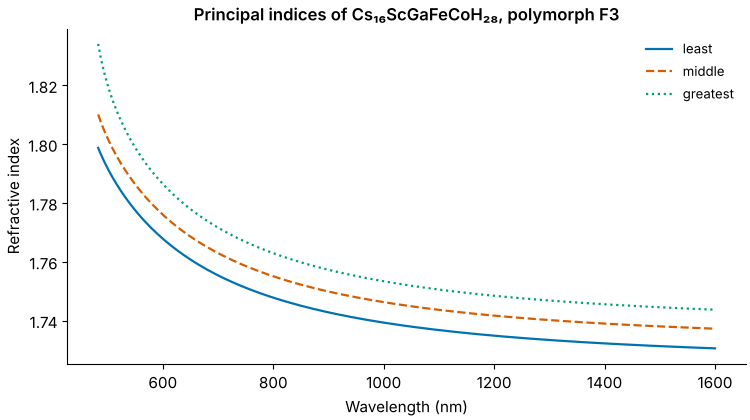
Ordering F3-1 (P1). The three principal refractive indices where the crystal doesn't absorb by direct transitions, moved up by 1.28 eV to HSE06's gap. The lattice's part is left out.

Up to 2.00 eV the mean permittivity fits Sellmeier's form n² = 2.0853 + 0.9130 λ²/(λ² − 0.05316), with λ in µm, and misses by 6.6e-05 as a root mean square. From it come the group index, n − λ dn/dλ, and the dispersion of the group velocity, λ³/(2πc²) d²n/dλ². The lattice's part, which turns the dispersion negative in the infrared, is left out.

| Wavelength (nm) | Index | Group index | Dispersion (fs²/mm) |
| --- | --- | --- | --- |
| 656 | 1.768 | 1.851 | 339 |
| 1064 | 1.745 | 1.772 | 162 |
| 1550 | 1.738 | 1.750 | 103 |
| 2500 | 1.734 | 1.738 | 61 |

#### As a solar absorber

A film of thickness d with a mirror behind it absorbs the share 1 − exp(−2αd) of each energy in the standard spectrum AM1.5G (ASTM G173, 1000 W/m²), which gives its short-circuit current J. Its dark current is taken as the emission of a perfect absorber with its gap of 2.6676 eV, without spin–orbit coupling, at 300 K: J₀ = 2πq (kT)³ (x² + 2x + 2) exp(−x)/(h³c²) = 4.56e-39 mA/cm², with q the electron's charge and x the gap over kT. So a weak edge lowers the current, and isn't allowed to raise the open-circuit voltage, V = kT ln(J/J₀ + 1)/q. The efficiency is the greatest power on the diode's curve, J × V × the fill factor, over the sunlight's. All the sunlight above the gap would give 4.3 mA/cm² and 9.4%, which is Shockley and Queisser's limit. Defects, reflection and transport are left out.

| Thickness (nm) | J (mA/cm²) | Share of the light above the gap (%) | V (V) | Fill factor | Efficiency (%) |
| --- | --- | --- | --- | --- | --- |
| 50 | 0.29 | 7 | 2.251 | 0.938 | 0.6 |
| 100 | 0.56 | 13 | 2.267 | 0.938 | 1.2 |
| 200 | 1.04 | 24 | 2.283 | 0.939 | 2.2 |
| 500 | 2.06 | 48 | 2.301 | 0.939 | 4.5 |
| 1000 | 2.99 | 69 | 2.311 | 0.939 | 6.5 |
| 2000 | 3.72 | 86 | 2.316 | 0.939 | 8.1 |
| 5000 | 4.16 | 96 | 2.319 | 0.939 | 9.1 |

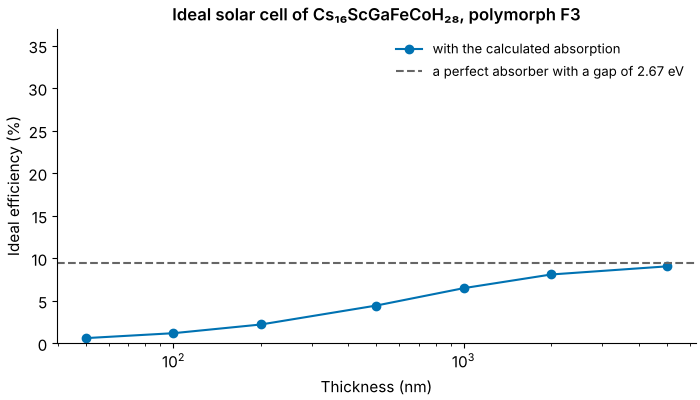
Ordering F3-1 (P1). An ideal solar cell's efficiency against the film's thickness, with two passes of the light and a perfect absorber's dark current.

#### Error bars

Each value was found again from the coarser mesh's spectrum, and with the gap raised by its own error bar. Its error bar is the root of the sum of the two changes' squares. That covers the sampling of the Brillouin zone alone, and not along a₃, where both meshes have the same count. The last column has each value with r²SCAN+rVV10+U's own gap, and so shows how much it hangs on the functional. Neither covers excitons, local fields or the lattice's motion.

|  | Finer mesh | Coarser mesh | Gap raised by its error bar | ± | Shifted by 1.68 eV | With no shift |
| --- | --- | --- | --- | --- | --- | --- |
| Mean electronic permittivity after the shift | 2.998 | 2.994 | 2.989 | 0.010 | 2.912 | 3.361 |
| Least principal permittivity | 2.976 | 2.973 | 2.967 | 0.009 | 2.892 | 3.328 |
| Greatest principal permittivity | 3.020 | 3.016 | 3.011 | 0.010 | 2.932 | 3.394 |
| Mean index at 589 nm | 1.7788 | 1.7776 | 1.7752 | 0.0039 | 1.7450 | – |
| Birefringence at 589 nm without local fields | 0.0191 | 0.0188 | 0.0186 | 0.0006 | 0.0155 | – |
| Abbe number | 17.7 | 17.9 | 18.7 | 1.0 | 24.5 | – |
| Energy at which absorption first reaches 1 per µm (eV) | 2.708 | 2.803 | 2.746 | 0.103 | 3.098 | 2.119 |
| Absorption 0.5 eV above the least direct gap (1/µm) | 0.38 | 0.47 | 0.38 | 0.09 | 0.41 | 0.21 |
| Absorption 1 eV above the least direct gap (1/µm) | 1.58 | 1.28 | 1.61 | 0.31 | 1.78 | 1.03 |
| Ideal solar efficiency of a 500 nm film (%) | 4.45 | 4.44 | 4.10 | 0.36 | 1.92 | 12.52 |
| Ideal solar efficiency of a 2 µm film (%) | 8.10 | 8.27 | 7.45 | 0.67 | 3.40 | 25.36 |
| Solar limit of a perfect absorber with the same gap (%) | 9.42 | 9.42 | 8.70 | 0.72 | 3.90 | 33.55 |
| Reflectance at 589 nm (%) | 7.86 | 7.84 | 7.80 | 0.06 | 7.37 | 10.05 |

The error bar of HSE06's gaps is the 0.0393 eV between its two meshes, and covers the mesh alone.

### Ordering F3-2 (P1)

#### Set-up

The cell has 48 atoms, and these vectors in Å, which fix the axes x, y and z and all fractional coordinates: a₁ = (10.2626, -0.0038, -0.0177); a₂ = (3.4317, 9.7353, -0.0060); a₃ = (1.8449, 4.7736, 10.5018). The ground state is that of r²SCAN+rVV10 in VASP, at 600 eV on a 2×2×2 mesh, with 229 valence electrons. A Hubbard U − J of 1.5 eV on the d shell of Fe is added, as calculated in VASP for this composition, chosen within the range tried to match HSE06's moment, and the structure is kept as it was relaxed, without a U and with the relaxation's own spins. The spins are parallel, as in the relaxation, which need not be the lowest order.

```
       N       E                     dE             d eps       ncg     rms          rms(c)
DAV:   1     0.251923820658E+04    0.25192E+04   -0.94255E+04  7515   0.154E+03
DAV:   2    -0.182101567559E+03   -0.27013E+04   -0.25497E+04  9735   0.610E+02
DAV:   3    -0.639176159348E+03   -0.45707E+03   -0.45208E+03 10260   0.239E+02
DAV:   4    -0.667365171196E+03   -0.28189E+02   -0.28051E+02  9195   0.620E+01
DAV:   5    -0.668990327025E+03   -0.16252E+01   -0.16195E+01  9195   0.194E+01
DAV:   6    -0.669131291141E+03   -0.14096E+00   -0.14059E+00  7935   0.514E+00    0.461E+01
DAV:   7    -0.596585756749E+03    0.72546E+02   -0.11740E+02  9240   0.108E+02    0.284E+01
DAV:   8    -0.590036467128E+03    0.65493E+01   -0.17621E+01  9930   0.595E+01    0.232E+01
DAV:   9    -0.581730028155E+03    0.83064E+01   -0.40949E+01  8730   0.243E+01    0.270E+01
DAV:  10    -0.581211670236E+03    0.51836E+00   -0.20947E+01  9120   0.132E+01    0.136E+01
DAV:  11    -0.581341578649E+03   -0.12991E+00   -0.21891E+00  9690   0.115E+01    0.980E+00
DAV:  12    -0.581585768463E+03   -0.24419E+00   -0.72667E-01  8970   0.751E+00    0.697E+00
DAV:  13    -0.581378062308E+03    0.20771E+00   -0.69673E-01  9000   0.622E+00    0.215E+00
DAV:  14    -0.581393506591E+03   -0.15444E-01   -0.12065E-01  9255   0.186E+00    0.156E+00
DAV:  15    -0.581388559976E+03    0.49466E-02   -0.36231E-02  9315   0.142E+00    0.748E-01
DAV:  16    -0.581389215322E+03   -0.65535E-03   -0.14796E-02  9885   0.769E-01    0.716E-01
DAV:  17    -0.581387666912E+03    0.15484E-02   -0.47310E-03  8355   0.362E-01    0.435E-01
DAV:  18    -0.581386915297E+03    0.75162E-03   -0.54941E-03  8910   0.499E-01    0.197E-01
DAV:  19    -0.581387228227E+03   -0.31293E-03   -0.20567E-03  9000   0.214E-01    0.131E-01
DAV:  20    -0.581387477376E+03   -0.24915E-03   -0.76999E-04  9750   0.189E-01    0.888E-02
DAV:  21    -0.581387657667E+03   -0.18029E-03   -0.57906E-04  7725   0.169E-01    0.613E-02
DAV:  22    -0.581387797760E+03   -0.14009E-03   -0.25855E-04  7470   0.104E-01    0.559E-02
DAV:  23    -0.581387986301E+03   -0.18854E-03   -0.46805E-04  6855   0.147E-01    0.504E-02
DAV:  24    -0.581388150552E+03   -0.16425E-03   -0.46432E-04  7410   0.142E-01    0.464E-02
DAV:  25    -0.581388453354E+03   -0.30280E-03   -0.28104E-03  7290   0.330E-01    0.385E-02
DAV:  26    -0.581388641736E+03   -0.18838E-03   -0.19382E-03  7980   0.270E-01    0.362E-02
DAV:  27    -0.581388739381E+03   -0.97644E-04   -0.80883E-04  7245   0.174E-01    0.283E-02
DAV:  28    -0.581388789285E+03   -0.49905E-04   -0.52308E-04  7440   0.145E-01    0.216E-02
DAV:  29    -0.581388812795E+03   -0.23510E-04   -0.17474E-04  7335   0.887E-02    0.160E-02
DAV:  30    -0.581388820563E+03   -0.77678E-05   -0.42937E-05  5685   0.527E-02
   1 F= -.58138882E+03 E0= -.58138882E+03  d E =-.498167E-22  mag=     0.9994
```

Its density was then held while many empty bands were found on other meshes. ε₂ is the sum of the squared dipoles of all the vertical transitions at each energy, integrated by tetrahedra, and ε₁ follows from it by the Kramers–Kronig relation. This treats electrons and holes as independent, so it has no excitons, no local fields and no transitions that need a phonon. These are the optical run's main settings.

```
ENCUT = 600
NBANDS = 408
ISMEAR = -5
SIGMA = 0.03
ISPIN = 2
LDAU = True
LDAUL = -1 -1 2 -1 -1 -1
LDAUU = 0.0 0.0 1.5 0.0 0.0 0.0
METAGGA = R2SCAN
LUSE_VDW = True
BPARAM = 11.95
CPARAM = 0.0093
ICHARG = 11
LOPTICS = True
OMEGAMAX = 120
NEDOS = 12001
CSHIFT = 1e-06
```

#### Convergence

On the 2×2×2 mesh VASP's real part begins with the static tensor:

```
  frequency dependent      REAL DIELECTRIC FUNCTION (independent particle, no local field effects) density-density
     E(ev)        X           Y           Z          XY          YZ          ZX
    0.000000    3.408894    3.395683    3.405706    0.007657    0.003196   -0.031143
```

On the 3×3×2 mesh VASP's real part begins with the static tensor:

```
  frequency dependent      REAL DIELECTRIC FUNCTION (independent particle, no local field effects) density-density
     E(ev)        X           Y           Z          XY          YZ          ZX
    0.000000    3.415378    3.402185    3.414421    0.008708    0.003866   -0.031885
```

| Mesh | Distinct points | Bands | Complete to (eV) | Least direct gap (eV) | ε₁(0) along x | Along y | Along z | Mean |
| --- | --- | --- | --- | --- | --- | --- | --- | --- |
| 2×2×2 | 8 | 420 | 17.8 | 1.528 | 3.409 | 3.396 | 3.406 | 3.403 |
| 3×3×2 | 10 | 420 | 17.79 | 1.537 | 3.415 | 3.402 | 3.414 | 3.411 |

A run is complete up to its top band's lowest level, measured from the valence top. VASP rounds the number of bands up to suit its processors, so two meshes can have unlike numbers. The finer mesh is the one used from here on. As a check, the static limit was also summed directly from the dipoles at the mesh's points, as ε = 1 + (8π e²/V) Σ w r²/ΔE, where r² is the squared dipole as a mean over x, y and z, with e² = 14.400 eV Å, V = 1049.69 Å³ and w each point's weight with its spins. That gives 3.403, against 3.411 from VASP. Up to 15 eV, where both runs are complete, this sum is 3.109 on the coarser mesh and 3.108 on the finer. The table shows how this sum and the oscillator strengths build up with the transitions' energy.

| Up to (eV) | ε₁(0) so far | Electrons' worth of strength |
| --- | --- | --- |
| 2 | 1.019 | 0.05 |
| 3 | 1.046 | 0.19 |
| 4 | 1.207 | 1.80 |
| 5 | 1.571 | 7.44 |
| 6 | 1.849 | 13.79 |
| 7 | 2.108 | 22.18 |
| 8 | 2.321 | 31.20 |
| 9 | 2.454 | 38.45 |
| 10 | 2.542 | 44.43 |
| 12 | 2.712 | 60.53 |
| 14 | 3.008 | 98.56 |
| 16 | 3.185 | 128.62 |
| 18 | 3.300 | 153.67 |
| 20 | 3.350 | 167.18 |
| 22 | 3.373 | 174.82 |
| 24 | 3.385 | 179.77 |
| 26 | 3.392 | 183.24 |
| 28 | 3.396 | 185.19 |
| 30 | 3.396 | 185.29 |
| all | 3.403 | 192.33 |

A complete set of bands would give about the cell's 229 electrons, so 37 are missing, all in transitions above 17.79 eV. One electron's strength at the energy ΔE adds (4π e² ħ²/mV)/ΔE² = 1.31 eV²/ΔE² to the static permittivity. So the permittivity here is too low, by at most 37 × 1.31/17.79² = 0.15, and by less as far as those transitions lie higher.

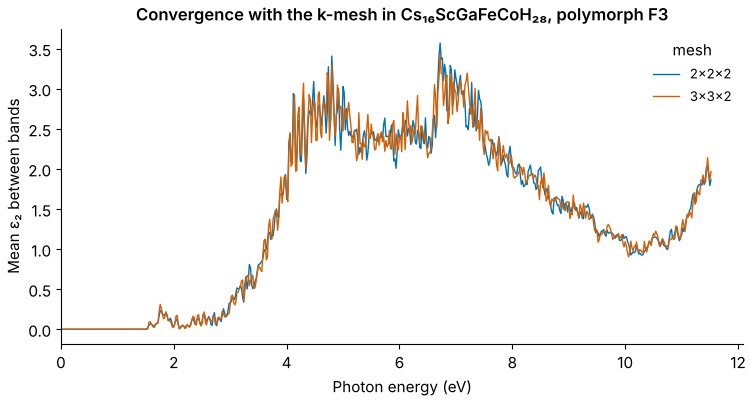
Ordering F3-2 (P1). The mean ε₂ of transitions between bands on each k-mesh, as calculated, with no shift and no further smoothing.

#### The gap

The band edges were sought on the finer mesh and in a further run at the held density, at Γ and at the points where the band edges lay without a U. These are VASP's levels in eV round the gap, where the edges and the least direct gap lie.

```
 spin component 2
 k-point     2 :       0.3333    0.0000    0.5000
  band No.  band energies     occupation
    113       2.4682      1.00000
    114       2.4770      1.00000
    115       4.1037      0.00000
    116       4.2010      0.00000
 spin component 1
 k-point     1 :      -0.3333    0.3333    0.0000
  band No.  band energies     occupation
    114       2.2996      1.00000
    115       2.3074      1.00000
    116       4.0051      0.00000
    117       4.1377      0.00000
 spin component 2
 k-point     1 :      -0.3333    0.3333    0.0000
  band No.  band energies     occupation
    113       2.4653      1.00000
    114       2.4711      1.00000
    115       4.0082      0.00000
    116       4.1521      0.00000
```

So r²SCAN+rVV10+U has the valence top at (0.333, 0, 0.5), spin 2 and the conduction bottom at (-0.333, 0.333, 0), spin 1, and its gap is 4.0051 − 2.4770 = 1.528 eV. The least direct gap is 1.537 eV, at (-0.333, 0.333, 0), spin 2.

A semilocal functional tends to make gaps too narrow, so the levels were calculated again in the hybrid HSE06, with no U. A gap needs fewer k-points than a spectrum does. It was run at 500 eV on a 2×2×2 mesh, with the points where the band edges lay without a U added at no weight where the mesh lacks them. r²SCAN+U was run first with the same settings and no rVV10, to give the starting orbitals and a gap to compare with.

```
 spin component 1
 k-point     1 :       0.0000    0.0000    0.0000
  band No.  band energies     occupation
    114       2.3366      1.00000
    115       2.3423      1.00000
    116       4.1777      0.00000
    117       4.2391      0.00000
 k-point     2 :       0.5000    0.0000    0.0000
  band No.  band energies     occupation
    114       2.3366      1.00000
    115       2.3434      1.00000
    116       4.1340      0.00000
    117       4.2121      0.00000
 k-point     3 :       0.0000    0.5000    0.0000
  band No.  band energies     occupation
    114       2.3383      1.00000
    115       2.3450      1.00000
    116       4.1225      0.00000
    117       4.1947      0.00000
 k-point     4 :       0.5000    0.5000    0.0000
  band No.  band energies     occupation
    114       2.3346      1.00000
    115       2.3450      1.00000
    116       4.0846      0.00000
    117       4.1694      0.00000
 k-point     5 :       0.0000    0.0000    0.5000
  band No.  band energies     occupation
    114       2.3378      1.00000
    115       2.3445      1.00000
    116       4.2424      0.00000
    117       4.2644      0.00000
 k-point     6 :       0.5000    0.0000    0.5000
  band No.  band energies     occupation
    114       2.3384      1.00000
    115       2.3455      1.00000
    116       4.1836      0.00000
    117       4.2364      0.00000
 k-point     7 :       0.0000    0.5000    0.5000
  band No.  band energies     occupation
    114       2.3373      1.00000
    115       2.3434      1.00000
    116       4.1224      0.00000
    117       4.2274      0.00000
 k-point     8 :       0.5000    0.5000    0.5000
  band No.  band energies     occupation
    114       2.3346      1.00000
    115       2.3422      1.00000
    116       4.1521      0.00000
    117       4.2059      0.00000
 k-point     9 :       0.3333    0.0000    0.5000
  band No.  band energies     occupation
    114       2.3383      1.00000
    115       2.3452      1.00000
    116       4.1920      0.00000
    117       4.2414      0.00000
 k-point    10 :      -0.3333    0.3333    0.0000
  band No.  band energies     occupation
    114       2.3369      1.00000
    115       2.3444      1.00000
    116       4.1091      0.00000
    117       4.1966      0.00000
 spin component 2
 k-point     1 :       0.0000    0.0000    0.0000
  band No.  band energies     occupation
    113       2.4910      1.00000
    114       2.4991      1.00000
    115       4.1989      0.00000
    116       4.2415      0.00000
 k-point     2 :       0.5000    0.0000    0.0000
  band No.  band energies     occupation
    113       2.4917      1.00000
    114       2.4992      1.00000
    115       4.1434      0.00000
    116       4.2161      0.00000
 k-point     3 :       0.0000    0.5000    0.0000
  band No.  band energies     occupation
    113       2.4887      1.00000
    114       2.5009      1.00000
    115       4.1222      0.00000
    116       4.2117      0.00000
 k-point     4 :       0.5000    0.5000    0.0000
  band No.  band energies     occupation
    113       2.4857      1.00000
    114       2.4940      1.00000
    115       4.0896      0.00000
    116       4.1834      0.00000
 k-point     5 :       0.0000    0.0000    0.5000
  band No.  band energies     occupation
    113       2.4888      1.00000
    114       2.5010      1.00000
    115       4.2427      0.00000
    116       4.2744      0.00000
 k-point     6 :       0.5000    0.0000    0.5000
  band No.  band energies     occupation
    113       2.4923      1.00000
    114       2.5002      1.00000
    115       4.1830      0.00000
    116       4.2494      0.00000
 k-point     7 :       0.0000    0.5000    0.5000
  band No.  band energies     occupation
    113       2.4910      1.00000
    114       2.5020      1.00000
    115       4.1214      0.00000
    116       4.2393      0.00000
 k-point     8 :       0.5000    0.5000    0.5000
  band No.  band energies     occupation
    113       2.4893      1.00000
    114       2.4969      1.00000
    115       4.1520      0.00000
    116       4.2062      0.00000
 k-point     9 :       0.3333    0.0000    0.5000
  band No.  band energies     occupation
    113       2.4915      1.00000
    114       2.5005      1.00000
    115       4.1912      0.00000
    116       4.2539      0.00000
 k-point    10 :      -0.3333    0.3333    0.0000
  band No.  band energies     occupation
    113       2.4883      1.00000
    114       2.4954      1.00000
    115       4.1121      0.00000
    116       4.2108      0.00000
```

Its gap is 4.0846 − 2.5020 = 1.583 eV, and its least direct gap among these few points 1.596 eV. The hybrid then took these settings and cycles.

```
ENCUT = 500
NBANDS = 160
ISPIN = 2
GGA = PE
LHFCALC = True
HFSCREEN = 0.20787
PRECFOCK = Fast
```

```
       N       E                     dE             d eps       ncg     rms          rms(c)
DAV:   1    -0.195419497036E+03   -0.19542E+03   -0.56671E+00 10112   0.123E+01    0.360E+01
DAV:   2    -0.195488984073E+03   -0.69487E-01   -0.41272E-01 12560   0.403E+00    0.408E+01
DAV:   3    -0.195487857223E+03    0.11269E-02   -0.28499E-02 10608   0.948E-01    0.317E+01
DAV:   4    -0.195486474052E+03    0.13832E-02   -0.10533E-02 10864   0.633E-01    0.250E+01
DAV:   5    -0.195486431045E+03    0.43007E-04   -0.34356E-03  7696   0.360E-01    0.190E+01
DAV:   6    -0.195486566555E+03   -0.13551E-03   -0.13135E-03  6768   0.366E-01    0.144E+01
DAV:   7    -0.195486711943E+03   -0.14539E-03   -0.85619E-04  5536   0.297E-01
   1 F= -.19548671E+03 E0= -.19548671E+03  d E =-.904061E-39  mag=     1.0000
```

These are its levels at every point that was run.

```
 spin component 1
 k-point     1 :       0.0000    0.0000    0.0000
  band No.  band energies     occupation
    114       0.8395      1.00000
    115       0.8611      1.00000
    116       4.5094      0.00000
    117       4.5665      0.00000
 k-point     2 :       0.5000    0.0000    0.0000
  band No.  band energies     occupation
    114       0.8391      1.00000
    115       0.8643      1.00000
    116       4.4290      0.00000
    117       4.5536      0.00000
 k-point     3 :       0.0000    0.5000    0.0000
  band No.  band energies     occupation
    114       0.8469      1.00000
    115       0.8658      1.00000
    116       4.3892      0.00000
    117       4.5808      0.00000
 k-point     4 :       0.5000    0.5000    0.0000
  band No.  band energies     occupation
    114       0.8492      1.00000
    115       0.8614      1.00000
    116       4.3213      0.00000
    117       4.5023      0.00000
 k-point     5 :       0.0000    0.0000    0.5000
  band No.  band energies     occupation
    114       0.8476      1.00000
    115       0.8611      1.00000
    116       4.5136      0.00000
    117       4.6826      0.00000
 k-point     6 :       0.5000    0.0000    0.5000
  band No.  band energies     occupation
    114       0.8469      1.00000
    115       0.8650      1.00000
    116       4.5082      0.00000
    117       4.6294      0.00000
 k-point     7 :       0.0000    0.5000    0.5000
  band No.  band energies     occupation
    114       0.8395      1.00000
    115       0.8650      1.00000
    116       4.3839      0.00000
    117       4.6292      0.00000
 k-point     8 :       0.5000    0.5000    0.5000
  band No.  band energies     occupation
    114       0.8403      1.00000
    115       0.8640      1.00000
    116       4.4683      0.00000
    117       4.5017      0.00000
 k-point     9 :       0.3333    0.0000    0.5000
  band No.  band energies     occupation
    114       0.8471      1.00000
    115       0.8644      1.00000
    116       4.5045      0.00000
    117       4.6366      0.00000
 k-point    10 :      -0.3333    0.3333    0.0000
  band No.  band energies     occupation
    114       0.8452      1.00000
    115       0.8645      1.00000
    116       4.3676      0.00000
    117       4.5597      0.00000
 spin component 2
 k-point     1 :       0.0000    0.0000    0.0000
  band No.  band energies     occupation
    113       1.4696      1.00000
    114       1.4769      1.00000
    115       4.5142      0.00000
    116       4.6118      0.00000
 k-point     2 :       0.5000    0.0000    0.0000
  band No.  band energies     occupation
    113       1.4721      1.00000
    114       1.4780      1.00000
    115       4.4378      0.00000
    116       4.5621      0.00000
 k-point     3 :       0.0000    0.5000    0.0000
  band No.  band energies     occupation
    113       1.4693      1.00000
    114       1.4796      1.00000
    115       4.3912      0.00000
    116       4.6110      0.00000
 k-point     4 :       0.5000    0.5000    0.0000
  band No.  band energies     occupation
    113       1.4680      1.00000
    114       1.4707      1.00000
    115       4.3320      0.00000
    116       4.5166      0.00000
 k-point     5 :       0.0000    0.0000    0.5000
  band No.  band energies     occupation
    113       1.4681      1.00000
    114       1.4778      1.00000
    115       4.5139      0.00000
    116       4.6928      0.00000
 k-point     6 :       0.5000    0.0000    0.5000
  band No.  band energies     occupation
    113       1.4720      1.00000
    114       1.4787      1.00000
    115       4.5064      0.00000
    116       4.6571      0.00000
 k-point     7 :       0.0000    0.5000    0.5000
  band No.  band energies     occupation
    113       1.4717      1.00000
    114       1.4806      1.00000
    115       4.3843      0.00000
    116       4.6422      0.00000
 k-point     8 :       0.5000    0.5000    0.5000
  band No.  band energies     occupation
    113       1.4717      1.00000
    114       1.4722      1.00000
    115       4.4651      0.00000
    116       4.5058      0.00000
 k-point     9 :       0.3333    0.0000    0.5000
  band No.  band energies     occupation
    113       1.4712      1.00000
    114       1.4786      1.00000
    115       4.5037      0.00000
    116       4.6625      0.00000
 k-point    10 :      -0.3333    0.3333    0.0000
  band No.  band energies     occupation
    113       1.4699      1.00000
    114       1.4733      1.00000
    115       4.3728      0.00000
    116       4.5827      0.00000
```

The valence top lies at (0, 0.5, 0.5) in spin 2 and the conduction bottom at (0.5, 0.5, 0) in spin 1, so the gap is 4.3213 − 1.4806 = 2.841 eV. Among these points the least direct gap is 2.861 eV, at (0.5, 0.5, 0). At the same settings the hybrid thus changes the gap by +1.258 eV. Those settings, with no rVV10, a lower cutoff and fewer points, take the gap from r²SCAN+rVV10+U's 1.528 to 1.583 eV, which no error bar here covers. Against the gap of the spectrum's own bands, HSE06's lies 2.8407 − 1.5281 = 1.3126 eV higher. Moving all their empty levels up by that puts their least direct gap at 1.537 + 1.313 = 2.85 eV.

These are the gaps within each spin, from the levels of those two runs.

| Spin | r²SCAN+U (eV) | HSE06 (eV) | Change |
| --- | --- | --- | --- |
| 1 | 1.739 | 3.456 | +1.717 |
| 2 | 1.588 | 2.851 | +1.263 |

So one shift doesn't suit every transition. The table of error bars also has the values with all of them moved by 1.717 eV, which shows what that could do to the permittivity and index, and doesn't apply to the edge.

For an error bar both were run again on a 1×1×1 mesh. First r²SCAN+U, then HSE06:

```
 spin component 2
 k-point     2 :       0.3333    0.0000    0.5000
  band No.  band energies     occupation
    113       2.4755      1.00000
    114       2.5010      1.00000
    115       4.1962      0.00000
    116       4.2595      0.00000
 spin component 1
 k-point     3 :      -0.3333    0.3333    0.0000
  band No.  band energies     occupation
    114       2.3465      1.00000
    115       2.3514      1.00000
    116       4.1132      0.00000
    117       4.2015      0.00000
```

```
 spin component 2
 k-point     3 :      -0.3333    0.3333    0.0000
  band No.  band energies     occupation
    113       1.4543      1.00000
    114       1.4715      1.00000
    115       4.3738      0.00000
    116       4.5844      0.00000
 spin component 1
 k-point     3 :      -0.3333    0.3333    0.0000
  band No.  band energies     occupation
    114       0.8527      1.00000
    115       0.8717      1.00000
    116       4.3686      0.00000
    117       4.5616      0.00000
```

Here the gaps are 4.1132 − 2.5010 = 1.612 eV and 4.3686 − 1.4715 = 2.897 eV, so the hybrid's change is +1.285 eV. HSE06's gaps on the two meshes differ by |2.8407 − 2.8971| = 0.0564 eV.

Heavy atoms' orbitals make up part of the band edges, so r²SCAN+U was also run with spinors and spin–orbit coupling, self-consistently on a 2×2×1 mesh with the points where the band edges lay without a U added, and with the spins along z. These are the edges without the coupling, and then with it, where each level holds one electron.

```
 spin component 2
 k-point     3 :       0.0000    0.5000    0.0000
  band No.  band energies     occupation
    113       2.4818      1.00000
    114       2.5040      1.00000
    115       4.1240      0.00000
    116       4.2138      0.00000
 spin component 1
 k-point     4 :       0.5000    0.5000    0.0000
  band No.  band energies     occupation
    114       2.3321      1.00000
    115       2.3415      1.00000
    116       4.0866      0.00000
    117       4.1711      0.00000
```

```
 k-point     5 :       0.3333    0.0000    0.5000
  band No.  band energies     occupation
    226       2.3931      1.00000
    227       2.3935      1.00000
    228       2.4840      1.00000
    229       2.5038      1.00000
    230       4.1908      0.00000
    231       4.1934      0.00000
    232       4.2419      0.00000
    233       4.2551      0.00000
 k-point     4 :       0.5000    0.5000    0.0000
  band No.  band energies     occupation
    226       2.3901      1.00000
    227       2.3915      1.00000
    228       2.4772      1.00000
    229       2.4986      1.00000
    230       4.0847      0.00000
    231       4.0897      0.00000
    232       4.1696      0.00000
    233       4.1833      0.00000
```

The gap goes from 4.0866 − 2.5040 = 1.583 eV to 4.0847 − 2.5038 = 1.581 eV, a change of -0.002 eV. Added to HSE06's gap, that gives 2.84 eV. The spectrum below leaves the coupling out.

#### Which transitions are allowed

A transition's oscillator strength along an axis is f = ΔE |r|² / (ħ²/2m), with r the dipole between its two states, read from VASP's file WAVEDER. It is added up over degenerate levels, for one spin. ħ²/2m is 3.810 eV Å². Here and below, physical constants are CODATA's. V1 is the highest filled band and C1 the lowest empty one. Here a transition counts as allowed if f reaches 0.05 along some axis, as forbidden if it stays under 0.001, and as weak in between. These are the lowest at the points of the further run, among those from at most the 11 highest filled bands to at most the 7 lowest empty ones, with r²SCAN+rVV10+U's own energies.

At (-0.333, 0.333, 0):

| ΔE (eV) | Spin | From | To | r² along x, y, z (Å²) | f along x | f along y | f along z | Kind |
| --- | --- | --- | --- | --- | --- | --- | --- | --- |
| 1.537 | 2 | V1 (Fe d 95%) | C1 (Sc d 46%, Cs d 23% and Cs s 15%) | 0.0001, 0.0201, 0.0019 | 0.0001 | 0.0081 | 0.0008 | weak |
| 1.543 | 2 | V2 (Fe d 95%) | C1 (Sc d 46%, Cs d 23% and Cs s 15%) | 0.0003, 0.0026, 0.0216 | 0.0001 | 0.0011 | 0.0088 | weak |
| 1.681 | 2 | V1 (Fe d 95%) | C2 (Sc d 71% and Cs d 12%) | 0.0023, 0.0024, 0.0018 | 0.0010 | 0.0010 | 0.0008 | weak |
| 1.687 | 2 | V2 (Fe d 95%) | C2 (Sc d 71% and Cs d 12%) | 0.0020, 0.0013, 0.0047 | 0.0009 | 0.0006 | 0.0021 | weak |
| 1.698 | 1 | V1 (Co d 98%) | C1 (Sc d 46%, Cs d 23% and Cs s 15%) | 0.0018, 0.0006, 0.0029 | 0.0008 | 0.0003 | 0.0013 | weak |
| 1.703 | 2 | V3 (Co d 97%) | C1 (Sc d 46%, Cs d 23% and Cs s 15%) | 0.0015, 0.0006, 0.0031 | 0.0006 | 0.0003 | 0.0014 | weak |
| 1.705 | 1 | V2 (Co d 98%) | C1 (Sc d 46%, Cs d 23% and Cs s 15%) | 0.0011, 0.0037, 0.0024 | 0.0005 | 0.0016 | 0.0011 | weak |
| 1.710 | 2 | V4 (Co d 98%) | C1 (Sc d 46%, Cs d 23% and Cs s 15%) | 0.0010, 0.0029, 0.0020 | 0.0004 | 0.0013 | 0.0009 | weak |
| 1.723 | 1 | V3 (Co d 98%) | C1 (Sc d 46%, Cs d 23% and Cs s 15%) | 0.0255, 0.0102, 0.0046 | 0.0115 | 0.0046 | 0.0021 | weak |
| 1.727 | 2 | V5 (Co d 97%) | C1 (Sc d 46%, Cs d 23% and Cs s 15%) | 0.0258, 0.0106, 0.0047 | 0.0117 | 0.0048 | 0.0021 | weak |
| 1.738 | 2 | V1 (Fe d 95%) | C3 (Sc d 79%) | 0.0011, 0.0038, 0.0027 | 0.0005 | 0.0017 | 0.0012 | weak |
| 1.743 | 2 | V2 (Fe d 95%) | C3 (Sc d 79%) | 0.0012, 0.0023, 0.0072 | 0.0006 | 0.0010 | 0.0033 | weak |

At (0.333, 0, 0.5):

| ΔE (eV) | Spin | From | To | r² along x, y, z (Å²) | f along x | f along y | f along z | Kind |
| --- | --- | --- | --- | --- | --- | --- | --- | --- |
| 1.627 | 2 | V1 (Fe d 95%) | C1 (Sc d 56% and Cs d 19%) | 0.0005, 0.0084, 0.0001 | 0.0002 | 0.0036 | 0.0001 | weak |
| 1.635 | 2 | V2 (Fe d 95%) | C1 (Sc d 56% and Cs d 19%) | 0.0011, 0.0002, 0.0271 | 0.0005 | 0.0001 | 0.0116 | weak |
| 1.724 | 2 | V1 (Fe d 95%) | C2 (Sc d 76% and Cs d 10%) | 0.0029, 0.0027, 0.0002 | 0.0013 | 0.0012 | 0.0001 | weak |
| 1.733 | 2 | V2 (Fe d 95%) | C2 (Sc d 76% and Cs d 10%) | 0.0027, 0.0005, 0.0007 | 0.0012 | 0.0003 | 0.0003 | weak |
| 1.791 | 2 | V1 (Fe d 95%) | C3 (Sc d 79%) | 0.0007, 0.0024, 0.0063 | 0.0003 | 0.0011 | 0.0029 | weak |
| 1.797 | 2 | V3 (Co d 97%) | C1 (Sc d 56% and Cs d 19%) | 0.0005, 0.0020, 0.0015 | 0.0002 | 0.0009 | 0.0007 | forbidden |
| 1.798 | 1 | V1 (Co d 98%) | C1 (Sc d 57% and Cs d 18%) | 0.0003, 0.0020, 0.0020 | 0.0001 | 0.0009 | 0.0009 | forbidden |
| 1.799 | 2 | V2 (Fe d 95%) | C3 (Sc d 79%) | 0.0028, 0.0002, 0.0016 | 0.0013 | 0.0001 | 0.0008 | weak |
| 1.804 | 2 | V4 (Co d 98%) | C1 (Sc d 56% and Cs d 19%) | 0.0004, 0.0005, 0.0000 | 0.0002 | 0.0002 | 0.0000 | forbidden |
| 1.805 | 1 | V2 (Co d 98%) | C1 (Sc d 57% and Cs d 18%) | 0.0004, 0.0006, 0.0001 | 0.0002 | 0.0003 | 0.0001 | forbidden |
| 1.822 | 2 | V5 (Co d 98%) | C1 (Sc d 56% and Cs d 19%) | 0.0218, 0.0042, 0.0073 | 0.0104 | 0.0020 | 0.0035 | weak |
| 1.823 | 1 | V3 (Co d 98%) | C1 (Sc d 57% and Cs d 18%) | 0.0213, 0.0045, 0.0073 | 0.0102 | 0.0022 | 0.0035 | weak |

At Γ:

| ΔE (eV) | Spin | From | To | r² along x, y, z (Å²) | f along x | f along y | f along z | Kind |
| --- | --- | --- | --- | --- | --- | --- | --- | --- |
| 1.650 | 2 | V1 (Fe d 95%) | C1 (Sc d 56% and Cs d 18%) | 0.0033, 0.0044, 0.0008 | 0.0014 | 0.0019 | 0.0003 | weak |
| 1.659 | 2 | V2 (Fe d 94%) | C1 (Sc d 56% and Cs d 18%) | 0.0001, 0.0015, 0.0086 | 0.0001 | 0.0007 | 0.0038 | weak |
| 1.694 | 2 | V1 (Fe d 95%) | C2 (Sc d 67% and Cs d 14%) | 0.0009, 0.0057, 0.0030 | 0.0004 | 0.0025 | 0.0013 | weak |
| 1.702 | 2 | V2 (Fe d 94%) | C2 (Sc d 67% and Cs d 14%) | 0.0010, 0.0023, 0.0000 | 0.0004 | 0.0010 | 0.0000 | weak |
| 1.785 | 2 | V1 (Fe d 95%) | C3 (Sc d 73% and Cs d 12%) | 0.0013, 0.0046, 0.0001 | 0.0006 | 0.0022 | 0.0001 | weak |
| 1.794 | 2 | V2 (Fe d 94%) | C3 (Sc d 73% and Cs d 12%) | 0.0014, 0.0000, 0.0184 | 0.0007 | 0.0000 | 0.0087 | weak |
| 1.795 | 2 | V1 (Fe d 95%) | C4 (Sc d 73% and Cs d 11%) | 0.0018, 0.0001, 0.0001 | 0.0009 | 0.0001 | 0.0001 | forbidden |
| 1.804 | 2 | V2 (Fe d 94%) | C4 (Sc d 73% and Cs d 11%) | 0.0008, 0.0007, 0.0217 | 0.0004 | 0.0003 | 0.0103 | weak |
| 1.809 | 1 | V1 (Co d 98%) | C1 (Sc d 62% and Cs d 15%) | 0.0127, 0.0035, 0.0016 | 0.0060 | 0.0017 | 0.0008 | weak |
| 1.815 | 1 | V2 (Co d 98%) | C1 (Sc d 62% and Cs d 15%) | 0.0017, 0.0011, 0.0000 | 0.0008 | 0.0005 | 0.0000 | forbidden |
| 1.823 | 2 | V3 (Co d 97%) | C1 (Sc d 56% and Cs d 18%) | 0.0157, 0.0009, 0.0013 | 0.0075 | 0.0004 | 0.0006 | weak |
| 1.828 | 2 | V4 (Co d 97%) | C1 (Sc d 56% and Cs d 18%) | 0.0004, 0.0035, 0.0001 | 0.0002 | 0.0017 | 0.0001 | weak |

The lowest transition, at (-0.333, 0.333, 0), goes from Fe d 95% to Sc d 46%, Cs d 23% and Cs s 15%. It is weak, with f = 0.008 along y. None of the transitions listed is allowed.

#### The spectrum

These are rows of VASP's imaginary part, every 0.1 eV and then every 0.5, on the 3×3×2 mesh, from just under the gap, before any shift.

```
  frequency dependent IMAGINARY DIELECTRIC FUNCTION (independent particle, no local field effects) density-density
     E(ev)      X         Y         Z        XY        YZ        ZX
    1.300000    0.000000    0.000000    0.000000    0.000000    0.000000    0.000000
    1.400000    0.000000    0.000000    0.000000    0.000000    0.000000    0.000000
    1.500000    0.000000    0.000000    0.000000    0.000000    0.000000    0.000000
    1.600000    0.014080    0.058719    0.140259   -0.000773    0.013342    0.006563
    1.700000    0.066845    0.066010    0.089180    0.014361    0.015095    0.021141
    1.800000    0.317446    0.048517    0.166747   -0.066595    0.028720   -0.191841
    1.900000    0.103285    0.093109    0.095734   -0.018410    0.008186   -0.041046
    2.000000    0.038863    0.018944    0.019224    0.001439    0.002075   -0.016035
    2.100000    0.000349    0.002179    0.001031    0.000284    0.001171    0.000178
    2.200000    0.002989    0.004552    0.009944   -0.002438    0.003025   -0.001195
    2.300000    0.036077    0.078504    0.055743    0.004225   -0.016393    0.003214
    2.400000    0.045890    0.053572    0.032552   -0.013826    0.007229   -0.008031
    2.500000    0.067480    0.068824    0.045401    0.004393    0.013456   -0.012254
    2.600000    0.138727    0.138624    0.115372   -0.012437    0.027290   -0.024572
    2.700000    0.195598    0.218892    0.128432   -0.004840   -0.008837   -0.020531
    2.800000    0.118802    0.193303    0.133131   -0.018972   -0.013299   -0.025791
    2.900000    0.105766    0.088951    0.271246    0.006049    0.005041   -0.086663
    3.000000    0.210242    0.343941    0.372354   -0.120276   -0.012608    0.072421
    3.100000    0.204210    0.385785    0.358987   -0.049702    0.030692    0.036790
    3.200000    0.769744    0.572451    0.475771    0.184785    0.016789   -0.124265
    3.300000    0.758248    0.594847    0.634815   -0.206024   -0.053052   -0.164973
    3.400000    0.634493    0.877752    0.542618   -0.054723   -0.155008   -0.041555
    3.500000    0.828618    0.611511    0.968614   -0.200095    0.114279   -0.238474
    3.600000    1.229120    1.119102    1.054090   -0.192961   -0.082542   -0.172685
    3.700000    1.729223    1.178751    1.205059   -0.048795    0.019826   -0.360335
    3.800000    1.886939    1.399049    1.222116   -0.176112    0.195270   -0.154348
    3.900000    2.499648    1.848567    1.813761   -0.005318    0.206075   -0.232244
    4.000000    1.998807    1.382127    1.849209   -0.077305    0.062097   -0.198574
    4.100000    2.166533    1.858992    2.328227    0.192291   -0.327802   -0.043483
    4.200000    2.829551    2.258674    3.220656   -0.110929   -0.309382    0.028101
    4.300000    2.573872    3.988250    2.785231   -0.648721   -0.264662   -0.187007
    4.400000    3.137023    2.393833    3.396298    0.353761    0.026322   -0.034381
    4.500000    2.887995    3.126156    2.953839    0.186405   -0.113740    0.111822
    4.600000    2.266141    2.260362    2.613227    0.184976    0.015859    0.163454
    4.700000    2.694132    2.904944    2.197047    0.205816   -0.353549    0.025993
    4.800000    2.990880    2.931398    3.822287    0.179736    0.361591    0.157179
    4.900000    3.258497    2.955243    2.936631    0.369699   -0.287581    0.075325
    5.000000    1.988417    2.785929    2.319924   -0.008400   -0.158238    0.021092
    5.100000    2.828793    2.908881    2.966161   -0.033142   -0.026540    0.215293
    5.200000    2.615888    2.523068    2.383341   -0.168061    0.098383    0.038028
    5.300000    2.106919    2.372353    2.283795   -0.160512    0.025560    0.106033
    5.400000    2.262941    2.259857    2.363572   -0.141878   -0.001523    0.141304
    5.500000    2.684558    2.565768    2.508502   -0.184170    0.051425    0.100385
    5.600000    2.342842    2.380866    2.564014   -0.119982    0.061451    0.175997
    5.700000    2.313857    2.255382    2.309579   -0.156974    0.293447    0.078975
    5.800000    2.318788    2.487427    2.118011    0.152252    0.213269    0.144611
    5.900000    2.785894    3.079220    2.469040    0.011668    0.104639   -0.002583
    6.000000    2.495952    2.483713    2.180520    0.228851    0.211859    0.051219
    6.100000    2.004656    2.375519    1.920963   -0.119903    0.135567    0.267405
    6.200000    2.653220    2.690145    2.438511    0.219459   -0.073533    0.105873
    6.300000    2.927848    2.655198    2.350977    0.275372   -0.151131   -0.193240
    6.400000    2.814393    2.552080    2.143695    0.089350    0.135321    0.199151
    6.500000    2.387537    2.145344    1.863538    0.131850    0.002111   -0.112005
    6.600000    2.446193    2.459821    2.987916    0.266386   -0.249500   -0.176159
    6.700000    2.710254    2.921342    3.755919   -0.164790   -0.638100    0.434785
    6.800000    2.732708    2.631950    3.261330   -0.156487   -0.275816    0.065573
    6.900000    2.913618    2.890501    3.322448    0.164040   -0.289901   -0.350867
    7.000000    3.062960    3.111739    2.932367    0.512838   -0.213228   -0.033677
    7.100000    2.815961    2.685824    3.452778    0.227199    0.485719    0.025383
    7.200000    2.888565    2.919905    3.681569    0.435244    0.302625   -0.008819
    7.300000    2.198949    2.846159    2.473910    0.120908    0.177313   -0.155482
    7.400000    2.763689    2.738014    2.565651    0.204004    0.042219   -0.093292
    7.500000    2.258009    2.165669    2.138411    0.293867    0.024177   -0.219443
    7.600000    2.234744    2.594119    2.311917    0.301680   -0.067332   -0.039112
    7.700000    2.210736    2.228276    2.099912   -0.112159   -0.075854   -0.011416
    7.800000    1.941353    1.942849    2.063894   -0.068891   -0.007960   -0.221308
    7.900000    2.378887    2.180856    2.058723   -0.044340   -0.081413   -0.111830
    8.000000    2.121513    2.101254    2.057196    0.219479    0.028597   -0.113717
    8.100000    1.905701    2.073434    1.986558   -0.020827   -0.074059   -0.106863
    8.200000    1.758245    2.084789    2.235537    0.033122   -0.008866   -0.074771
    8.300000    1.808381    1.897303    2.257558    0.085226    0.112044   -0.155793
    8.400000    1.845603    1.851043    2.074124    0.135832   -0.113979   -0.030658
    8.500000    1.755787    1.660132    2.107220    0.065652   -0.002086   -0.020137
    8.600000    1.558020    1.544565    1.677278    0.045310    0.000327    0.028777
    8.700000    1.556094    1.677007    1.713883   -0.046081   -0.117533    0.030547
    8.800000    1.664141    1.629565    1.571355    0.065015   -0.050203   -0.163736
    8.900000    1.469223    1.473226    1.536580    0.082734    0.023301   -0.020134
    9.000000    1.563164    1.816623    1.544685   -0.011668    0.011894   -0.057898
    9.100000    1.495434    1.526176    1.541770    0.027352   -0.026236   -0.009074
    9.200000    1.652246    1.590644    1.408103    0.106906   -0.056158   -0.098233
    9.300000    1.322228    1.331219    1.374498   -0.043798   -0.058363   -0.001703
    9.400000    1.484719    1.412835    1.348295    0.044095    0.039280    0.001504
    9.500000    1.287701    1.329309    1.130122    0.024522    0.027770   -0.009977
    9.600000    1.185196    1.275982    1.181326   -0.013736   -0.046467    0.001504
    9.700000    1.249841    1.427240    1.260552   -0.093027    0.019374   -0.010450
    9.800000    1.131494    1.173721    1.161440   -0.035017   -0.020096   -0.008045
    9.900000    1.072206    1.175735    1.101954   -0.063234    0.036051   -0.020439
   10.000000    1.070464    1.204725    1.072841    0.055118   -0.012267   -0.051078
   10.100000    1.176186    1.160344    1.082843    0.032175    0.030818   -0.039820
   10.200000    1.184747    1.207351    0.917645    0.049689   -0.026432    0.014016
   10.300000    0.886940    1.087135    0.885368    0.027456   -0.016068    0.018512
   10.400000    1.113152    0.964018    0.954578    0.081756   -0.010071    0.007927
   10.500000    1.206058    1.015660    1.268567    0.045552   -0.088716   -0.017523
   10.600000    0.960583    0.992169    1.205868    0.001769   -0.054495    0.001163
   10.700000    1.027242    1.141481    1.013281   -0.126849    0.005281    0.048894
   10.800000    1.134113    1.167024    1.040545   -0.037857   -0.055044    0.036153
   10.900000    1.201946    1.373358    1.411816    0.011274    0.013260    0.026716
   11.000000    1.201970    1.299429    1.403127   -0.022715    0.001318    0.070922
   11.100000    1.477673    1.500245    1.379578   -0.131677    0.099825   -0.072135
   11.200000    1.607883    1.518040    1.691076   -0.179173   -0.043984   -0.135558
   11.300000    1.742665    1.781318    1.642626   -0.175816   -0.112274    0.022387
   11.400000    1.805300    1.857385    1.699892   -0.263708    0.068372    0.001862
   11.500000    1.802325    1.923467    1.862974   -0.153122    0.086221    0.057424
   12.000000    2.459468    2.411354    2.471126   -0.053232    0.042813    0.074282
   12.500000    3.055166    3.117813    3.618023   -0.099225   -0.071606    0.048081
   13.000000    3.276211    3.384225    3.259504   -0.145091   -0.062613   -0.020993
   13.500000    3.127558    2.647009    3.331890   -0.048373    0.045069   -0.197960
   14.000000    2.842564    2.565093    2.870339    0.040844   -0.000842    0.019243
   14.500000    2.523440    2.321043    2.145015    0.053116   -0.163700    0.154878
   15.000000    2.013593    1.851748    2.004201    0.045273   -0.087831    0.107073
   15.500000    2.006301    1.838569    1.811521   -0.069632   -0.044861   -0.018394
   16.000000    1.744461    1.881554    1.869909    0.058595    0.084728   -0.026569
   16.500000    1.712363    1.615417    1.473732    0.079264   -0.046212   -0.037363
   17.000000    1.601376    1.512447    1.630658    0.048830   -0.009198    0.012674
   17.500000    1.455408    1.316954    1.474706   -0.026962    0.002727    0.002567
```

Every transition under 30 eV was moved up by the 1.313 eV that brings the gap to HSE06's, with its dipole kept, and ε₁ was found again. That takes the mean static permittivity from 3.41 to 3.04, with principal values from 3.01 to 3.06.

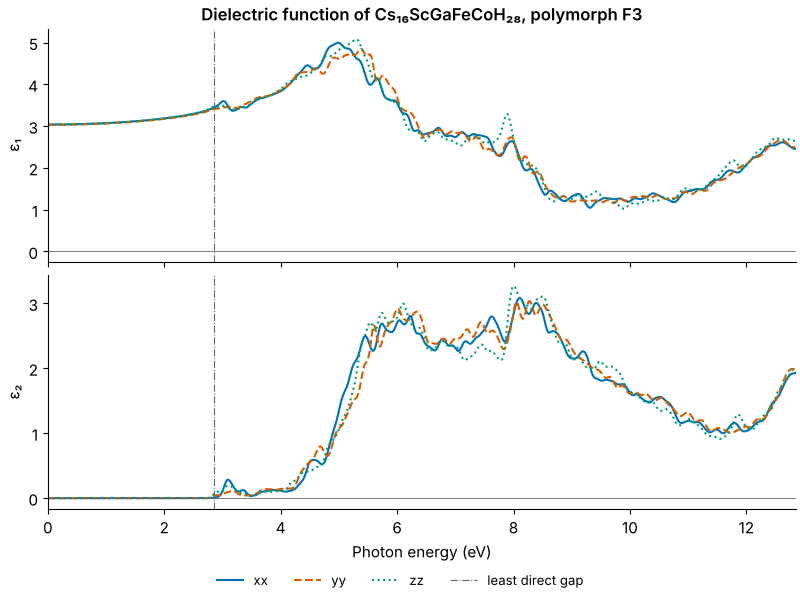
Ordering F3-2 (P1). The real (top) and imaginary (bottom) diagonal parts of the dielectric tensor from independent transitions in r²SCAN+rVV10+U, moved up by 1.31 eV to HSE06's gap, smoothed by 0.05 eV.

The table gives the tensor that results, in the axes above, each value as a mean over 0.02 eV. The complex index is n + ik = √ε, the absorption coefficient is α = 4πk/λ, and the reflectance face on is |(√ε − 1)/(√ε + 1)|². In the table n, k and α are those of the mean of the tensor's diagonal, and R is the mean over its three principal polarisations.

| Energy (eV) | ε₁ xx | ε₁ yy | ε₁ zz | ε₁ xy | ε₁ xz | ε₁ yz | ε₂ xx | ε₂ yy | ε₂ zz | ε₂ xy | ε₂ xz | ε₂ yz | n | k | α (1/µm) | R (%) |
| --- | --- | --- | --- | --- | --- | --- | --- | --- | --- | --- | --- | --- | --- | --- | --- | --- |
| 0.0 | 3.04 | 3.03 | 3.04 | 0.01 | -0.02 | 0.00 | 0.00 | 0.00 | 0.00 | 0.00 | 0.00 | 0.00 | 1.742 | 0.000 | 0.00 | 7.3 |
| 0.5 | 3.05 | 3.04 | 3.05 | 0.01 | -0.02 | 0.00 | 0.00 | 0.00 | 0.00 | 0.00 | 0.00 | 0.00 | 1.745 | 0.000 | 0.00 | 7.4 |
| 1.0 | 3.07 | 3.06 | 3.07 | 0.01 | -0.02 | 0.00 | 0.00 | 0.00 | 0.00 | 0.00 | 0.00 | 0.00 | 1.752 | 0.000 | 0.00 | 7.5 |
| 1.5 | 3.12 | 3.11 | 3.12 | 0.01 | -0.02 | 0.00 | 0.00 | 0.00 | 0.00 | 0.00 | 0.00 | 0.00 | 1.764 | 0.000 | 0.00 | 7.6 |
| 1.9 | 3.17 | 3.16 | 3.17 | 0.01 | -0.03 | 0.00 | 0.00 | 0.00 | 0.00 | 0.00 | 0.00 | 0.00 | 1.779 | 0.000 | 0.00 | 7.9 |
| 2.0 | 3.18 | 3.17 | 3.18 | 0.01 | -0.03 | 0.00 | 0.00 | 0.00 | 0.00 | 0.00 | 0.00 | 0.00 | 1.783 | 0.000 | 0.00 | 7.9 |
| 2.1 | 3.20 | 3.19 | 3.20 | 0.01 | -0.03 | 0.00 | 0.00 | 0.00 | 0.00 | 0.00 | 0.00 | 0.00 | 1.788 | 0.000 | 0.00 | 8.0 |
| 2.2 | 3.22 | 3.21 | 3.22 | 0.01 | -0.03 | 0.00 | 0.00 | 0.00 | 0.00 | 0.00 | 0.00 | 0.00 | 1.794 | 0.000 | 0.00 | 8.1 |
| 2.3 | 3.24 | 3.23 | 3.24 | 0.01 | -0.03 | 0.00 | 0.00 | 0.00 | 0.00 | 0.00 | 0.00 | 0.00 | 1.799 | 0.000 | 0.00 | 8.2 |
| 2.4 | 3.27 | 3.25 | 3.27 | 0.01 | -0.04 | 0.01 | 0.00 | 0.00 | 0.00 | 0.00 | 0.00 | 0.00 | 1.806 | 0.000 | 0.00 | 8.2 |
| 2.5 | 3.29 | 3.27 | 3.29 | 0.01 | -0.04 | 0.01 | 0.00 | 0.00 | 0.00 | 0.00 | 0.00 | 0.00 | 1.813 | 0.000 | 0.00 | 8.4 |
| 2.6 | 3.32 | 3.30 | 3.33 | 0.00 | -0.04 | 0.01 | 0.00 | 0.00 | 0.00 | 0.00 | 0.00 | 0.00 | 1.821 | 0.000 | 0.00 | 8.5 |
| 2.7 | 3.36 | 3.34 | 3.37 | 0.00 | -0.05 | 0.01 | 0.00 | 0.00 | 0.00 | 0.00 | 0.00 | 0.00 | 1.831 | 0.000 | 0.00 | 8.6 |
| 2.8 | 3.41 | 3.38 | 3.43 | 0.00 | -0.05 | 0.01 | 0.00 | 0.00 | 0.00 | 0.00 | 0.00 | 0.00 | 1.845 | 0.000 | 0.00 | 8.8 |
| 2.9 | 3.47 | 3.40 | 3.43 | 0.00 | -0.06 | 0.00 | 0.02 | 0.07 | 0.17 | 0.00 | 0.00 | 0.02 | 1.852 | 0.023 | 0.68 | 8.9 |
| 3.0 | 3.60 | 3.46 | 3.50 | -0.03 | -0.13 | 0.01 | 0.06 | 0.06 | 0.09 | 0.01 | 0.03 | 0.01 | 1.876 | 0.019 | 0.58 | 9.3 |
| 3.1 | 3.37 | 3.42 | 3.38 | 0.05 | 0.01 | -0.02 | 0.38 | 0.08 | 0.23 | -0.09 | -0.22 | 0.03 | 1.842 | 0.062 | 1.95 | 8.9 |
| 3.2 | 3.34 | 3.40 | 3.34 | 0.05 | -0.03 | -0.02 | 0.15 | 0.14 | 0.17 | -0.02 | -0.04 | 0.02 | 1.834 | 0.041 | 1.34 | 8.7 |
| 3.3 | 3.46 | 3.47 | 3.43 | 0.02 | -0.02 | 0.01 | 0.04 | 0.02 | 0.03 | 0.01 | -0.02 | 0.00 | 1.858 | 0.007 | 0.23 | 9.0 |
| 3.4 | 3.34 | 3.52 | 3.41 | 0.03 | 0.10 | 0.00 | 0.06 | 0.01 | 0.04 | 0.00 | -0.05 | 0.00 | 1.849 | 0.010 | 0.36 | 8.9 |
| 3.5 | 3.54 | 3.57 | 3.53 | 0.03 | 0.00 | -0.01 | 0.02 | 0.03 | 0.03 | -0.01 | 0.00 | 0.01 | 1.883 | 0.007 | 0.26 | 9.4 |
| 3.6 | 3.63 | 3.69 | 3.69 | 0.01 | -0.03 | -0.01 | 0.03 | 0.05 | 0.03 | 0.00 | 0.00 | -0.01 | 1.916 | 0.009 | 0.32 | 9.9 |
| 3.7 | 3.66 | 3.71 | 3.65 | 0.01 | -0.02 | 0.02 | 0.06 | 0.07 | 0.05 | 0.00 | -0.02 | 0.01 | 1.916 | 0.016 | 0.58 | 9.9 |
| 3.8 | 3.75 | 3.75 | 3.73 | 0.02 | -0.02 | 0.01 | 0.06 | 0.06 | 0.05 | 0.00 | -0.01 | 0.01 | 1.935 | 0.014 | 0.54 | 10.1 |
| 3.9 | 3.78 | 3.79 | 3.82 | 0.00 | -0.03 | -0.02 | 0.09 | 0.08 | 0.07 | -0.01 | -0.01 | 0.01 | 1.949 | 0.020 | 0.81 | 10.4 |
| 4.0 | 3.86 | 3.89 | 3.88 | 0.00 | -0.04 | -0.01 | 0.14 | 0.16 | 0.10 | 0.00 | -0.01 | -0.01 | 1.969 | 0.034 | 1.36 | 10.7 |
| 4.1 | 3.95 | 3.95 | 4.04 | 0.00 | -0.07 | -0.01 | 0.12 | 0.19 | 0.12 | -0.02 | -0.01 | -0.02 | 1.995 | 0.036 | 1.49 | 11.1 |
| 4.2 | 4.04 | 4.03 | 4.05 | 0.00 | -0.03 | 0.00 | 0.13 | 0.14 | 0.28 | 0.00 | -0.08 | 0.00 | 2.011 | 0.046 | 1.94 | 11.3 |
| 4.3 | 4.27 | 4.35 | 4.24 | -0.09 | 0.07 | -0.03 | 0.17 | 0.27 | 0.27 | -0.04 | 0.01 | 0.00 | 2.071 | 0.057 | 2.48 | 12.2 |
| 4.4 | 4.38 | 4.29 | 4.20 | 0.10 | -0.09 | 0.01 | 0.20 | 0.39 | 0.35 | -0.06 | 0.03 | 0.00 | 2.073 | 0.076 | 3.38 | 12.2 |
| 4.5 | 4.47 | 4.27 | 4.30 | -0.01 | -0.16 | -0.01 | 0.69 | 0.56 | 0.40 | 0.20 | -0.07 | 0.02 | 2.089 | 0.132 | 6.03 | 12.6 |
| 4.6 | 4.47 | 4.37 | 4.45 | -0.07 | -0.12 | -0.02 | 0.66 | 0.69 | 0.55 | -0.13 | -0.12 | -0.07 | 2.110 | 0.150 | 7.01 | 13.0 |
| 4.7 | 4.50 | 4.17 | 4.55 | -0.10 | -0.10 | 0.07 | 0.58 | 0.84 | 0.50 | -0.03 | -0.04 | -0.13 | 2.104 | 0.153 | 7.27 | 12.9 |
| 4.8 | 4.91 | 4.34 | 4.76 | -0.07 | -0.07 | 0.06 | 0.71 | 0.61 | 0.88 | -0.18 | -0.23 | 0.10 | 2.168 | 0.170 | 8.25 | 13.8 |
| 4.9 | 4.97 | 4.81 | 4.80 | 0.18 | -0.13 | 0.00 | 1.13 | 0.95 | 0.93 | -0.24 | -0.07 | -0.11 | 2.216 | 0.227 | 11.25 | 14.7 |
| 5.0 | 5.14 | 4.65 | 4.89 | 0.05 | -0.17 | 0.09 | 1.58 | 1.19 | 1.17 | 0.00 | -0.31 | 0.02 | 2.231 | 0.294 | 14.92 | 15.2 |
| 5.1 | 4.86 | 4.82 | 4.75 | -0.05 | 0.17 | -0.04 | 1.80 | 1.20 | 1.33 | -0.10 | -0.27 | 0.18 | 2.217 | 0.326 | 16.83 | 15.3 |
| 5.2 | 4.97 | 4.84 | 4.99 | 0.14 | 0.19 | -0.06 | 2.15 | 1.49 | 1.71 | 0.11 | -0.23 | 0.15 | 2.256 | 0.396 | 20.87 | 16.2 |
| 5.3 | 4.42 | 4.53 | 5.06 | 0.19 | 0.15 | -0.31 | 2.11 | 1.58 | 1.85 | -0.14 | -0.24 | 0.08 | 2.201 | 0.420 | 22.54 | 15.6 |
| 5.4 | 4.43 | 4.94 | 4.71 | 0.11 | 0.16 | -0.41 | 2.23 | 1.70 | 2.21 | 0.26 | -0.10 | -0.19 | 2.215 | 0.462 | 25.28 | 16.0 |
| 5.5 | 4.20 | 4.74 | 5.03 | -0.13 | 0.12 | 0.12 | 2.40 | 1.82 | 2.50 | -0.03 | 0.05 | -0.33 | 2.216 | 0.505 | 28.14 | 16.4 |
| 5.6 | 4.21 | 4.54 | 4.14 | 0.20 | 0.23 | 0.04 | 2.34 | 3.70 | 2.70 | -0.63 | -0.20 | -0.14 | 2.178 | 0.669 | 37.97 | 17.5 |
| 5.7 | 4.35 | 4.35 | 4.17 | 0.29 | 0.21 | 0.04 | 2.84 | 2.14 | 3.29 | 0.29 | -0.07 | 0.10 | 2.166 | 0.636 | 36.76 | 17.0 |
| 5.8 | 3.71 | 4.11 | 3.49 | 0.04 | 0.22 | 0.03 | 2.70 | 2.87 | 2.94 | 0.24 | 0.09 | -0.11 | 2.060 | 0.689 | 40.48 | 16.2 |
| 5.9 | 3.40 | 3.63 | 3.51 | 0.18 | 0.11 | 0.12 | 2.63 | 2.71 | 2.97 | 0.16 | 0.22 | -0.07 | 1.999 | 0.694 | 41.50 | 15.6 |
| 6.0 | 3.71 | 3.70 | 3.50 | 0.08 | 0.00 | 0.06 | 2.72 | 2.99 | 2.54 | 0.25 | 0.07 | -0.23 | 2.025 | 0.679 | 41.31 | 15.7 |
| 6.1 | 3.55 | 3.58 | 3.67 | 0.05 | 0.06 | 0.11 | 2.66 | 2.69 | 3.25 | 0.18 | 0.03 | 0.20 | 2.024 | 0.708 | 43.80 | 16.1 |
| 6.2 | 3.59 | 3.51 | 3.10 | -0.09 | 0.03 | 0.00 | 2.89 | 2.65 | 2.80 | 0.33 | -0.10 | -0.26 | 1.974 | 0.705 | 44.28 | 15.5 |
| 6.3 | 2.66 | 3.28 | 2.91 | -0.34 | 0.07 | 0.00 | 2.27 | 2.83 | 2.44 | 0.13 | -0.05 | 0.01 | 1.847 | 0.680 | 43.45 | 13.8 |
| 6.4 | 2.86 | 2.92 | 2.89 | -0.27 | 0.28 | 0.10 | 2.63 | 2.81 | 2.82 | -0.01 | 0.17 | -0.09 | 1.855 | 0.742 | 48.12 | 14.8 |
| 6.5 | 2.97 | 2.69 | 2.63 | -0.18 | 0.14 | 0.17 | 2.29 | 2.45 | 2.43 | -0.09 | 0.04 | 0.00 | 1.791 | 0.667 | 43.91 | 13.0 |
| 6.6 | 2.80 | 2.90 | 2.82 | -0.18 | 0.17 | 0.11 | 2.50 | 2.62 | 2.56 | -0.15 | 0.05 | 0.07 | 1.826 | 0.701 | 46.91 | 13.8 |
| 6.7 | 3.03 | 2.91 | 2.91 | 0.02 | -0.09 | -0.03 | 2.26 | 2.29 | 2.29 | -0.10 | 0.25 | 0.04 | 1.828 | 0.623 | 42.32 | 12.8 |
| 6.8 | 2.83 | 2.95 | 2.69 | -0.14 | 0.03 | 0.07 | 2.53 | 2.45 | 2.36 | -0.16 | 0.09 | 0.03 | 1.811 | 0.676 | 46.56 | 13.3 |
| 6.9 | 2.85 | 2.91 | 2.75 | 0.18 | 0.01 | 0.23 | 2.26 | 2.20 | 2.44 | -0.16 | 0.17 | 0.02 | 1.802 | 0.638 | 44.63 | 12.8 |
| 7.0 | 2.67 | 2.76 | 2.67 | 0.23 | 0.06 | 0.17 | 2.38 | 2.53 | 2.35 | -0.27 | 0.01 | 0.21 | 1.778 | 0.680 | 48.22 | 13.1 |
| 7.1 | 2.99 | 2.88 | 2.44 | 0.35 | 0.14 | 0.06 | 2.25 | 2.44 | 2.16 | 0.00 | 0.11 | 0.14 | 1.782 | 0.641 | 46.10 | 12.6 |
| 7.2 | 2.77 | 2.76 | 2.74 | 0.24 | -0.18 | 0.01 | 2.58 | 2.89 | 2.26 | 0.04 | 0.05 | 0.07 | 1.807 | 0.713 | 52.04 | 13.8 |
| 7.3 | 2.91 | 2.67 | 2.75 | 0.19 | 0.07 | -0.03 | 2.41 | 2.38 | 2.09 | 0.19 | 0.02 | 0.22 | 1.786 | 0.642 | 47.51 | 12.6 |
| 7.4 | 2.58 | 2.62 | 2.67 | -0.03 | -0.03 | -0.25 | 2.40 | 2.71 | 2.28 | -0.03 | 0.27 | 0.22 | 1.764 | 0.698 | 52.37 | 13.3 |
| 7.5 | 2.67 | 2.29 | 2.57 | 0.32 | -0.32 | -0.27 | 2.56 | 2.60 | 2.29 | 0.11 | 0.19 | -0.06 | 1.738 | 0.715 | 54.34 | 13.3 |
| 7.6 | 2.74 | 2.56 | 2.84 | 0.02 | -0.27 | -0.06 | 2.84 | 2.56 | 2.21 | 0.34 | -0.10 | -0.17 | 1.793 | 0.707 | 54.47 | 13.6 |
| 7.7 | 2.44 | 2.33 | 2.70 | 0.06 | 0.04 | 0.03 | 2.83 | 2.62 | 2.16 | 0.04 | 0.13 | 0.11 | 1.737 | 0.729 | 56.92 | 13.5 |
| 7.8 | 2.22 | 2.24 | 2.77 | 0.00 | -0.17 | -0.35 | 2.43 | 2.26 | 1.99 | 0.17 | -0.07 | 0.08 | 1.688 | 0.660 | 52.20 | 12.1 |
| 7.9 | 2.68 | 2.83 | 3.66 | 0.12 | -0.10 | -0.29 | 2.40 | 2.39 | 2.76 | 0.18 | -0.12 | -0.17 | 1.873 | 0.672 | 53.85 | 13.9 |
| 8.0 | 2.67 | 3.09 | 2.93 | -0.09 | 0.18 | -0.29 | 2.79 | 2.70 | 3.59 | -0.12 | 0.31 | -0.50 | 1.882 | 0.803 | 65.14 | 15.8 |
| 8.1 | 2.18 | 1.98 | 2.44 | 0.24 | -0.25 | 0.13 | 2.75 | 2.64 | 3.12 | -0.18 | 0.13 | -0.24 | 1.701 | 0.834 | 68.47 | 15.0 |
| 8.2 | 1.98 | 2.57 | 2.42 | 0.02 | -0.34 | -0.02 | 2.85 | 2.64 | 2.95 | 0.15 | -0.20 | -0.22 | 1.729 | 0.814 | 67.64 | 14.8 |
| 8.3 | 2.01 | 1.74 | 1.98 | 0.26 | 0.02 | 0.35 | 2.89 | 3.10 | 2.93 | 0.25 | -0.10 | -0.24 | 1.649 | 0.901 | 75.83 | 15.8 |
| 8.4 | 1.52 | 1.94 | 2.02 | -0.02 | -0.16 | 0.52 | 3.24 | 2.73 | 3.22 | 0.15 | 0.14 | 0.11 | 1.641 | 0.932 | 79.34 | 16.5 |
| 8.5 | 1.42 | 1.67 | 1.91 | -0.10 | -0.14 | 0.06 | 2.99 | 3.00 | 3.40 | 0.39 | -0.07 | 0.16 | 1.614 | 0.970 | 83.54 | 16.9 |
| 8.6 | 1.59 | 1.48 | 1.10 | -0.07 | 0.00 | 0.06 | 2.19 | 2.82 | 3.01 | -0.01 | -0.23 | 0.39 | 1.484 | 0.901 | 78.50 | 14.9 |
| 8.7 | 1.50 | 1.35 | 1.05 | -0.11 | -0.09 | -0.21 | 2.54 | 2.60 | 2.49 | 0.21 | -0.10 | 0.10 | 1.441 | 0.882 | 77.77 | 14.6 |
| 8.8 | 1.21 | 1.19 | 1.26 | 0.12 | -0.08 | -0.17 | 2.40 | 2.24 | 2.15 | 0.18 | -0.21 | 0.02 | 1.377 | 0.822 | 73.34 | 12.9 |
| 8.9 | 1.17 | 1.33 | 1.20 | -0.27 | 0.12 | -0.21 | 2.21 | 2.48 | 2.40 | 0.25 | -0.13 | 0.03 | 1.397 | 0.846 | 76.28 | 13.7 |
| 9.0 | 1.36 | 1.13 | 1.24 | -0.20 | -0.08 | -0.11 | 2.26 | 2.42 | 2.17 | -0.13 | -0.07 | -0.07 | 1.385 | 0.824 | 75.17 | 13.1 |
| 9.1 | 1.33 | 1.10 | 1.29 | -0.22 | -0.10 | -0.03 | 2.09 | 2.16 | 2.17 | 0.02 | -0.19 | -0.04 | 1.363 | 0.785 | 72.44 | 12.1 |
| 9.2 | 1.26 | 1.24 | 1.24 | -0.01 | 0.03 | -0.09 | 2.32 | 2.14 | 2.02 | -0.08 | -0.07 | -0.04 | 1.367 | 0.789 | 73.59 | 12.2 |
| 9.3 | 0.95 | 1.20 | 1.34 | 0.02 | 0.04 | 0.04 | 2.23 | 2.09 | 2.08 | 0.15 | -0.15 | -0.02 | 1.340 | 0.796 | 75.02 | 12.3 |
| 9.4 | 1.23 | 1.25 | 1.45 | -0.13 | -0.10 | -0.08 | 1.85 | 1.98 | 1.92 | 0.00 | -0.03 | -0.02 | 1.348 | 0.712 | 67.84 | 10.5 |
| 9.5 | 1.21 | 1.21 | 1.34 | -0.05 | 0.02 | -0.03 | 1.76 | 1.96 | 2.16 | 0.04 | -0.07 | -0.02 | 1.337 | 0.733 | 70.60 | 10.8 |
| 9.6 | 1.20 | 1.29 | 1.43 | -0.11 | 0.07 | 0.04 | 1.86 | 1.82 | 2.03 | 0.07 | -0.13 | 0.09 | 1.344 | 0.707 | 68.79 | 10.4 |
| 9.7 | 1.26 | 1.14 | 1.26 | -0.06 | 0.08 | -0.04 | 1.82 | 1.87 | 2.02 | 0.04 | -0.01 | -0.08 | 1.320 | 0.722 | 70.96 | 10.6 |
| 9.8 | 1.28 | 1.32 | 1.22 | -0.02 | 0.09 | 0.03 | 1.65 | 1.50 | 1.91 | -0.02 | -0.02 | 0.01 | 1.301 | 0.649 | 64.45 | 9.0 |
| 9.9 | 1.15 | 1.05 | 0.94 | 0.00 | -0.04 | -0.06 | 1.72 | 1.67 | 1.77 | 0.03 | 0.07 | 0.05 | 1.237 | 0.696 | 69.82 | 9.9 |
| 10.0 | 1.16 | 1.34 | 1.18 | -0.06 | 0.03 | 0.05 | 1.53 | 1.54 | 1.63 | -0.05 | 0.02 | -0.12 | 1.267 | 0.617 | 62.57 | 8.2 |
| 10.1 | 1.31 | 1.33 | 1.13 | 0.01 | 0.09 | 0.03 | 1.64 | 1.67 | 1.63 | 0.03 | -0.17 | -0.02 | 1.290 | 0.638 | 65.35 | 8.7 |
| 10.2 | 1.21 | 1.28 | 1.19 | -0.08 | 0.05 | 0.03 | 1.51 | 1.56 | 1.58 | 0.02 | 0.02 | 0.01 | 1.266 | 0.613 | 63.34 | 8.1 |
| 10.3 | 1.24 | 1.22 | 1.27 | -0.09 | -0.04 | 0.04 | 1.52 | 1.71 | 1.52 | 0.02 | 0.03 | -0.01 | 1.277 | 0.622 | 64.89 | 8.3 |
| 10.4 | 1.41 | 1.32 | 1.20 | -0.06 | 0.07 | -0.03 | 1.65 | 1.60 | 1.60 | 0.04 | -0.09 | 0.02 | 1.301 | 0.620 | 65.37 | 8.4 |
| 10.5 | 1.42 | 1.41 | 1.25 | -0.08 | -0.01 | -0.05 | 1.54 | 1.50 | 1.32 | 0.06 | -0.01 | 0.00 | 1.295 | 0.561 | 59.73 | 7.2 |
| 10.6 | 1.20 | 1.18 | 1.32 | -0.02 | 0.06 | 0.02 | 1.48 | 1.51 | 1.39 | -0.11 | -0.03 | -0.06 | 1.254 | 0.583 | 62.62 | 7.5 |
| 10.7 | 1.22 | 1.32 | 1.30 | -0.03 | 0.06 | 0.01 | 1.48 | 1.38 | 1.33 | 0.01 | -0.01 | 0.05 | 1.259 | 0.555 | 60.15 | 6.9 |
| 10.8 | 1.18 | 1.25 | 1.29 | -0.07 | 0.04 | 0.01 | 1.28 | 1.33 | 1.12 | 0.02 | -0.04 | 0.01 | 1.224 | 0.509 | 55.66 | 6.0 |
| 10.9 | 1.40 | 1.41 | 1.49 | -0.08 | 0.03 | -0.05 | 1.16 | 1.27 | 1.13 | 0.03 | -0.02 | -0.03 | 1.285 | 0.463 | 51.15 | 5.5 |
| 11.0 | 1.48 | 1.42 | 1.56 | -0.14 | 0.06 | 0.00 | 1.22 | 1.40 | 1.26 | -0.04 | -0.03 | 0.01 | 1.315 | 0.492 | 54.80 | 6.1 |
| 11.1 | 1.47 | 1.40 | 1.47 | -0.05 | 0.04 | 0.00 | 1.12 | 1.15 | 1.13 | -0.01 | -0.01 | -0.04 | 1.280 | 0.441 | 49.61 | 5.1 |
| 11.2 | 1.43 | 1.51 | 1.49 | -0.07 | 0.07 | 0.01 | 1.21 | 1.20 | 1.11 | -0.05 | -0.05 | 0.01 | 1.296 | 0.452 | 51.35 | 5.4 |
| 11.3 | 1.52 | 1.43 | 1.60 | -0.04 | 0.02 | 0.00 | 1.05 | 1.13 | 0.98 | 0.03 | -0.06 | -0.03 | 1.296 | 0.405 | 46.42 | 4.7 |
| 11.4 | 1.74 | 1.65 | 1.76 | -0.01 | 0.05 | 0.02 | 1.01 | 1.06 | 0.95 | 0.00 | -0.02 | 0.03 | 1.361 | 0.371 | 42.82 | 4.7 |
| 11.5 | 1.73 | 1.73 | 1.75 | -0.01 | 0.10 | 0.00 | 1.12 | 1.14 | 0.89 | 0.03 | -0.06 | -0.03 | 1.372 | 0.383 | 44.65 | 5.0 |
| 11.6 | 1.79 | 1.75 | 1.92 | -0.06 | 0.07 | -0.03 | 0.95 | 1.06 | 0.92 | 0.04 | 0.01 | -0.01 | 1.394 | 0.350 | 41.10 | 4.8 |
| 11.7 | 1.97 | 1.83 | 2.09 | -0.13 | 0.02 | 0.02 | 1.06 | 0.94 | 0.95 | 0.09 | 0.00 | -0.03 | 1.443 | 0.341 | 40.42 | 5.2 |
| 11.8 | 1.93 | 1.96 | 2.26 | -0.12 | 0.06 | -0.07 | 1.23 | 1.03 | 1.23 | 0.03 | -0.02 | -0.06 | 1.484 | 0.391 | 46.80 | 6.2 |
| 11.9 | 1.85 | 1.97 | 1.92 | -0.18 | 0.09 | 0.06 | 1.03 | 1.04 | 1.27 | 0.03 | -0.02 | -0.07 | 1.437 | 0.387 | 46.71 | 5.7 |
| 12.0 | 2.06 | 2.02 | 2.01 | -0.14 | 0.05 | 0.03 | 1.04 | 1.17 | 1.06 | -0.12 | 0.07 | 0.02 | 1.473 | 0.370 | 45.01 | 5.8 |
| 12.1 | 2.25 | 2.27 | 2.21 | -0.09 | 0.00 | -0.02 | 1.10 | 1.16 | 1.08 | -0.02 | 0.04 | -0.04 | 1.541 | 0.361 | 44.30 | 6.4 |
| 12.2 | 2.30 | 2.29 | 2.54 | -0.08 | -0.02 | 0.01 | 1.14 | 1.24 | 1.19 | 0.02 | 0.04 | 0.01 | 1.588 | 0.375 | 46.40 | 7.1 |
| 12.3 | 2.46 | 2.45 | 2.56 | -0.15 | 0.03 | 0.09 | 1.10 | 1.21 | 1.22 | 0.00 | 0.02 | -0.04 | 1.619 | 0.364 | 45.32 | 7.4 |
| 12.4 | 2.59 | 2.61 | 2.58 | -0.29 | 0.05 | 0.01 | 1.41 | 1.34 | 1.36 | -0.04 | -0.10 | 0.12 | 1.662 | 0.413 | 51.90 | 8.4 |
| 12.5 | 2.54 | 2.63 | 2.88 | -0.16 | 0.04 | -0.10 | 1.49 | 1.39 | 1.50 | -0.14 | -0.08 | -0.03 | 1.695 | 0.430 | 54.51 | 9.0 |
| 12.6 | 2.62 | 2.67 | 2.64 | -0.15 | 0.15 | 0.07 | 1.74 | 1.77 | 1.65 | -0.17 | 0.02 | -0.13 | 1.703 | 0.505 | 64.51 | 9.9 |
| 12.7 | 2.54 | 2.58 | 2.60 | -0.10 | 0.08 | 0.16 | 1.92 | 1.95 | 1.82 | -0.25 | 0.05 | 0.02 | 1.698 | 0.558 | 71.82 | 10.5 |
| 12.8 | 2.39 | 2.40 | 2.53 | -0.05 | 0.07 | -0.03 | 1.88 | 1.95 | 1.94 | -0.19 | 0.06 | 0.10 | 1.665 | 0.578 | 74.98 | 10.4 |
| 13.0 | 2.52 | 2.39 | 2.61 | -0.10 | 0.07 | 0.02 | 1.93 | 2.11 | 1.96 | -0.19 | 0.10 | 0.02 | 1.690 | 0.591 | 77.91 | 10.9 |
| 13.5 | 2.08 | 2.13 | 2.46 | -0.08 | 0.07 | 0.10 | 2.37 | 2.44 | 2.61 | -0.04 | -0.03 | -0.01 | 1.666 | 0.743 | 101.69 | 13.0 |
| 14.0 | 1.80 | 1.58 | 1.93 | -0.11 | -0.02 | 0.15 | 3.10 | 3.20 | 3.28 | -0.07 | 0.06 | -0.01 | 1.646 | 0.970 | 137.61 | 17.1 |
| 14.5 | 1.09 | 0.99 | 0.98 | -0.09 | -0.08 | 0.00 | 3.23 | 3.05 | 3.41 | -0.17 | -0.16 | 0.17 | 1.484 | 1.088 | 159.84 | 19.3 |
| 15.0 | 0.37 | 0.61 | 0.26 | -0.05 | 0.00 | -0.01 | 2.75 | 2.69 | 2.90 | -0.24 | 0.08 | 0.00 | 1.269 | 1.095 | 166.41 | 20.0 |
| 15.5 | 0.28 | 0.33 | -0.06 | 0.06 | 0.01 | -0.02 | 2.58 | 2.53 | 2.47 | -0.04 | 0.03 | -0.01 | 1.165 | 1.085 | 170.42 | 20.6 |
| 16.0 | -0.10 | -0.06 | -0.09 | 0.12 | -0.04 | -0.07 | 2.30 | 2.13 | 1.98 | -0.04 | -0.01 | -0.06 | 1.014 | 1.054 | 170.85 | 21.5 |
| 16.5 | 0.01 | -0.03 | 0.11 | 0.09 | -0.04 | 0.10 | 1.91 | 1.89 | 1.89 | 0.05 | 0.03 | -0.10 | 0.981 | 0.966 | 161.61 | 19.2 |
| 17.0 | -0.12 | -0.06 | 0.03 | 0.03 | -0.04 | 0.04 | 1.97 | 1.87 | 1.93 | 0.09 | -0.07 | 0.04 | 0.968 | 0.993 | 171.17 | 20.4 |
| 17.5 | -0.14 | -0.02 | -0.09 | 0.05 | -0.10 | 0.00 | 1.69 | 1.60 | 1.69 | 0.04 | -0.04 | 0.04 | 0.888 | 0.935 | 165.79 | 20.0 |
| 18.0 | -0.31 | -0.22 | -0.19 | 0.05 | 0.01 | 0.02 | 1.69 | 1.65 | 1.75 | 0.04 | -0.02 | -0.04 | 0.858 | 0.988 | 180.20 | 22.5 |
| 18.5 | -0.37 | -0.26 | -0.35 | -0.01 | 0.09 | 0.05 | 1.47 | 1.48 | 1.40 | 0.02 | 0.01 | -0.04 | 0.760 | 0.952 | 178.51 | 24.1 |
| 19.0 | -0.43 | -0.50 | -0.49 | -0.03 | 0.04 | 0.01 | 1.28 | 1.29 | 1.28 | -0.02 | 0.02 | -0.02 | 0.669 | 0.959 | 184.63 | 27.8 |

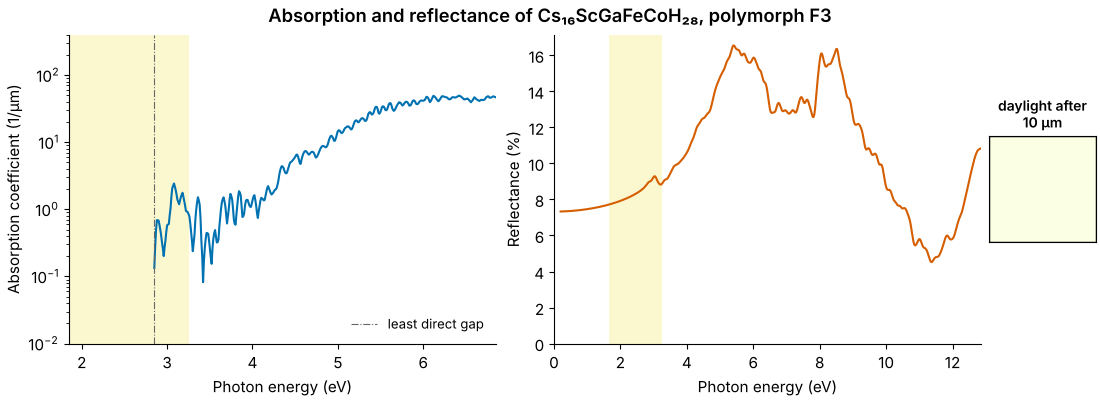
Ordering F3-2 (P1). The absorption coefficient of the mean permittivity (left), and the reflectance face on as a mean over polarisations, smoothed by 0.05 eV (middle), moved up by 1.31 eV to HSE06's gap. Yellow marks the visible range. The square is the colour of daylight after 10 µm of the crystal, with no loss to reflection.

Daylight that has passed 10 µm of the crystal has the CIELAB coordinates L* 100, a* -8, b* 14, which is pale yellow-green. With no shift it has L* 40, a* 4, b* 66, which is yellow. Daylight and the eye are the CIE's standards, D65 and the observer of 1931.

These are the most prominent peaks of the mean ε₂ between bands below 13 eV, after smoothing by 0.1 eV. The shares are those of the transitions within 0.25 eV of each, by the shells on which they start and end.

| Energy (eV) | ε₂ | Largest shares |
| --- | --- | --- |
| 6.08 | 2.79 | H s → Cs d 22% and H s → Fe d 8% |
| 8.10 | 2.97 | H s → Cs d 31% |

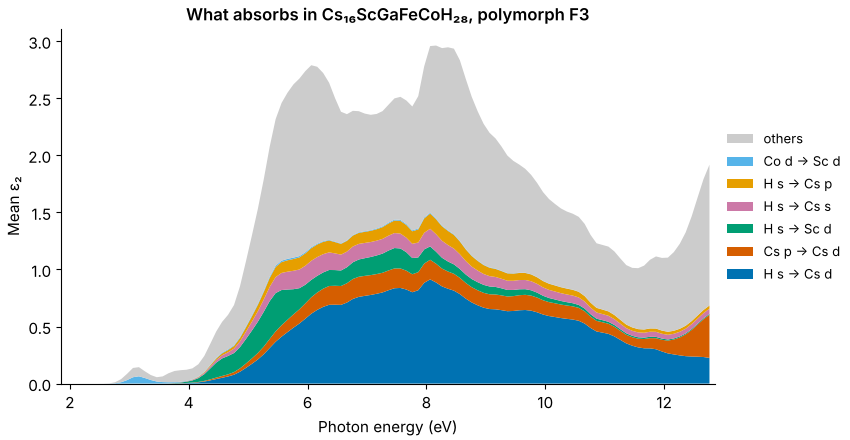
Ordering F3-2 (P1). The mean ε₂, moved up by 1.31 eV to HSE06's gap, smoothed by 0.1 eV and split by the shells on which its transitions start and end. The shares are those at the coarser mesh's points, by the states' weights in the atoms' spheres.

#### Energy loss and films

A fast electron loses energy in proportion to −Im(1/ε), which peaks at a plasmon, where ε₁ passes through zero. A peak at which ε₁ stays far from zero comes from transitions between bands, and the main plasmon can lie above the range shown. Local fields, which are left out, move such peaks, and transitions above 30 eV count here only by their static part. The curve is highest near the end of its range, and isn't reliable there, since local fields can damp such a rise strongly and the calculated bands are running out.

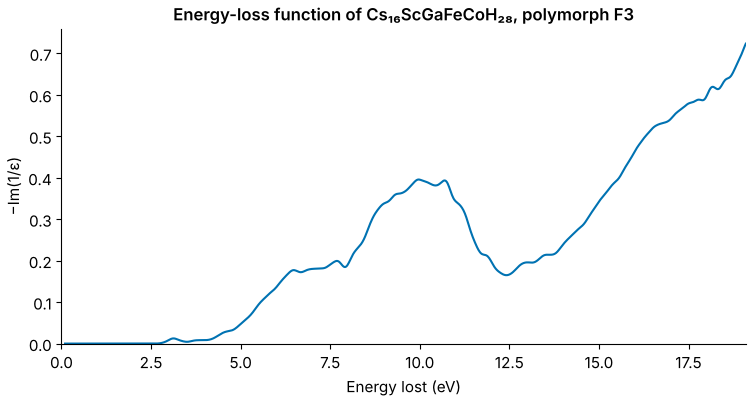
Ordering F3-2 (P1). The loss function of the mean permittivity, as fast electrons would see it at small angles, moved up by 1.31 eV to HSE06's gap, smoothed by 0.1 eV.

| Peak (eV) | −Im(1/ε) | ε₁ there | ε₂ there |
| --- | --- | --- | --- |
| 9.96 | 0.40 | 1.13 | 1.72 |

A free-standing film of thickness d passes the share |(1 − r²) e^(iδ) / (1 − r² e^(2iδ))|² of the light, with r = (√ε − 1)/(√ε + 1) and δ = 2π √ε d/λ. The table gives it in %, for the mean permittivity.

| Wavelength (nm) | 50 nm | 200 nm | 1000 nm |
| --- | --- | --- | --- |
| 193 | 7.5 | 0.0 | 0.0 |
| 248 | 40.1 | 3.7 | 0.0 |
| 355 | 68.0 | 87.2 | 53.2 |
| 405 | 62.7 | 59.2 | 10.0 |
| 486 | 74.5 | 71.4 | 71.5 |
| 589 | 79.9 | 87.2 | 98.1 |
| 656 | 82.7 | 97.5 | 74.2 |
| 1064 | 92.1 | 78.7 | 81.4 |
| 1550 | 96.0 | 74.8 | 84.8 |
| 2500 | 98.4 | 83.1 | 76.5 |

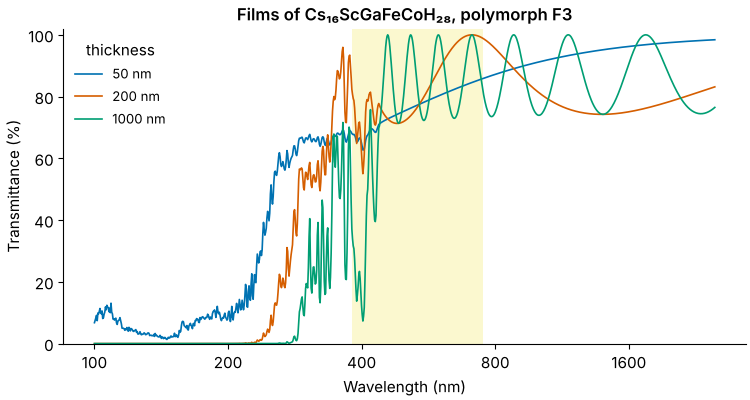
Ordering F3-2 (P1). The transmittance of free-standing films of fine grains, with their interference fringes, moved up by 1.31 eV to HSE06's gap. Yellow marks the visible range.

#### Refractive index

Under the gap the principal indices are the roots of the tensor's eigenvalues, and the birefringence is the greatest less the least. The lattice's part, which lowers the index in the infrared, is left out.

| Wavelength (nm) | Least | Middle | Greatest | Mean | Birefringence |
| --- | --- | --- | --- | --- | --- |
| 486 | 1.807 | 1.814 | 1.830 | 1.817 | 0.023 |
| 589 | 1.780 | 1.787 | 1.798 | 1.788 | 0.018 |
| 656 | 1.771 | 1.777 | 1.787 | 1.778 | 0.017 |
| 1064 | 1.748 | 1.754 | 1.763 | 1.755 | 0.014 |
| 1550 | 1.742 | 1.747 | 1.755 | 1.748 | 0.014 |
| 2500 | 1.738 | 1.744 | 1.751 | 1.744 | 0.013 |
| 5000 | 1.736 | 1.742 | 1.750 | 1.743 | 0.013 |

The Abbe number is (n₅₈₉ − 1)/(n₄₈₆ − n₆₅₆) = 0.7885/0.03878 = 20. Infrared phonons and excitons, which are missing, would both lower it.

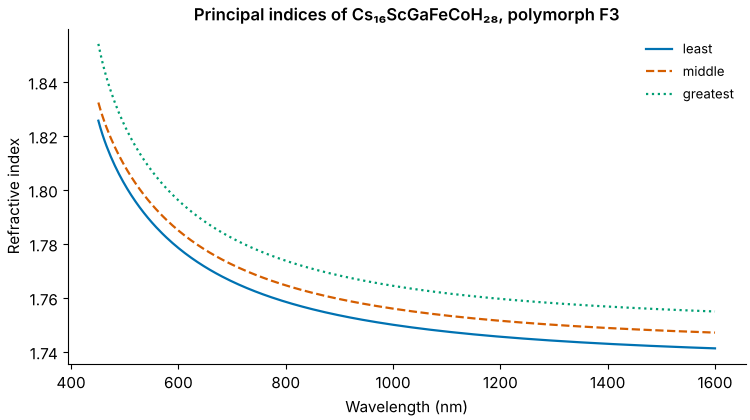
Ordering F3-2 (P1). The three principal refractive indices where the crystal doesn't absorb by direct transitions, moved up by 1.31 eV to HSE06's gap. The lattice's part is left out.

Up to 2.14 eV the mean permittivity fits Sellmeier's form n² = 2.0651 + 0.9703 λ²/(λ² − 0.04993), with λ in µm, and misses by 7.2e-05 as a root mean square. From it come the group index, n − λ dn/dλ, and the dispersion of the group velocity, λ³/(2πc²) d²n/dλ². The lattice's part, which turns the dispersion negative in the infrared, is left out.

| Wavelength (nm) | Index | Group index | Dispersion (fs²/mm) |
| --- | --- | --- | --- |
| 589 | 1.788 | 1.895 | 402 |
| 656 | 1.778 | 1.859 | 327 |
| 1064 | 1.755 | 1.782 | 159 |
| 1550 | 1.748 | 1.760 | 102 |
| 2500 | 1.744 | 1.749 | 61 |

#### As a solar absorber

A film of thickness d with a mirror behind it absorbs the share 1 − exp(−2αd) of each energy in the standard spectrum AM1.5G (ASTM G173, 1000 W/m²), which gives its short-circuit current J. Its dark current is taken as the emission of a perfect absorber with its gap of 2.8407 eV, without spin–orbit coupling, at 300 K: J₀ = 2πq (kT)³ (x² + 2x + 2) exp(−x)/(h³c²) = 6.39e-42 mA/cm², with q the electron's charge and x the gap over kT. So a weak edge lowers the current, and isn't allowed to raise the open-circuit voltage, V = kT ln(J/J₀ + 1)/q. The efficiency is the greatest power on the diode's curve, J × V × the fill factor, over the sunlight's. All the sunlight above the gap would give 2.8 mA/cm² and 6.5%, which is Shockley and Queisser's limit. Defects, reflection and transport are left out.

| Thickness (nm) | J (mA/cm²) | Share of the light above the gap (%) | V (V) | Fill factor | Efficiency (%) |
| --- | --- | --- | --- | --- | --- |
| 50 | 0.22 | 8 | 2.413 | 0.941 | 0.5 |
| 100 | 0.42 | 15 | 2.430 | 0.942 | 1.0 |
| 200 | 0.75 | 27 | 2.445 | 0.942 | 1.7 |
| 500 | 1.40 | 50 | 2.461 | 0.942 | 3.2 |
| 1000 | 1.95 | 70 | 2.469 | 0.942 | 4.5 |
| 2000 | 2.38 | 85 | 2.475 | 0.942 | 5.6 |
| 5000 | 2.68 | 96 | 2.478 | 0.942 | 6.2 |

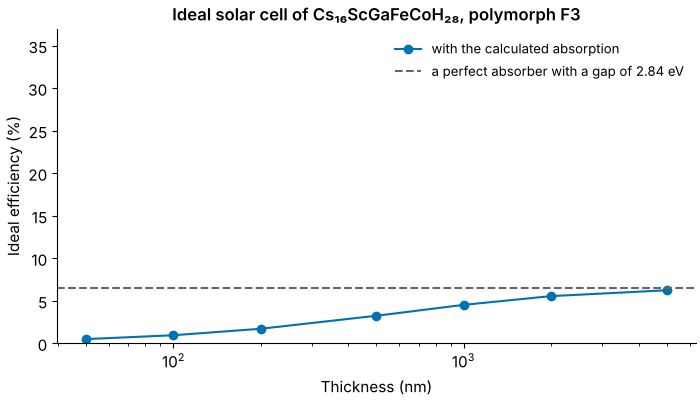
Ordering F3-2 (P1). An ideal solar cell's efficiency against the film's thickness, with two passes of the light and a perfect absorber's dark current.

#### Error bars

Each value was found again from the coarser mesh's spectrum, and with the gap raised by its own error bar. Its error bar is the root of the sum of the two changes' squares. That covers the sampling of the Brillouin zone alone, and not along a₃, where both meshes have the same count. The last column has each value with r²SCAN+rVV10+U's own gap, and so shows how much it hangs on the functional. Neither covers excitons, local fields or the lattice's motion.

|  | Finer mesh | Coarser mesh | Gap raised by its error bar | ± | Shifted by 1.72 eV | With no shift |
| --- | --- | --- | --- | --- | --- | --- |
| Mean electronic permittivity after the shift | 3.035 | 3.030 | 3.022 | 0.014 | 2.946 | 3.411 |
| Least principal permittivity | 3.013 | 3.009 | 3.001 | 0.014 | 2.926 | 3.379 |
| Greatest principal permittivity | 3.059 | 3.053 | 3.046 | 0.015 | 2.968 | 3.447 |
| Mean index at 589 nm | 1.7885 | 1.7868 | 1.7834 | 0.0054 | 1.7544 | – |
| Birefringence at 589 nm without local fields | 0.0179 | 0.0174 | 0.0175 | 0.0007 | 0.0154 | – |
| Abbe number | 20.3 | 20.4 | 21.2 | 0.8 | 25.7 | – |
| Energy at which absorption first reaches 1 per µm (eV) | 3.039 | 3.042 | 3.092 | 0.053 | 3.442 | 1.741 |
| Absorption 0.5 eV above the least direct gap (1/µm) | 1.24 | 0.95 | 1.27 | 0.29 | 1.46 | 0.81 |
| Absorption 1 eV above the least direct gap (1/µm) | 1.80 | 1.83 | 1.85 | 0.06 | 2.14 | 1.36 |
| Ideal solar efficiency of a 500 nm film (%) | 3.25 | 3.23 | 2.84 | 0.41 | 1.36 | 13.38 |
| Ideal solar efficiency of a 2 µm film (%) | 5.56 | 5.63 | 4.99 | 0.58 | 2.24 | 24.68 |
| Solar limit of a perfect absorber with the same gap (%) | 6.54 | 6.54 | 5.88 | 0.66 | 2.59 | 31.77 |
| Reflectance at 589 nm (%) | 8.00 | 7.97 | 7.92 | 0.08 | 7.50 | 9.84 |

The error bar of HSE06's gaps is the 0.0564 eV between its two meshes, and covers the mesh alone.

### Means over the orderings

The weights are scaled to add to one: 0.638 and 0.362. The spread is the weighted standard deviation, and the error bar is the weighted mean of the orderings' own.

|  | F3-1 (P1) | F3-2 (P1) | Weighted mean | Spread |
| --- | --- | --- | --- | --- |
| Gap in r²SCAN+rVV10+U (eV) | 1.38 | 1.53 | 1.44 | 0.07 |
| Least direct gap in r²SCAN+rVV10+U (eV) | 1.39 | 1.54 | 1.44 | 0.07 |
| Gap in HSE06 (eV) | 2.67 | 2.84 | 2.73 ± 0.05 | 0.08 |
| Least direct gap after the shift (eV) | 2.67 | 2.85 | 2.73 ± 0.05 | 0.09 |
| Change of the gap by spin–orbit coupling (eV) | -0.01 | 0.00 | 0.00 | 0.00 |
| Gap in HSE06 with r²SCAN+U's spin–orbit change (eV) | 2.66 | 2.84 | 2.73 ± 0.05 | 0.09 |
| Mean electronic permittivity after the shift | 3.00 | 3.04 | 3.01 ± 0.01 | 0.02 |
| Most that the missing bands could add to it, by the sum rule | 0.16 | 0.15 | 0.16 | 0.00 |
| Least principal permittivity | 2.98 | 3.01 | 2.99 ± 0.01 | 0.02 |
| Greatest principal permittivity | 3.02 | 3.06 | 3.03 ± 0.01 | 0.02 |
| Mean permittivity with no shift | 3.36 | 3.41 | 3.38 | 0.02 |
| Mean index at 589 nm | 1.779 | 1.788 | 1.782 ± 0.004 | 0.005 |
| Birefringence at 589 nm without local fields | 0.019 | 0.018 | 0.019 ± 0.001 | 0.001 |
| Abbe number | 18 | 20 | 19 ± 1 | 1 |
| Energy at which absorption first reaches 1 per µm (eV) | 2.71 | 3.04 | 2.83 ± 0.08 | 0.16 |
| Absorption 0.5 eV above the least direct gap (1/µm) | 0.4 | 1.2 | 0.7 ± 0.2 | 0.4 |
| Absorption 1 eV above the least direct gap (1/µm) | 1.6 | 1.8 | 1.7 ± 0.2 | 0.1 |
| Ideal solar efficiency of a 500 nm film (%) | 4.5 | 3.2 | 4.0 ± 0.4 | 0.6 |
| Ideal solar efficiency of a 2 µm film (%) | 8.1 | 5.6 | 7.2 ± 0.6 | 1.2 |
| Solar limit of a perfect absorber with the same gap (%) | 9.4 | 6.5 | 8.4 ± 0.7 | 1.4 |
| Reflectance at 589 nm (%) | 7.9 | 8.0 | 7.9 ± 0.1 | 0.1 |

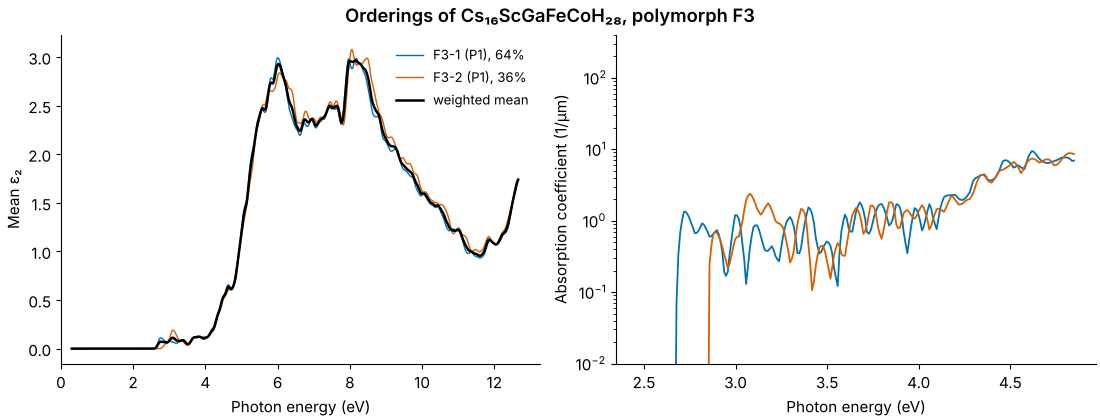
The mean ε₂ of each ordering, with the weight that it stands for at 300 K, and their weighted mean, smoothed by 0.05 eV (left), and each one's absorption near its edge (right). Any shift is each ordering's own.

### Limits

The shift rests on HSE06. Another hybrid can give another gap, which the error bars don't cover.

Local fields differ between the axes, so they can change the birefringence by far more than its error bar here. A self-consistent response to a field includes them, and this spectrum doesn't.

Transitions within an open shell (d–d or f–f), which are weak but can set a crystal's colour, aren't described by independent electrons. Nor are the multiplets and the pull of a hole left in such a shell, so an edge that starts on one is rough.



Further known sources of error: the limited number of empty bands.

## Carrier masses of Cs16ScGaFeCoH28 (F3)

The bands are VASP's, in r²SCAN, with a Hubbard U where the polymorph has one.

The values are those of one ordering, F3-1, which stands for 64% of the polymorph at 300 K. The other orderings are left out, and so is the scattering by disorder.

### The bands

The cell, in Å, is the one relaxed in r²SCAN+rVV10, with 48 atoms. Tensors below are in its Cartesian frame, directions in square brackets are the nearest short multiples of its vectors, within 8°, and k-points are fractions of its reciprocal vectors.

```
   10.3430     0.0079    -0.0060
    3.3997     9.8291     0.0002
    1.8371     4.7996    10.5537
```

The density was found in r²SCAN+U without spin–orbit coupling, in VASP, with plane waves to 500 eV on a 3×3×3 mesh. rVV10, which serves the forces, is left out. U − J is 1.5 eV on Fe d, as fixed by matching HSE06's moment in this compound. The moments were started parallel, which needn't be the lowest order, and the cell ended with 1.0 μB. That state is kept at every temperature. That parts the two spins' edges by 384 meV for holes and 4 meV for electrons. Once heat disorders the moments both spins would count alike, which can double a band's effective density of states and add up to (k/e) ln 2 to the size of its Seebeck coefficient.

VASP printed these iterations, with the energy, its change and the residuals:

```
       N       E                     dE             d eps       ncg     rms          rms(c)
DAV:   1     0.245968727072E+04    0.24597E+04   -0.84226E+04 10935   0.131E+03
DAV:   2    -0.202220050643E+03   -0.26619E+04   -0.25214E+04 16770   0.592E+02
DAV:   3    -0.652576216802E+03   -0.45036E+03   -0.44574E+03 18120   0.229E+02
DAV:   4    -0.675976744023E+03   -0.23401E+02   -0.23266E+02 15750   0.559E+01
DAV:   5    -0.677233685487E+03   -0.12569E+01   -0.12521E+01 16095   0.162E+01
DAV:   6    -0.677316255305E+03   -0.82570E-01   -0.82057E-01 14325   0.336E+00    0.462E+01
DAV:   7    -0.605056633356E+03    0.72260E+02   -0.11793E+02 16110   0.959E+01    0.289E+01
DAV:   8    -0.598545034502E+03    0.65116E+01   -0.17550E+01 17280   0.508E+01    0.233E+01
DAV:   9    -0.590380676169E+03    0.81644E+01   -0.41848E+01 15000   0.228E+01    0.360E+01
DAV:  10    -0.589433845512E+03    0.94683E+00   -0.63935E+01 15930   0.122E+01    0.137E+01
DAV:  11    -0.589848779422E+03   -0.41493E+00   -0.22510E+00 15465   0.111E+01    0.979E+00
DAV:  12    -0.590182246381E+03   -0.33347E+00   -0.93319E-01 15795   0.885E+00    0.695E+00
DAV:  13    -0.589959859982E+03    0.22239E+00   -0.77271E-01 16320   0.641E+00    0.186E+00
DAV:  14    -0.589968593794E+03   -0.87338E-02   -0.24265E-01 16950   0.265E+00    0.110E+00
DAV:  15    -0.589971400545E+03   -0.28068E-02   -0.15927E-02 15135   0.420E-01    0.107E+00
DAV:  16    -0.589970772045E+03    0.62850E-03   -0.52276E-03 15405   0.468E-01    0.833E-01
DAV:  17    -0.589970724911E+03    0.47134E-04   -0.31440E-02 14295   0.108E+00    0.429E-01
DAV:  18    -0.589971409835E+03   -0.68492E-03   -0.71933E-03 15585   0.379E-01    0.286E-01
DAV:  19    -0.589971728267E+03   -0.31843E-03   -0.65843E-04 13785   0.139E-01    0.234E-01
DAV:  20    -0.589972906864E+03   -0.11786E-02   -0.24962E-03 14685   0.308E-01    0.166E-01
DAV:  21    -0.589974089929E+03   -0.11831E-02   -0.39769E-03 15405   0.356E-01    0.139E-01
DAV:  22    -0.589974903761E+03   -0.81383E-03   -0.16703E-03 14820   0.213E-01    0.124E-01
DAV:  23    -0.589975861124E+03   -0.95736E-03   -0.25823E-03 12255   0.305E-01    0.118E-01
DAV:  24    -0.589976954134E+03   -0.10930E-02   -0.73192E-03 13035   0.485E-01    0.114E-01
DAV:  25    -0.589977973114E+03   -0.10190E-02   -0.58253E-03 12840   0.455E-01    0.994E-02
DAV:  26    -0.589977967641E+03    0.54734E-05   -0.18066E-02 14760   0.793E-01    0.102E-01
DAV:  27    -0.589979586109E+03   -0.16185E-02   -0.30857E-03 13695   0.299E-01    0.676E-02
DAV:  28    -0.589980035570E+03   -0.44946E-03   -0.44891E-04 12150   0.132E-01    0.496E-02
DAV:  29    -0.589980048395E+03   -0.12825E-04   -0.19497E-03 12405   0.281E-01    0.469E-02
DAV:  30    -0.589980268952E+03   -0.22056E-03   -0.23798E-04 11520   0.863E-02    0.297E-02
DAV:  31    -0.589980233974E+03    0.34978E-04   -0.94096E-04 12315   0.202E-01    0.319E-02
DAV:  32    -0.589980333431E+03   -0.99456E-04   -0.68616E-05  9600   0.462E-02    0.214E-02
DAV:  33    -0.589980334435E+03   -0.10041E-05   -0.32881E-05  7485   0.703E-02
   1 F= -.58998033E+03 E0= -.58998033E+03  d E =-.930237E-77  mag=     0.9997
```

Transport needs the bands' slopes within a few kT of each edge, which a uniform mesh smooths over where a valley is narrow. So the levels were found on a 4×6×4 mesh. No band bends sharply enough near an edge to need a finer spacing there. The mesh has 52 distinct k-points. 10 valence and 24 conduction levels come within 1.2 eV of the edges, and BoltzTraP2 fitted each by a Fourier series that reaches 99 Å in real space. The density, the levels and the fit took 6496 s on 60 CPUs (AMD EPYC).

These are the levels in eV that VASP returned at those k-points, beginning with the nearest to either edge. V1 is the highest valence level and C1 the lowest conduction level.

| k | V3 | V2 | V1 | C1 | C2 | C3 |
| --- | --- | --- | --- | --- | --- | --- |
| (0.5, 0.5, 0) | 2.1495 | 2.5168 | 2.5385 | 3.9545 | 3.9587 | 4.0489 |
| (0.25, 0.5, 0) | 2.1510 | 2.5193 | 2.5381 | 3.9850 | 3.9883 | 4.0648 |
| (0.5, 0.5, 0.25) | 2.1496 | 2.5178 | 2.5379 | 3.9952 | 3.9969 | 4.0629 |
| (0.25, 0.333, −0.25) | 2.1519 | 2.5192 | 2.5378 | 4.0205 | 4.0213 | 4.0803 |
| (0.25, 0.333, 0) | 2.1517 | 2.5205 | 2.5377 | 4.0162 | 4.0215 | 4.0658 |
| (0.5, 0.333, −0.25) | 2.1508 | 2.5174 | 2.5377 | 4.0025 | 4.0031 | 4.0726 |
| (0, 0.5, 0) | 2.1528 | 2.5215 | 2.5376 | 4.0100 | 4.0105 | 4.0682 |
| (0.25, 0.5, 0.25) | 2.1513 | 2.5201 | 2.5375 | 4.0102 | 4.0113 | 4.0796 |
| (0.25, 0.5, −0.25) | 2.1511 | 2.5198 | 2.5375 | 4.0012 | 4.0020 | 4.0752 |
| (0.5, 0.333, 0) | 2.1507 | 2.5186 | 2.5375 | 3.9805 | 3.9852 | 4.0687 |
| (0, 0.333, −0.25) | 2.1527 | 2.5218 | 2.5373 | 4.0255 | 4.0279 | 4.0956 |
| (0.25, −0.333, 0.25) | 2.1518 | 2.5201 | 2.5372 | 4.0060 | 4.0066 | 4.0958 |
| (0.5, 0.5, 0.5) | 2.1497 | 2.5191 | 2.5372 | 4.0258 | 4.0272 | 4.0923 |
| (0.25, 0.333, 0.5) | 2.1521 | 2.5199 | 2.5371 | 4.0547 | 4.0561 | 4.1034 |
| (0.5, 0.333, 0.5) | 2.1508 | 2.5188 | 2.5371 | 4.0298 | 4.0302 | 4.0960 |
| (0, 0.333, 0) | 2.1526 | 2.5224 | 2.5370 | 4.0336 | 4.0344 | 4.0655 |
| (0, 0.5, 0.25) | 2.1529 | 2.5221 | 2.5369 | 4.0110 | 4.0139 | 4.0806 |
| (0.25, 0.333, 0.25) | 2.1520 | 2.5213 | 2.5369 | 4.0322 | 4.0345 | 4.0936 |
| (0.5, 0.333, 0.25) | 2.1507 | 2.5200 | 2.5369 | 4.0037 | 4.0061 | 4.0932 |
| (0, 0.167, −0.25) | 2.1526 | 2.5229 | 2.5368 | 4.0766 | 4.0786 | 4.1061 |
| (0.25, 0.167, 0.5) | 2.1532 | 2.5202 | 2.5368 | 4.0773 | 4.0777 | 4.1312 |
| (0.25, 0.5, 0.5) | 2.1513 | 2.5208 | 2.5368 | 4.0263 | 4.0279 | 4.0913 |
| (0.25, 0.167, −0.25) | 2.1530 | 2.5210 | 2.5367 | 4.0621 | 4.0630 | 4.1131 |
| (0.25, −0.333, 0) | 2.1518 | 2.5208 | 2.5367 | 3.9987 | 4.0005 | 4.0762 |
| (0, 0, 0.5) | 2.1528 | 2.5230 | 2.5365 | 4.1162 | 4.1162 | 4.1483 |
| (0, 0.167, 0.5) | 2.1526 | 2.5224 | 2.5365 | 4.0807 | 4.0825 | 4.1304 |
| (0.25, −0.333, 0.5) | 2.1517 | 2.5211 | 2.5364 | 4.0164 | 4.0179 | 4.1057 |
| (0, 0.333, 0.5) | 2.1528 | 2.5223 | 2.5363 | 4.0300 | 4.0342 | 4.1089 |
| (0.25, 0.167, 0) | 2.1528 | 2.5222 | 2.5363 | 4.0300 | 4.0334 | 4.1094 |
| (0.5, 0.167, 0.5) | 2.1531 | 2.5193 | 2.5363 | 4.0474 | 4.0476 | 4.1123 |
| (0, 0, 0.25) | 2.1527 | 2.5232 | 2.5362 | 4.0822 | 4.0856 | 4.1359 |
| (0.25, 0.167, 0.25) | 2.1530 | 2.5217 | 2.5362 | 4.0414 | 4.0440 | 4.1299 |
| (0.25, −0.167, 0.25) | 2.1529 | 2.5215 | 2.5362 | 4.0367 | 4.0380 | 4.1092 |
| (0, 0.167, 0) | 2.1526 | 2.5234 | 2.5361 | 4.0561 | 4.0588 | 4.0902 |
| (0, 0.5, 0.5) | 2.1531 | 2.5228 | 2.5361 | 4.0111 | 4.0164 | 4.0985 |
| (0.25, 0, 0.5) | 2.1536 | 2.5214 | 2.5361 | 4.0811 | 4.0815 | 4.1298 |
| (0.25, −0.333, −0.25) | 2.1517 | 2.5218 | 2.5360 | 4.0093 | 4.0107 | 4.0834 |
| (0.5, 0.167, −0.25) | 2.1530 | 2.5196 | 2.5360 | 4.0317 | 4.0321 | 4.1051 |
| (0, 0.333, 0.25) | 2.1527 | 2.5230 | 2.5359 | 4.0392 | 4.0417 | 4.0721 |
| (0.25, −0.167, 0.5) | 2.1529 | 2.5214 | 2.5359 | 4.0447 | 4.0462 | 4.1200 |
| (0.25, 0, 0.25) | 2.1534 | 2.5220 | 2.5358 | 4.0539 | 4.0552 | 4.1256 |
| (0, 0, 0) | 2.1527 | 2.5235 | 2.5357 | 4.0522 | 4.0566 | 4.1231 |
| (0.5, 0, 0.5) | 2.1542 | 2.5201 | 2.5357 | 4.0607 | 4.0609 | 4.1205 |
| (0, 0.167, 0.25) | 2.1525 | 2.5231 | 2.5356 | 4.0642 | 4.0658 | 4.1086 |
| (0.5, 0.167, 0.25) | 2.1529 | 2.5213 | 2.5354 | 4.0179 | 4.0203 | 4.1126 |
| (0.5, 0.167, 0) | 2.1529 | 2.5212 | 2.5353 | 4.0061 | 4.0097 | 4.0938 |
| (0.25, 0, −0.25) | 2.1535 | 2.5223 | 2.5352 | 4.0559 | 4.0571 | 4.1182 |
| (0.25, −0.167, 0) | 2.1529 | 2.5225 | 2.5351 | 4.0235 | 4.0252 | 4.0864 |
| (0.25, 0, 0) | 2.1533 | 2.5229 | 2.5349 | 4.0293 | 4.0322 | 4.1082 |
| (0.5, 0, 0.25) | 2.1541 | 2.5211 | 2.5349 | 4.0356 | 4.0368 | 4.1132 |
| (0.25, −0.167, −0.25) | 2.1528 | 2.5226 | 2.5347 | 4.0310 | 4.0324 | 4.0999 |
| (0.5, 0, 0) | 2.1540 | 2.5223 | 2.5341 | 4.0107 | 4.0142 | 4.0950 |

BoltzTraP2 returned 2.5385 eV for the valence band's top and 3.9547 eV for the conduction band's bottom. Their difference is a gap of 1.416 eV, against 1.062 eV in the run that relaxed the cell, which had rVV10 and other settings, and no Hubbard term. The gap is left as it is, with no hybrid's correction.

A series can swing between its points, so 32 further k-points beside the edges were calculated and kept out of the fit:

| k | V1 calculated | V1 fitted | C1 calculated | C1 fitted |
| --- | --- | --- | --- | --- |
| (−0.007, 0.352, −0.232) | 2.5373 | 2.5373 | 4.0210 | 4.0207 |
| (0.039, 0.323, −0.237) | 2.5374 | 2.5374 | 4.0310 | 4.0308 |
| (0.024, 0.349, −0.298) | 2.5372 | 2.5372 | 4.0240 | 4.0235 |
| (0.102, 0.237, −0.338) | 2.5372 | 2.5372 | 4.0638 | 4.0638 |
| (−0.007, −0.481, 0.018) | 2.5376 | 2.5376 | 4.0103 | 4.0102 |
| (0.039, 0.49, 0.013) | 2.5376 | 2.5376 | 4.0097 | 4.0098 |
| (0.024, −0.485, −0.048) | 2.5375 | 2.5375 | 4.0100 | 4.0098 |
| (0.102, 0.403, −0.088) | 2.5377 | 2.5378 | 4.0139 | 4.0145 |
| (0.243, 0.352, 0.018) | 2.5378 | 2.5378 | 4.0142 | 4.0144 |
| (0.289, 0.323, 0.013) | 2.5377 | 2.5376 | 4.0116 | 4.0109 |
| (0.274, 0.349, −0.048) | 2.5379 | 2.5379 | 4.0048 | 4.0066 |
| (0.352, 0.237, −0.088) | 2.5369 | 2.5369 | 4.0162 | 4.0165 |
| (0.243, −0.481, 0.018) | 2.5380 | 2.5380 | 3.9862 | 3.9860 |
| (0.289, 0.49, 0.013) | 2.5382 | 2.5382 | 3.9799 | 3.9802 |
| (0.274, −0.485, −0.048) | 2.5380 | 2.5381 | 3.9800 | 3.9798 |
| (0.352, 0.403, −0.088) | 2.5383 | 2.5383 | 3.9772 | 3.9802 |
| (0.243, −0.314, 0.018) | 2.5366 | 2.5365 | 4.0028 | 4.0030 |
| (0.289, −0.343, 0.013) | 2.5370 | 2.5369 | 3.9920 | 3.9912 |
| (0.274, −0.318, −0.048) | 2.5364 | 2.5364 | 3.9986 | 3.9985 |
| (0.352, −0.43, −0.088) | 2.5378 | 2.5378 | 3.9753 | 3.9751 |
| (0.493, 0.352, 0.018) | 2.5376 | 2.5377 | 3.9772 | 3.9774 |
| (−0.461, 0.323, 0.013) | 2.5372 | 2.5372 | 3.9830 | 3.9823 |
| (−0.476, 0.349, −0.048) | 2.5376 | 2.5377 | 3.9765 | 3.9768 |
| (−0.398, 0.237, −0.088) | 2.5362 | 2.5361 | 4.0045 | 4.0028 |
| (0.493, −0.481, 0.018) | 2.5385 | 2.5385 | 3.9551 | 3.9552 |
| (−0.461, 0.49, 0.013) | 2.5385 | 2.5385 | 3.9558 | 3.9561 |
| (−0.476, −0.485, −0.048) | 2.5385 | 2.5385 | 3.9580 | 3.9585 |
| (−0.398, 0.403, −0.088) | 2.5380 | 2.5380 | 3.9736 | 3.9730 |
| (0.493, −0.481, 0.268) | 2.5379 | 2.5379 | 3.9991 | 3.9986 |
| (−0.461, 0.49, 0.263) | 2.5378 | 2.5378 | 3.9973 | 3.9976 |
| (−0.476, −0.485, 0.202) | 2.5382 | 2.5381 | 3.9816 | 3.9834 |
| (−0.398, 0.403, 0.162) | 2.5375 | 2.5375 | 3.9845 | 3.9840 |

Over all the bands, weighted by how near each level is to its edge, the root mean square miss is 0.8 meV. The series doesn't overshoot the calculated edges.

### Valleys and band edges

A valley is a minimum of a band's distance from the gap. Minima with a barrier of under 15 meV between them count as one valley, which is placed at a point of symmetry if it holds one, and its depth is that of its lowest point. These lie within 0.3 eV of their edge. Copies are those that symmetry makes, less any that are joined in that way, and more copies or bands hold more carriers at the same energy. Each band here holds one electron to a cell, since the two spins are counted apart.

| Carriers | k | Depth (eV) | Copies | Bands |
| --- | --- | --- | --- | --- |
| holes | (0.5, 0.5, 0) | 0.000 | 1 | 1 |
| holes | (0, 0, 0) | 0.015 | 1 | 1 |
| electrons | (0.5, 0.5, 0) | 0.000 | 1 | 2 |
| electrons | (0.5, 0.5, 0) | 0.094 | 1 | 2 |
| electrons | (0.5, 0.5, 0) | 0.146 | 1 | 1 |
| electrons | (0.5, 0.5, 0.5) | 0.148 | 1 | 1 |
| electrons | (0, 0, 0.5) | 0.297 | 1 | 2 |

The highest valence band is 0.00 eV wide among the calculated points, and the lowest conduction band 0.16 eV.

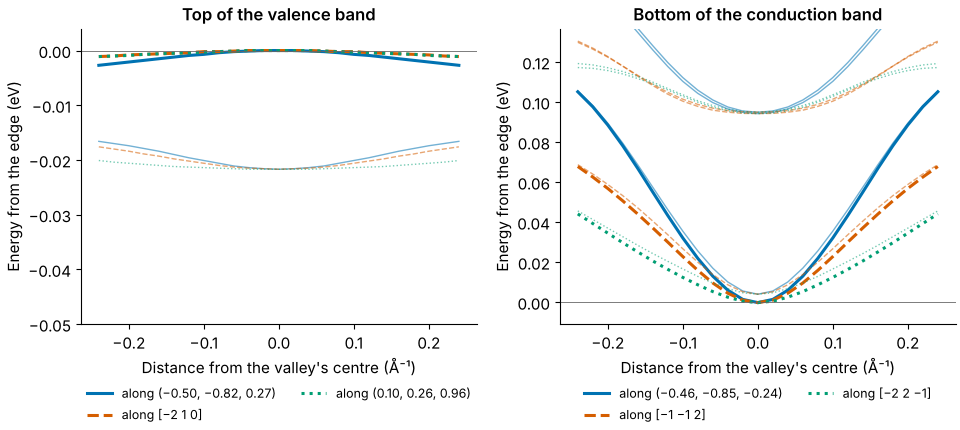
The interpolated bands of Cs16ScGaFeCoH28 (F3) near each edge, in r²SCAN+U, along the three principal axes of that side's conductivity. Thick lines are the band at the edge, and thin ones any of the next three that come into view. The two panels have their own scales.

The band at the holes' edge, in eV from that edge, through k = (0.5, 0.5, 0):

| Distance (Å⁻¹) | Along (−0.50, −0.82, 0.27) | Along [−2 1 0] | Along (0.10, 0.26, 0.96) |
| --- | --- | --- | --- |
| −0.24 | −0.0027 | −0.0011 | −0.0011 |
| −0.22 | −0.0024 | −0.0010 | −0.0010 |
| −0.20 | −0.0021 | −0.0008 | −0.0009 |
| −0.18 | −0.0018 | −0.0007 | −0.0007 |
| −0.16 | −0.0015 | −0.0006 | −0.0006 |
| −0.14 | −0.0012 | −0.0005 | −0.0005 |
| −0.12 | −0.0009 | −0.0004 | −0.0004 |
| −0.10 | −0.0007 | −0.0002 | −0.0003 |
| −0.08 | −0.0004 | −0.0002 | −0.0002 |
| −0.06 | −0.0002 | −0.0001 | −0.0001 |
| −0.04 | −0.0001 | 0.0000 | 0.0000 |
| −0.02 | 0.0000 | 0.0000 | 0.0000 |
| 0.00 | 0.0000 | 0.0000 | 0.0000 |
| 0.02 | 0.0000 | 0.0000 | 0.0000 |
| 0.04 | −0.0001 | 0.0000 | 0.0000 |
| 0.06 | −0.0002 | −0.0001 | −0.0001 |
| 0.08 | −0.0004 | −0.0002 | −0.0002 |
| 0.10 | −0.0007 | −0.0002 | −0.0003 |
| 0.12 | −0.0009 | −0.0004 | −0.0004 |
| 0.14 | −0.0012 | −0.0005 | −0.0005 |
| 0.16 | −0.0015 | −0.0006 | −0.0006 |
| 0.18 | −0.0018 | −0.0007 | −0.0007 |
| 0.20 | −0.0021 | −0.0008 | −0.0009 |
| 0.22 | −0.0024 | −0.0010 | −0.0010 |
| 0.24 | −0.0027 | −0.0011 | −0.0011 |

Its rise is its mean move away from the gap at ±0.04 Å⁻¹, and a parabola has m/mₑ = 3.81 eV Å² × k² over that rise. These masses are the fitted series' at this one point, and the next section's average over all the warm carriers.

| Along | Rise (meV) | Mass (mₑ) |
| --- | --- | --- |
| (−0.50, −0.82, 0.27) | 0.10 | flat |
| [−2 1 0] | 0.00 | flat |
| (0.10, 0.26, 0.96) | 0.00 | flat |

The band at the electrons' edge, in eV from that edge, through k = (0.5, 0.5, 0):

| Distance (Å⁻¹) | Along (−0.46, −0.85, −0.24) | Along [−1 −1 2] | Along [−2 2 −1] |
| --- | --- | --- | --- |
| −0.24 | 0.1051 | 0.0678 | 0.0441 |
| −0.22 | 0.0976 | 0.0625 | 0.0393 |
| −0.20 | 0.0885 | 0.0568 | 0.0345 |
| −0.18 | 0.0781 | 0.0506 | 0.0297 |
| −0.16 | 0.0668 | 0.0440 | 0.0251 |
| −0.14 | 0.0550 | 0.0371 | 0.0206 |
| −0.12 | 0.0433 | 0.0300 | 0.0164 |
| −0.10 | 0.0321 | 0.0228 | 0.0124 |
| −0.08 | 0.0219 | 0.0159 | 0.0087 |
| −0.06 | 0.0130 | 0.0096 | 0.0053 |
| −0.04 | 0.0060 | 0.0045 | 0.0025 |
| −0.02 | 0.0014 | 0.0010 | 0.0005 |
| 0.00 | −0.0002 | −0.0002 | −0.0002 |
| 0.02 | 0.0014 | 0.0010 | 0.0005 |
| 0.04 | 0.0060 | 0.0045 | 0.0025 |
| 0.06 | 0.0130 | 0.0096 | 0.0053 |
| 0.08 | 0.0219 | 0.0159 | 0.0087 |
| 0.10 | 0.0321 | 0.0228 | 0.0124 |
| 0.12 | 0.0433 | 0.0300 | 0.0164 |
| 0.14 | 0.0550 | 0.0371 | 0.0206 |
| 0.16 | 0.0668 | 0.0440 | 0.0251 |
| 0.18 | 0.0781 | 0.0506 | 0.0297 |
| 0.20 | 0.0885 | 0.0568 | 0.0345 |
| 0.22 | 0.0976 | 0.0625 | 0.0393 |
| 0.24 | 0.1051 | 0.0678 | 0.0441 |

Its rises and masses are found in the same way.

| Along | Rise (meV) | Mass (mₑ) |
| --- | --- | --- |
| (−0.46, −0.85, −0.24) | 6.20 | 0.98 |
| [−1 −1 2] | 4.70 | 1.3 |
| [−2 2 −1] | 2.70 | 2.3 |

### Effective masses

The mass that counts for conduction averages over every valley and band that the carriers occupy. With one time τ between collisions, σ = ne²τ/m, so the calculated σ/τ and n give the tensor 1/m without any knowledge of τ.

For holes at 300 K, BoltzTraP2 returned these densities and conductivities, with σ/τ in 10¹⁶ S/(m s):

| Fermi level into the band (eV) | Holes per cm³ | xx | xy | xz | yy | yz | zz |
| --- | --- | --- | --- | --- | --- | --- | --- |
| −0.300 | 1.22×10¹⁶ | 0.0000 | 0.0000 | 0.0000 | 0.0000 | 0.0000 | 0.0000 |
| −0.280 | 2.65×10¹⁶ | 0.0000 | 0.0000 | 0.0000 | 0.0000 | 0.0000 | 0.0000 |
| −0.260 | 5.74×10¹⁶ | 0.0001 | 0.0000 | 0.0000 | 0.0001 | 0.0000 | 0.0000 |
| −0.240 | 1.24×10¹⁷ | 0.0001 | 0.0000 | 0.0000 | 0.0001 | 0.0000 | 0.0001 |
| −0.220 | 2.70×10¹⁷ | 0.0002 | 0.0000 | 0.0000 | 0.0003 | −0.0001 | 0.0001 |
| −0.200 | 5.84×10¹⁷ | 0.0005 | 0.0001 | −0.0001 | 0.0006 | −0.0001 | 0.0003 |
| −0.180 | 1.27×10¹⁸ | 0.0011 | 0.0002 | −0.0001 | 0.0013 | −0.0002 | 0.0006 |
| −0.160 | 2.74×10¹⁸ | 0.0024 | 0.0004 | −0.0003 | 0.0028 | −0.0005 | 0.0012 |
| −0.140 | 5.93×10¹⁸ | 0.0053 | 0.0009 | −0.0006 | 0.0061 | −0.0011 | 0.0026 |
| −0.120 | 1.28×10¹⁹ | 0.0114 | 0.0019 | −0.0012 | 0.0132 | −0.0024 | 0.0056 |
| −0.100 | 2.75×10¹⁹ | 0.0244 | 0.0042 | −0.0025 | 0.0281 | −0.0052 | 0.0120 |
| −0.080 | 5.86×10¹⁹ | 0.0515 | 0.0087 | −0.0053 | 0.0589 | −0.0108 | 0.0252 |

Between those rows, the 1.0×10¹⁷ holes per cm³ of a net doping of 10¹⁷ have this σ/τ, in the same unit:

```
    0.000089     0.000015    -0.000009
    0.000015     0.000104    -0.000019
   -0.000009    -0.000019     0.000044
```

Dividing by ne²/mₑ = 0.2818, also in that unit, gives 1/m in 1/mₑ:

```
    0.00032     0.00005    -0.00003
    0.00005     0.00037    -0.00007
   -0.00003    -0.00007     0.00016
```

Its principal masses are over 30 along (0.50, 0.82, −0.27), over 30 along [2 −1 0] and over 30 along (0.10, 0.26, 0.96). The conductivity mass of grains side by side is their harmonic mean, 3560 mₑ, which says only that the band is flat and its carriers are localised. The Fermi level lies 0.246 eV from the edge, inside the gap, where one parabolic band of free electrons would hold 1.87×10¹⁵ per cm³. The density-of-states mass is therefore (1.00×10¹⁷/1.87×10¹⁵)^(2/3) = 14.2 mₑ.

With four different tenths of the k-points left out of the fit, though never the two at the edges, the conductivity mass is 3598, 3589, 3597 and 3579. Its largest change, 33 mₑ, is taken as the error from the sampling.

For electrons at 300 K, BoltzTraP2 returned these densities and conductivities, with σ/τ in 10¹⁶ S/(m s):

| Fermi level into the band (eV) | Electrons per cm³ | xx | xy | xz | yy | yz | zz |
| --- | --- | --- | --- | --- | --- | --- | --- |
| −0.246 | 1.21×10¹⁶ | 0.0044 | 0.0024 | 0.0001 | 0.0073 | 0.0013 | 0.0041 |
| −0.226 | 2.62×10¹⁶ | 0.0096 | 0.0052 | 0.0003 | 0.0158 | 0.0028 | 0.0088 |
| −0.206 | 5.68×10¹⁶ | 0.0209 | 0.0112 | 0.0006 | 0.0341 | 0.0061 | 0.0192 |
| −0.186 | 1.23×10¹⁷ | 0.0452 | 0.0243 | 0.0013 | 0.0740 | 0.0133 | 0.0415 |
| −0.166 | 2.67×10¹⁷ | 0.0980 | 0.0527 | 0.0027 | 0.1604 | 0.0288 | 0.0899 |
| −0.146 | 5.79×10¹⁷ | 0.2123 | 0.1141 | 0.0059 | 0.3474 | 0.0624 | 0.1948 |
| −0.126 | 1.25×10¹⁸ | 0.4594 | 0.2469 | 0.0129 | 0.7521 | 0.1351 | 0.4215 |
| −0.106 | 2.71×10¹⁸ | 0.9923 | 0.5331 | 0.0281 | 1.6256 | 0.2919 | 0.9103 |
| −0.086 | 5.86×10¹⁸ | 2.1348 | 1.1463 | 0.0614 | 3.5017 | 0.6285 | 1.9574 |
| −0.066 | 1.26×10¹⁹ | 4.5540 | 2.4427 | 0.1355 | 7.4905 | 1.3436 | 4.1713 |
| −0.046 | 2.69×10¹⁹ | 9.5475 | 5.1086 | 0.3031 | 15.7940 | 2.8282 | 8.7265 |
| −0.026 | 5.64×10¹⁹ | 19.3554 | 10.3017 | 0.6895 | 32.3862 | 5.7759 | 17.6174 |

Between those rows, the 1.0×10¹⁷ electrons per cm³ of a net doping of 10¹⁷ have this σ/τ, in the same unit:

```
    0.036710     0.019731     0.001026
    0.019731     0.060073     0.010789
    0.001026     0.010789     0.033691
```

Dividing by ne²/mₑ = 0.2818, also in that unit, gives 1/m in 1/mₑ:

```
    0.13027     0.07002     0.00364
    0.07002     0.21318     0.03829
    0.00364     0.03829     0.11956
```

Its principal masses are 3.8 along (0.46, 0.85, 0.24), 8.4 along [−1 −1 2] and 12 along [2 −2 1]. The conductivity mass of grains side by side is their harmonic mean, 6.48 mₑ. The Fermi level lies 0.192 eV from the edge, inside the gap, where one parabolic band of free electrons would hold 1.52×10¹⁶ per cm³. The density-of-states mass is therefore (1.00×10¹⁷/1.52×10¹⁶)^(2/3) = 3.52 mₑ.

With four different tenths of the k-points left out of the fit, though never the two at the edges, the conductivity mass is 6.579, 6.607, 6.538 and 6.385. Its largest change, 0.13 mₑ, is taken as the error from the sampling. BoltzTraP2's four fits and sums, for both carriers, took 16 s on 4 CPUs (Intel Xeon @ 2.80GHz).

Hotter carriers reach further from the edge, where a band is no longer a parabola and other valleys begin:

| Carriers | T (K) | Lightest | Middle | Heaviest | Conductivity mass | Density-of-states mass |
| --- | --- | --- | --- | --- | --- | --- |
| holes | 300 | over 30 | over 30 | over 30 | over 30 | 14.2 |
| holes | 600 | over 30 | over 30 | over 30 | over 30 | 7.86 |
| holes | 900 | over 30 | over 30 | over 30 | over 30 | 5.51 |
| electrons | 300 | 3.82 | 8.40 | 12.2 | 6.48 | 3.52 |
| electrons | 600 | 7.78 | 19.9 | 22.8 | 13.5 | 4.35 |
| electrons | 900 | 11.8 | over 30 | over 30 | 20.7 | 4.38 |

### The undoped crystal

A band holds carriers as N = 2(m kT/2πħ²)^(3/2) levels at its edge would, with m the density-of-states mass above. Heat then excites nᵢ = √(N_c N_v) exp(−E_g/2kT) of each kind. The gap is 1.416 eV, as these bands have it, and is kept at its value for atoms at rest.

| T (K) | N_c (per cm³) | N_v (per cm³) | E_g/2kT | nᵢ (per cm³) | Fermi level above the valence top (eV) |
| --- | --- | --- | --- | --- | --- |
| 300 | 1.66×10²⁰ | 1.34×10²¹ | 27.39 | 5.99×10⁸ | 0.735 |
| 600 | 6.44×10²⁰ | 1.57×10²¹ | 13.70 | 1.13×10¹⁵ | 0.731 |
| 900 | 1.20×10²¹ | 1.69×10²¹ | 9.13 | 1.54×10¹⁷ | 0.721 |

### Limits

A mass's error bar is its largest change when a tenth of the k-points is left out of the fit. That covers the sampling alone, and not the functional or the model. Spin–orbit coupling is left out of F3-1, though heavy elements make up much of a band edge in the run that relaxed the cell, so that side's mass is uncertain. Any open shell's filling is the one in which the run settled, and wasn't compared with others. No Boltzmann mobility is given. Moments that heat has disordered would scatter the carriers and change their bands, which this calculation leaves out. Whether the crystal can be doped is a question for its defects.

## Thermoelectric transport in Cs16ScGaFeCoH28 (F3)

The bands are VASP's, in r²SCAN, with a Hubbard U where the polymorph has one.

The values are those of one ordering, F3-1, which stands for 64% of the polymorph at 300 K. The other orderings are left out, and so is the scattering by disorder. The bands, and any rates of scattering, are those of the calculation of the carriers.

### From the bands alone

The Seebeck coefficient S is the mean entropy that a carrier takes with it, over its charge. It depends on how the time between collisions changes with energy, and not on its size, so with few carriers, all of one kind, the bands nearly settle it. Rigid bands are filled to each doping. Two simple models show how much it hangs on the scattering: one time for all carriers, and a rate in proportion to the density of states, as sound waves give. σ/τ is the conductivity for each second of that one time. A mean S is tr(σS)/tr σ, in which each direction counts by its conductivity, so off-diagonal terms can put it outside the three entries shown. The second model's rate can turn the sign of S, which is that model's doing and no prediction. Where heat excites about as many carriers as the doping gives, electrons and holes cancel in S, which then hangs on the gap and on the ratio of their times.

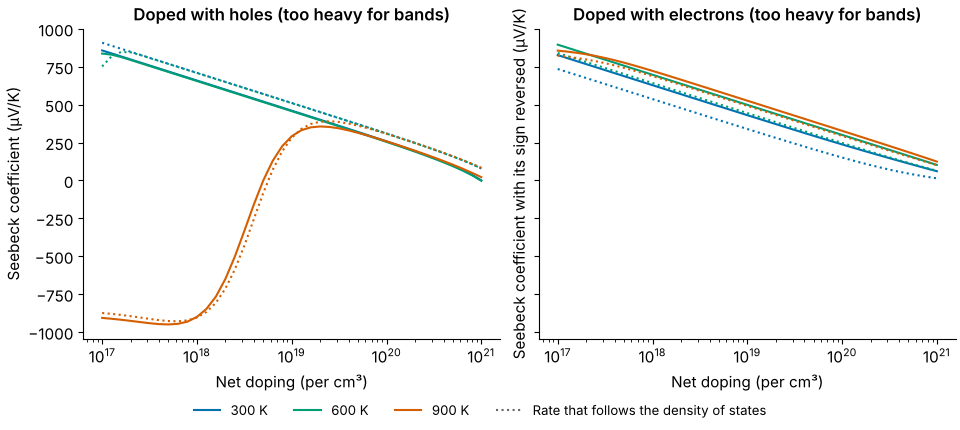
The Seebeck coefficient of Cs16ScGaFeCoH28 (F3) from its bands alone, for grains side by side. Solid lines give every carrier the same time between collisions, and dotted ones a rate of scattering in proportion to the density of states. Where the carriers are too heavy for bands, the values are only formal.

With holes, which are too heavy for band transport, so that these are formal values, BoltzTraP2's sums give the following, with S in μV/K:

| T (K) | Net doping per cm³ | Fermi level into the band (eV) | S xx | S yy | S zz | Mean S | Mean S in the second model | σ/τ (S/(m s)) |
| --- | --- | --- | --- | --- | --- | --- | --- | --- |
| 300 | 10¹⁷ | −0.246 | +871 | +847 | +854 | +858 | +908 | 7.91×10¹¹ |
| 300 | 3×10¹⁷ | −0.217 | +776 | +752 | +759 | +763 | +814 | 2.37×10¹² |
| 300 | 10¹⁸ | −0.186 | +673 | +648 | +655 | +659 | +710 | 7.90×10¹² |
| 300 | 3×10¹⁸ | −0.158 | +578 | +554 | +560 | +564 | +615 | 2.37×10¹³ |
| 300 | 10¹⁹ | −0.126 | +474 | +449 | +456 | +460 | +511 | 7.87×10¹³ |
| 300 | 3×10¹⁹ | −0.098 | +378 | +354 | +361 | +365 | +416 | 2.34×10¹⁴ |
| 300 | 10²⁰ | −0.066 | +271 | +247 | +254 | +258 | +310 | 7.57×10¹⁴ |
| 300 | 3×10²⁰ | −0.034 | +166 | +143 | +150 | +153 | +209 | 2.06×10¹⁵ |
| 300 | 10²¹ | +0.014 | +9 | −9 | −3 | 0 | +79 | 4.22×10¹⁵ |
| 600 | 10¹⁷ | −0.499 | +848 | +831 | +818 | +837 | +752 | 4.32×10¹¹ |
| 600 | 3×10¹⁷ | −0.443 | +766 | +754 | +757 | +760 | +812 | 1.29×10¹² |
| 600 | 10¹⁸ | −0.380 | +662 | +651 | +653 | +656 | +709 | 4.28×10¹² |
| 600 | 3×10¹⁸ | −0.323 | +567 | +556 | +559 | +561 | +614 | 1.28×10¹³ |
| 600 | 10¹⁹ | −0.261 | +463 | +452 | +455 | +457 | +510 | 4.26×10¹³ |
| 600 | 3×10¹⁹ | −0.204 | +367 | +356 | +359 | +361 | +415 | 1.27×10¹⁴ |
| 600 | 10²⁰ | −0.139 | +260 | +249 | +252 | +254 | +309 | 4.09×10¹⁴ |
| 600 | 3×10²⁰ | −0.076 | +156 | +145 | +147 | +150 | +209 | 1.10×10¹⁵ |
| 600 | 10²¹ | +0.017 | +3 | −6 | −6 | −2 | +80 | 2.16×10¹⁵ |
| 900 | 10¹⁷ | −0.697 | −900 | −915 | −899 | −906 | −874 | 1.53×10¹⁴ |
| 900 | 3×10¹⁷ | −0.655 | −923 | −950 | −934 | −940 | −911 | 8.95×10¹³ |
| 900 | 10¹⁸ | −0.575 | −802 | −926 | −909 | −900 | −903 | 3.45×10¹³ |
| 900 | 3×10¹⁸ | −0.491 | −138 | −474 | −457 | −373 | −469 | 1.95×10¹³ |
| 900 | 10¹⁹ | −0.397 | +361 | +226 | +229 | +291 | +282 | 3.23×10¹³ |
| 900 | 3×10¹⁹ | −0.311 | +359 | +334 | +332 | +346 | +388 | 8.73×10¹³ |
| 900 | 10²⁰ | −0.215 | +264 | +254 | +251 | +258 | +308 | 2.78×10¹⁴ |
| 900 | 3×10²⁰ | −0.121 | +162 | +154 | +150 | +157 | +210 | 7.50×10¹⁴ |
| 900 | 10²¹ | +0.014 | +29 | +22 | +5 | +22 | +84 | 1.52×10¹⁵ |

With four different tenths of the k-points left out of the fit, the mean S at 300 K and 10¹⁹ holes per cm³ is +460.3, +460.2, +460.1 and +460.2.

With electrons, which are too heavy for band transport, so that these are formal values, BoltzTraP2's sums give the following, with S in μV/K:

| T (K) | Net doping per cm³ | Fermi level into the band (eV) | S xx | S yy | S zz | Mean S | Mean S in the second model | σ/τ (S/(m s)) |
| --- | --- | --- | --- | --- | --- | --- | --- | --- |
| 300 | 10¹⁷ | −0.192 | −820 | −851 | −812 | −827 | −735 | 4.35×10¹⁴ |
| 300 | 3×10¹⁷ | −0.163 | −726 | −756 | −717 | −732 | −640 | 1.30×10¹⁵ |
| 300 | 10¹⁸ | −0.132 | −622 | −652 | −614 | −628 | −537 | 4.34×10¹⁵ |
| 300 | 3×10¹⁸ | −0.104 | −528 | −558 | −519 | −534 | −442 | 1.30×10¹⁶ |
| 300 | 10¹⁹ | −0.072 | −424 | −454 | −416 | −431 | −339 | 4.30×10¹⁶ |
| 300 | 3×10¹⁹ | −0.043 | −331 | −361 | −323 | −337 | −247 | 1.26×10¹⁷ |
| 300 | 10²⁰ | −0.010 | −231 | −261 | −224 | −238 | −151 | 3.92×10¹⁷ |
| 300 | 3×10²⁰ | +0.023 | −143 | −172 | −139 | −151 | −75 | 9.98×10¹⁷ |
| 300 | 10²¹ | +0.071 | −48 | −76 | −55 | −61 | −14 | 2.17×10¹⁸ |
| 600 | 10¹⁷ | −0.453 | −889 | −910 | −884 | −896 | −841 | 2.09×10¹⁴ |
| 600 | 3×10¹⁷ | −0.397 | −795 | −816 | −790 | −801 | −746 | 6.27×10¹⁴ |
| 600 | 10¹⁸ | −0.334 | −691 | −712 | −686 | −697 | −642 | 2.09×10¹⁵ |
| 600 | 3×10¹⁸ | −0.278 | −596 | −617 | −591 | −603 | −548 | 6.27×10¹⁵ |
| 600 | 10¹⁹ | −0.215 | −492 | −514 | −488 | −499 | −444 | 2.08×10¹⁶ |
| 600 | 3×10¹⁹ | −0.158 | −398 | −419 | −393 | −404 | −350 | 6.19×10¹⁶ |
| 600 | 10²⁰ | −0.094 | −294 | −315 | −289 | −301 | −248 | 2.00×10¹⁷ |
| 600 | 3×10²⁰ | −0.033 | −200 | −220 | −195 | −206 | −157 | 5.54×10¹⁷ |
| 600 | 10²¹ | +0.044 | −97 | −114 | −90 | −102 | −64 | 1.43×10¹⁸ |
| 900 | 10¹⁷ | −0.670 | −854 | −864 | −848 | −856 | −822 | 2.89×10¹⁴ |
| 900 | 3×10¹⁷ | −0.628 | −809 | −819 | −803 | −811 | −777 | 4.97×10¹⁴ |
| 900 | 10¹⁸ | −0.548 | −722 | −730 | −714 | −723 | −688 | 1.39×10¹⁵ |
| 900 | 3×10¹⁸ | −0.464 | −629 | −638 | −621 | −630 | −595 | 4.09×10¹⁵ |
| 900 | 10¹⁹ | −0.371 | −525 | −534 | −518 | −526 | −492 | 1.36×10¹⁶ |
| 900 | 3×10¹⁹ | −0.285 | −431 | −439 | −423 | −432 | −397 | 4.05×10¹⁶ |
| 900 | 10²⁰ | −0.190 | −327 | −335 | −319 | −327 | −294 | 1.32×10¹⁷ |
| 900 | 3×10²⁰ | −0.101 | −232 | −239 | −224 | −232 | −201 | 3.75×10¹⁷ |
| 900 | 10²¹ | +0.008 | −127 | −129 | −117 | −125 | −101 | 1.03×10¹⁸ |

With four different tenths of the k-points left out of the fit, the mean S at 300 K and 10¹⁹ electrons per cm³ is −430.6, −430.5, −429.8 and −428.5.

### Limits

The error bar on a Seebeck coefficient from the bands alone is its largest change when a tenth of the k-points is left out of the fit. That covers the sampling alone, and not the functional or the model. Spin–orbit coupling is left out of F3-1, though heavy elements make up much of a band edge in the run that relaxed the cell, so that side's mass is uncertain. U − J is 1.5 eV on Fe d, as fixed by matching HSE06's moment in this compound. The moments were started parallel, which needn't be the lowest order, and the cell ended with 1.0 μB. That state is kept at every temperature. That parts the two spins' edges by 384 meV for holes and 4 meV for electrons. Once heat disorders the moments both spins would count alike, which can double a band's effective density of states and add up to (k/e) ln 2 to the size of its Seebeck coefficient. Any open shell's filling is the one in which the run settled, and wasn't compared with others. No power factor is given. Moments that heat has disordered would scatter the carriers and change their bands, which this calculation leaves out. The holes are so heavy that they may hop, and the Seebeck coefficient of a band then doesn't apply. The electrons are so heavy that they may hop, and the Seebeck coefficient of a band then doesn't apply. The bands are taken as rigid, and as they are at 0 K. Whether the crystal can be doped so far, or survives these temperatures, isn't decided here.
